# Simulated properties of KRbTa3AuO9, polymorph F1 (part 4 of 4)

The nominal charges in KRbTa3AuO9 are K +1, Rb +1, Ta +5, Au +1 and O -2. A structure search gave the polymorphs and their orderings their names. “The learned potential” is the interatomic potential of that search. PET-MAD and PET-OMat are open learned potentials, and are named wherever they're used. These logs supplement a report on the compound, whose other calculations supply the inputs that aren't derived here.

F1-1, one ordering of polymorph F1, as relaxed in r²SCAN+rVV10 with no U, in fractional coordinates:
P-1; a 9.479, b 9.900, c 11.644, α 101.9, β 90.2, γ 118.4
K 2i 0.540 0.818 0.085
K 2i 0.095 0.152 0.649
Rb 2i 0.249 0.430 0.960
Rb 2i 0.099 0.521 0.250
Ta 2i 0.469 0.445 0.265
Ta 2i 0.583 0.174 0.213
Ta 2i 0.175 0.847 0.046
Ta 2i 0.950 0.902 0.866
Ta 2i 0.727 0.457 0.465
Ta 2i 0.152 0.810 0.595
Au 2i 0.442 0.875 0.389
Au 2i 0.327 0.112 0.432
O 2i 0.847 0.948 0.011
O 2i 0.484 0.576 0.174
O 2i 0.375 0.508 0.404
O 2i 0.256 0.264 0.209
O 2i 0.620 0.041 0.313
O 2i 0.434 0.664 0.845
O 2i 0.011 0.252 0.077
O 2i 0.265 0.720 0.473
O 2i 0.313 0.871 0.913
O 2i 0.377 0.007 0.151
O 2i 0.168 0.673 0.074
O 2i 0.798 0.337 0.326
O 2i 0.504 0.278 0.362
O 2i 0.160 0.947 0.504
O 2i 0.066 0.888 0.726
O 2i 0.943 0.625 0.524
O 2i 0.314 0.433 0.637
O 2i 0.049 0.905 0.161
Rb has 5 or 6 O at 2.69–3.20 Å (uncounted ones from 3.24); K has 5 or 7 O at 2.59–3.10 Å; Ta has 5 or 6 O at 1.79–2.33 Å (uncounted ones from 2.36); Au has 2 O at 2.01–2.07 Å.
By those neighbours, the Rb polyhedra share edges with one another and form isolated groups; the K polyhedra share edges with one another and form isolated groups; the Ta polyhedra share corners and edges with one another and form sheets; no two Au share an anion. All the bonds between cations and anions together form a three-dimensional network.

A calculation below may use another cell or other axes, or relax the structure again.

## Native point defects in polymorph F1 of KRbTa₃AuO₉

### The set-up

The host is state F1-1, which belongs to polymorph F1. Its space group is P-1, with 60 atoms in its smallest cell. Only one of the polymorph's orderings was used, and it stands for orderings with 68% of the weight at 300 K.

Each defect is put in a supercell of 120 atoms, whose edges are 9.93, 13.63 and 14.99 Å and whose angles are 109.1°, 98.1° and 77.5°. A defect lies 9.93 Å from its nearest image. The supercell's vectors are the rows (0, 1, 0), (1, 1, 1) and (1, 0, −1) in the small cell's. The cell is held at the perfect crystal's size and shape, as suits a dilute defect, and all the atoms move, with no symmetry imposed.

The energies are from VASP in r²SCAN+rVV10, with plane waves to 420 eV and lighter PAW datasets than the crystal's own relaxation had, as is usual for supercells. The supercell has one k-point, (0.230, 0.270, 0.292), chosen so that the waves of the shortest lattice vectors are small there, which is meant to average a defect level's dispersion. A second point, (0.147, −0.438, 0.458), is used to measure the error of that choice. VASP's output for the small cell, with these settings, ended as follows.

```
       N       E                     dE             d eps       ncg     rms          rms(c)
DAV:   1    -0.122531572622E+04   -0.12253E+04   -0.11270E+01  5760   0.874E+00    0.710E+00
DAV:   2    -0.122493728583E+04    0.37844E+00   -0.16420E+00  6489   0.344E+00    0.282E+00
DAV:   3    -0.122495923196E+04   -0.21946E-01   -0.17667E-01  6399   0.986E-01    0.205E+00
DAV:   4    -0.122496226440E+04   -0.30324E-02   -0.44618E-02  6327   0.559E-01    0.822E-01
DAV:   5    -0.122496093777E+04    0.13266E-02   -0.11752E-02  7038   0.312E-01    0.197E-01
DAV:   6    -0.122496096055E+04   -0.22779E-04   -0.25366E-03  6327   0.131E-01    0.879E-02
DAV:   7    -0.122496099635E+04   -0.35806E-04   -0.74590E-04  6129   0.609E-02    0.557E-02
DAV:   8    -0.122496101370E+04   -0.17349E-04   -0.85734E-05  4563   0.301E-02
   1 F= -.12249610E+04 E0= -.12249610E+04  d E =-.417376E-16

  free  energy   TOTEN  =     -1224.96101370 eV
  energy  without entropy=    -1224.96101370  energy(sigma->0) =    -1224.96101370
```

The perfect supercell's runs took 8 min of wall time on 16 CPU cores. VASP's last iterations for it, and its energy in eV, were these.

```
       N       E                     dE             d eps       ncg     rms          rms(c)
...
DAV:   4    -0.244992851268E+04    0.25382E-01   -0.35287E-01  1200   0.105E+00    0.188E+00
DAV:   5    -0.244993707547E+04   -0.85628E-02   -0.15589E-01   960   0.644E-01    0.617E-01
DAV:   6    -0.244993300542E+04    0.40700E-02   -0.27205E-02  1048   0.314E-01    0.407E-01
DAV:   7    -0.244993053868E+04    0.24667E-02   -0.23595E-02   848   0.266E-01    0.125E-01
DAV:   8    -0.244993069068E+04   -0.15201E-03   -0.37024E-03   976   0.940E-02    0.877E-02
DAV:   9    -0.244993067809E+04    0.12588E-04   -0.24481E-04   496   0.296E-02
   1 F= -.24499307E+04 E0= -.24499307E+04  d E =-.234717E-31

  free  energy   TOTEN  =     -2449.93067809 eV
  energy  without entropy=    -2449.93067809  energy(sigma->0) =    -2449.93067809
```

With the second sampling of k, which measures the error of the first, it gave this.

```
   1 F= -.24499197E+04 E0= -.24499197E+04  d E =-.171439E-19
```

Its levels round the gap, in eV, were these.

```
 k-point     1 :       0.2300    0.2700    0.2920
  band No.  band energies     occupation
    443       0.1221      2.00000
    444       0.1354      2.00000
    445       0.6437      2.00000
    446       0.6645      2.00000
    447       0.9485      2.00000
    448       0.9796      2.00000
    449       3.4518      0.00000
    450       3.4985      0.00000
    451       3.6100      0.00000
    452       3.6345      0.00000
    453       3.7407      0.00000
    454       3.7776      0.00000
```

It printed this electrostatic potential at each atom, as an electron's energy in eV. Its atoms are O 1 to 72, K 73 to 80, Rb 81 to 88, Ta 89 to 112 and Au 113 to 120.

```
       1 -76.9090       2 -76.8691       3 -77.5709       4 -77.3638       5 -77.6738
       6 -77.2585       7 -76.9795       8 -77.6123       9 -77.4786      10 -77.4243
      11 -76.6436      12 -77.4995      13 -77.4996      14 -76.6435      15 -77.4788
      16 -77.4243      17 -76.9795      18 -77.6124      19 -77.6737      20 -77.2586
      21 -77.5709      22 -77.3640      23 -76.8691      24 -76.9088      25 -77.7818
      26 -77.8341      27 -77.5424      28 -77.8081      29 -77.3631      30 -77.0492
      31 -77.3635      32 -77.0490      33 -77.5420      34 -77.8081      35 -77.8341
      36 -77.7819      37 -76.9090      38 -76.8691      39 -77.5708      40 -77.3637
      41 -77.6737      42 -77.2586      43 -76.9794      44 -77.6124      45 -77.4786
      46 -77.4244      47 -76.6434      48 -77.4996      49 -77.4998      50 -76.6435
      51 -77.4786      52 -77.4245      53 -76.9795      54 -77.6121      55 -77.6735
      56 -77.2584      57 -77.5709      58 -77.3639      59 -76.8692      60 -76.9090
      61 -77.7817      62 -77.8341      63 -77.5421      64 -77.8077      65 -77.3634
      66 -77.0489      67 -77.3634      68 -77.0494      69 -77.5422      70 -77.8077
      71 -77.8342      72 -77.7819      73 -14.5779      74 -14.5780      75 -14.5812
      76 -14.5813      77 -14.5779      78 -14.5779      79 -14.5813      80 -14.5811
      81 -15.2785      82 -14.9429      83 -14.9429      84 -15.2785      85 -15.2785
      86 -14.9428      87 -14.9429      88 -15.2784      89 -47.6519      90 -47.9812
      91 -47.9811      92 -47.4042      93 -47.4042      94 -47.9368      95 -48.1941
      96 -47.6519      97 -48.2452      98 -48.1940      99 -47.9368     100 -48.2452
     101 -47.6519     102 -47.9811     103 -47.9811     104 -47.4041     105 -47.4042
     106 -47.9369     107 -48.1940     108 -47.6520     109 -48.2452     110 -48.1941
     111 -47.9369     112 -48.2452     113 -76.2443     114 -76.2443     115 -76.2882
     116 -76.2882     117 -76.2442     118 -76.2442     119 -76.2881     120 -76.2882
```

With these settings the largest force in the small cell was 0.088 eV/Å, so its atoms were relaxed again, which left 0.014 eV/Å on a 3×3×2 mesh. All the work on the small cell took 32 min of wall time on 60 CPU cores. The perfect supercell's energy is −2449.9307 eV, or −20.4161 eV per atom, against −1224.9610/60 = −20.4160 from the small cell on that mesh. Defects are compared with the perfect supercell, and the second sampling shows how much of that difference cancels.

A defect's formation energy is

E_f = E_defect − E_perfect + E_corr − Σ n_i μ_i + q (E_v + E_F),

where n_i atoms of element i are added from a reservoir at the chemical potential μ_i, q is the defect's charge, E_v is the top of the valence band, E_F is the Fermi level above it, and E_corr removes what the charge owes to the cell's finite size. The sections that follow find each term.

### The band edges and the screening

These are the small cell's levels, in eV, at the k-points that hold the valence band's top and the conduction band's bottom.

```
 k-point     1 :       0.0000    0.0000    0.5000
  band No.  band energies     occupation
    221      -0.0083      2.00000
    222       0.1283      2.00000
    223       0.6627      2.00000
    224       1.0047      2.00000
    225       3.5198      0.00000
    226       3.6419      0.00000
    227       3.7141      0.00000

 k-point     5 :      -0.3333    0.3333    0.0000
  band No.  band energies     occupation
    222       0.1279      2.00000
    223       0.6661      2.00000
    224       0.9718      2.00000
    225       3.4248      0.00000
    226       3.6064      0.00000
    227       3.8154      0.00000
    228       3.8722      0.00000
```

In the small cell the valence band's top is at 1.005 eV and the conduction band's bottom at 3.425 eV, from the cell's mean electrostatic potential. That is a gap of 2.42 eV, against 2.44 eV with the fuller PAW datasets and cutoff of the crystal's own relaxation.

A semilocal gap is too narrow, and it's mostly the edges that are wrong, while a localised level stays nearly put against the mean potential. So the edges were also calculated in HSE06, at the same geometry, and both functionals were given the same 2×2×1 mesh. Together the two took 43 min of wall time on 60 CPU cores.

r²SCAN+rVV10 gave these levels at the two edges.

```
 k-point     1 :       0.0000    0.0000    0.0000
  band No.  band energies     occupation
    221       0.0056      2.00000
    222       0.1245      2.00000
    223       0.6614      2.00000
    224       1.0018      2.00000
    225       3.5210      0.00000
    226       3.5998      0.00000
    227       3.7121      0.00000

 k-point     4 :       0.5000    0.5000    0.0000
  band No.  band energies     occupation
    222       0.1285      2.00000
    223       0.6677      2.00000
    224       0.9606      2.00000
    225       3.3990      0.00000
    226       3.6039      0.00000
    227       3.8479      0.00000
    228       3.9754      0.00000
```

HSE06 gave these levels at the two edges.

```
 k-point     1 :       0.0000    0.0000    0.0000
  band No.  band energies     occupation
    221      -0.7530      2.00000
    222      -0.4169      2.00000
    223       0.1814      2.00000
    224       0.5744      2.00000
    225       3.8469      0.00000
    226       3.9347      0.00000
    227       4.0697      0.00000

 k-point     4 :       0.5000    0.5000    0.0000
  band No.  band energies     occupation
    222      -0.4096      2.00000
    223       0.1898      2.00000
    224       0.5306      2.00000
    225       3.7268      0.00000
    226       3.9221      0.00000
    227       4.1762      0.00000
    228       4.3858      0.00000
```

| Edge on that mesh | r²SCAN+rVV10 (eV) | HSE06 (eV) | Shift (eV) |
|---|---|---|---|
| Valence top | 1.002 | 0.574 | −0.427 |
| Conduction bottom | 3.399 | 3.727 | +0.328 |

With those shifts E_v = 1.005 + (−0.427) = 0.577 eV, and the gap is 3.425 + (0.328) − (0.577) = 3.18 eV. All Fermi levels and transition levels below are measured from this E_v. The defects' own energies stay those of r²SCAN+rVV10. Spin–orbit coupling is left out.

A charged defect is screened by both the electrons and the relaxed ions, so its correction needs the static permittivity.

The tensor is the one that DFT gave for this polymorph's dielectric response, and its principal values are 8.3, 16.3 and 19.4.

| Static permittivity | x | y | z |
|---|---|---|---|
| x | 19.30 | −1.06 | 0.06 |
| y | −1.06 | 9.97 | 3.19 |
| z | 0.06 | 3.19 | 14.75 |

### The chemical potentials

The potentials must add up to the crystal's energy, and mustn't be so high that another phase would grow instead. From the competing phases that the structure search had relaxed in its learned potential, those that bound this region were picked, with the pure elements, and calculated with the supercells' settings. Each takes the form that that potential puts lowest at 0 K, or a nearly equal one, so molecular elements are solids or lone molecules with no thermal energy. A phase whose cell had already been relaxed in DFT, for the crystal's stability, keeps that cell, and only its atoms move. A large or difficult phase's cell was relaxed in the machine-learned potential that the table names, and only its atoms in DFT.

VASP's last line for each phase is this, with the cell that it's for.

```
Au4O6           1 F= -.23770055E+03 E0= -.23770055E+03  d E =-.601584E-35
Rb2Au2O4        1 F= -.15804875E+03 E0= -.15804875E+03  d E =-.136505E-21
K4Ta8O22        1 F= -.64031576E+03 E0= -.64031576E+03  d E =-.283786E-16
O3K1Ta1         1 F= -.86146019E+02 E0= -.86146019E+02  d E =-.133271E-54
O12Rb4Ta4       1 F= -.37446447E+03 E0= -.37446447E+03  d E =-.722249E-12
Ta1             1 F= -.48417290E+02 E0= -.48415180E+02  d E =-.422018E-02
Au1             1 F= -.50384046E+02 E0= -.50383487E+02  d E =-.111702E-02
K1              1 F= -.57124357E+01 E0= -.57098159E+01  d E =-.523957E-02
Rb4Ta20O52      1 F= -.15560518E+04 E0= -.15560518E+04  d E =-.391740E-57
Rb1             1 F= -.13639841E+02 E0= -.13637836E+02  d E =-.401038E-02
O2              1 F= -.11352063E+02 E0= -.11352063E+02  d E =-.307837E-23  mag=     2.0000
```

A phase's energy is its E0 over its atoms, and its formation energy is that less the pure elements' in the same proportions. For the crystal that is −20.4160 − (0.0667 × (−5.7098) + 0.0667 × (−13.6378) + 0.2000 × (−48.4152) + 0.0667 × (−50.3835) + 0.6000 × (−5.6760)) = −2.679 eV per atom.

| Phase | Space group | Energy (eV/atom) | Formation energy (eV/atom) | In the learned potential | Source | Wall time |
|---|---|---|---|---|---|---|
| Au₂O₃ | Fdd2 | −23.7701 | −0.211 | −0.025 | DFT | 3 min on 60 CPU cores, with the cell's relaxation |
| RbAuO₂ | Cmcm | −19.7561 | −0.913 | −0.826 | DFT | 8 min on 16 CPU cores, with the cell's relaxation |
| K₂Ta₄O₁₁ | R-3c | −18.8328 | −3.097 | −2.993 | DFT | 9 min on 60 CPU cores, with the cell's relaxation |
| KTaO₃ | Pm-3m | −17.2292 | −2.999 | −2.907 | DFT | 47 s on 16 CPU cores, with the cell held |
| RbTaO₃ | C2/m | −18.7232 | −2.907 | −2.833 | DFT | 4 min on 60 CPU cores, with the cell held |
| Ta | Im-3m | −48.4152 | 0.000 | 0.000 | DFT | 51 s on 16 CPU cores, with the cell's relaxation |
| Au | Fm-3m | −50.3835 | 0.000 | 0.000 | DFT | 2 min on 16 CPU cores, with the cell's relaxation |
| K | Fm-3m | −5.7098 | 0.000 | 0.000 | DFT | 1 min on 16 CPU cores, with the cell's relaxation |
| RbTa₅O₁₃ | Pbcm | −20.4744 | −3.132 | −3.021 | DFT, in PET-MAD's cell | 20 min on 60 CPU cores, with the cell held |
| Rb | I4/mmm | −13.6378 | 0.000 | 0.000 | DFT | 3 min on 16 CPU cores, with the cell's relaxation |
| O | a lone molecule | −5.6760 | 0.000 | 0.000 | DFT | 9 min on 16 CPU cores, with the cell held |
| KRbTa₃AuO₉ | P-1 | −20.4160 | −2.679 |  | DFT |  |

With these settings the crystal lies 57 meV per atom above a mixture of Au₂O₃, K₂Ta₄O₁₁, RbTaO₃ and Au, so no chemical potentials make it stable. A choice has to be made, and the one made here is to raise every other phase by those 57 meV per atom. The crystal then just touches that mixture, and the potentials can move only as far as the mixture's own can. This describes a metastable crystal that is kept from splitting, and a potential can exceed its pure element's by that much.

Writing Δμ for a potential less the pure element's, the crystal requires 0.0667 Δμ(K) + 0.0667 Δμ(Rb) + 0.2000 Δμ(Ta) + 0.0667 Δμ(Au) + 0.6000 Δμ(O) = −2.679 eV. The region's corners are these, in eV.

| Δμ(K) | Δμ(Rb) | Δμ(Ta) | Δμ(Au) | Δμ(O) | Phases that it touches |
|---|---|---|---|---|---|
| −3.60 | −3.06 | −10.31 | 0.06 | −0.29 | Au₂O₃, K₂Ta₄O₁₁, RbTaO₃, Au, RbTa₅O₁₃ |
| −3.43 | −2.97 | −10.39 | 0.06 | −0.29 | Au₂O₃, K₂Ta₄O₁₁, KTaO₃, RbTaO₃, Au |

Two conditions are followed in full, each the mean of the corners at one extreme. K-rich, where the crystal touches Au₂O₃, K₂Ta₄O₁₁, KTaO₃, RbTaO₃ and Au, has Δμ = −3.43 eV for K, −2.97 eV for Rb, −10.39 eV for Ta, 0.06 eV for Au and −0.29 eV for O. K-poor, where the crystal touches Au₂O₃, K₂Ta₄O₁₁, RbTaO₃, Au and RbTa₅O₁₃, has Δμ = −3.60 eV for K, −3.06 eV for Rb, −10.31 eV for Ta, 0.06 eV for Au and −0.29 eV for O.

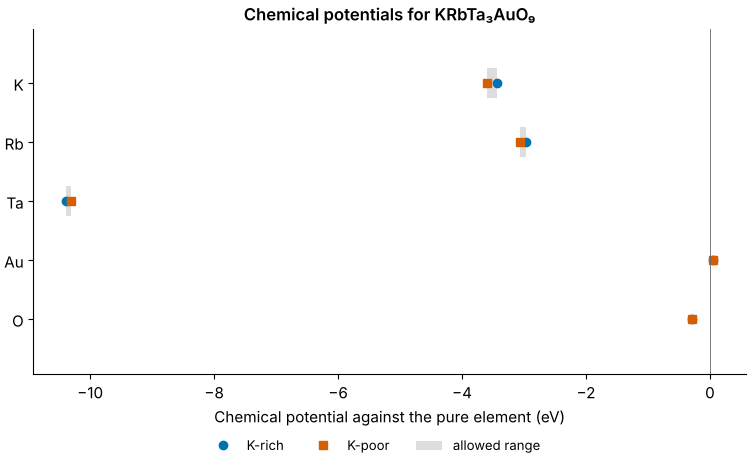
The range over which each element's chemical potential can vary, and its values under the two conditions that are used. The ranges aren't independent, since the potentials must add up to the crystal's own energy.

### Choosing each defect's site

The small cell has 30 distinct sites, and the widest corners of the atoms' Voronoi cells give 8 distinct voids. Its vectors are (9.479, −0.025, 0.010), (−4.748, 8.722, −0.014) and (0.014, −2.744, 11.316) Å.

| Site | Fractional coordinates | In the small cell | Nearest atom (Å) |
|---|---|---|---|
| K1 | 0.722 0.182 0.915 | 2 |  |
| K2 | 0.944 0.848 0.351 | 2 |  |
| Rb1 | 0.820 0.570 0.040 | 2 |  |
| Rb2 | 0.577 0.479 0.750 | 2 |  |
| Ta1 | 0.025 0.555 0.735 | 2 |  |
| Ta2 | 0.408 0.826 0.787 | 2 |  |
| Ta3 | 0.328 0.153 0.954 | 2 |  |
| Ta4 | 0.049 0.098 0.134 | 2 |  |
| Ta5 | 0.270 0.543 0.535 | 2 |  |
| Ta6 | 0.342 0.190 0.405 | 2 |  |
| Au1 | 0.567 0.125 0.611 | 2 |  |
| Au2 | 0.214 0.888 0.568 | 2 |  |
| O1 | 0.900 0.052 0.989 | 2 |  |
| O2 | 0.908 0.424 0.826 | 2 |  |
| O3 | 0.867 0.492 0.596 | 2 |  |
| O4 | 0.992 0.736 0.791 | 2 |  |
| O5 | 0.579 0.959 0.687 | 2 |  |
| O6 | 0.770 0.336 0.155 | 2 |  |
| O7 | 0.759 0.748 0.923 | 2 |  |
| O8 | 0.546 0.280 0.527 | 2 |  |
| O9 | 0.442 0.129 0.087 | 2 |  |
| O10 | 0.370 0.993 0.849 | 2 |  |
| O11 | 0.495 0.327 0.926 | 2 |  |
| O12 | 0.461 0.663 0.674 | 2 |  |
| O13 | 0.226 0.722 0.638 | 2 |  |
| O14 | 0.213 0.053 0.496 | 2 |  |
| O15 | 0.178 0.112 0.274 | 2 |  |
| O16 | 0.318 0.375 0.476 | 2 |  |
| O17 | 0.881 0.567 0.363 | 2 |  |
| O18 | 0.144 0.095 0.839 | 2 |  |
| void 1 | 0.359 0.192 0.702 | 2 | 2.53 |
| void 2 | 0.289 0.391 0.771 | 2 | 2.47 |
| void 3 | 0.584 0.431 0.134 | 2 | 2.4 |
| void 4 | 0.962 0.198 0.836 | 2 | 2.39 |
| void 5 | 0.852 0.228 0.648 | 2 | 2.39 |
| void 6 | 0.946 0.842 0.559 | 2 | 2.35 |
| void 7 | 0.844 0.164 0.743 | 2 | 2.33 |
| void 8 | 0.333 0.286 0.642 | 2 | 2.32 |

Every vacancy, interstitial and antisite was first relaxed, shaken and neutral, in the potential PET-MAD, with the far atoms held, and the lowest site of each kind went on to DFT. Cations and anions were put on one another's sites only where their electronegativities are close. Such a potential knows no charge states, so a charged defect may prefer another site. The table gives the energy that it returned for each, in eV, with a star where the relaxation hadn't ended. The perfect supercell's was −1022.115.

| Defect | Sites | Chosen |
|---|---|---|
| K vacancy | K1 −1017.587; K2 −1017.560 | K1 |
| K interstitial | void 1 −1024.445; void 2 −1024.360; void 3 −1024.360; void 4 −1024.453; void 5 −1024.175; void 6 −1023.542; void 7 −1024.178; void 8 −1024.453 | void 8 |
| K-on-Rb antisite | Rb1 −1022.257; Rb2 −1022.312 | Rb2 |
| K-on-Ta antisite | Ta1 −999.284*; Ta2 −1000.838; Ta3 −998.938*; Ta4 −1000.110*; Ta5 −1001.783; Ta6 −1001.192 | Ta5 |
| K-on-Au antisite | Au1 −1022.712; Au2 −1022.650 | Au1 |
| Rb vacancy | Rb1 −1017.902; Rb2 −1017.580 | Rb1 |
| Rb interstitial | void 1 −1024.105; void 2 −1023.959; void 3 −1023.956; void 4 −1024.054; void 5 −1023.735; void 6 −1022.713; void 7 −1023.745; void 8 −1024.111 | void 8 |
| Rb-on-K antisite | K1 −1021.858; K2 −1021.808 | K1 |
| Rb-on-Ta antisite | Ta1 −998.870*; Ta2 −1000.134*; Ta3 −998.302*; Ta4 −999.663*; Ta5 −1001.289; Ta6 −1000.383 | Ta5 |
| Rb-on-Au antisite | Au1 −1022.332; Au2 −1022.244 | Au1 |
| Ta vacancy | Ta1 −993.199*; Ta2 −996.531*; Ta3 −996.765*; Ta4 −993.747*; Ta5 −996.267; Ta6 −995.244 | Ta3 |
| Ta interstitial | void 1 −1031.533*; void 2 −1028.127; void 3 −1029.301; void 4 −1028.133*; void 5 −1029.155*; void 6 −1030.328; void 7 −1030.363; void 8 −1028.390 | void 1 |
| Ta-on-K antisite | K1 −1027.252; K2 −1029.091* | K2 |
| Ta-on-Rb antisite | Rb1 −1027.973; Rb2 −1026.980 | Rb1 |
| Ta-on-Au antisite | Au1 −1028.229; Au2 −1029.497* | Au2 |
| Au vacancy | Au1 −1018.798; Au2 −1018.507 | Au1 |
| Au interstitial | void 1 −1023.427; void 2 −1021.711*; void 3 −1022.818; void 4 −1022.891; void 5 −1023.318; void 6 −1023.053; void 7 −1023.206; void 8 −1023.428* | void 8 |
| Au-on-K antisite | K1 −1020.403; K2 −1020.118 | K1 |
| Au-on-Rb antisite | Rb1 −1019.967; Rb2 −1020.554 | Rb2 |
| Au-on-Ta antisite | Ta1 −1002.472; Ta2 −1003.186; Ta3 −1002.602; Ta4 −1003.253; Ta5 −1003.345; Ta6 −1003.622 | Ta6 |
| O vacancy | O1 −1012.237; O2 −1011.382; O3 −1011.189; O4 −1011.720; O5 −1012.742; O6 −1011.648; O7 −1012.447; O8 −1012.581; O9 −1011.392; O10 −1011.424; O11 −1012.246; O12 −1011.022; O13 −1012.650; O14 −1012.624; O15 −1011.134; O16 −1010.893; O17 −1011.379; O18 −1011.646 | O5 |
| O interstitial | void 1 −1026.147; void 2 −1024.426; void 3 −1025.937; void 4 −1024.292*; void 5 −1026.637*; void 6 −1026.348; void 7 −1027.335; void 8 −1025.888 | void 7 |

Together these 106 relaxations took 6 min of wall time on 60 CPU cores.

### How a charged supercell is read

A charged supercell has a neutralising background, and its charge meets its own images. The correction is that of Kumagai and Oba: the energy of a point charge's lattice in the permittivity above is taken away, and so is q times the constant by which the potential at the far atoms differs from that point charge's. The scatter about that constant, to which strain, shifted layers and any carrier held far from the defect also add, goes into the error bar. One thing is added to their method. A host atom whose potential misses the far atoms' median by over 1.5 V, and five times their median miss, has usually changed its charge or its bonds. So it and its nearest neighbours aren't counted among the far atoms.

Each defect's orbitals are measured from the perfect supercell's highest filled level, 0.980 eV, after aligning the two cells' mean potentials. Those well inside its gap, which ends at 2.47 eV on this scale, are listed, with the last filled and first empty ones. That highest level isn't E_v, since the supercell's one k-point misses the true band edges. In the same functional those lie at 0.02 and 2.44 eV on this scale. Atoms are numbered as in each supercell.

An orbital spans 1/Σw² atoms, where w are its shares in the atoms' spheres. The perfect supercell's highest filled and lowest empty orbitals span 11.3 and 23.3. A carrier counts as gone to a band if its orbital spans over 40% as many atoms as that band's, and lies no more than 0.35 eV into the gap from it. If the orbital closely resembles the band's own, twice that depth is allowed. An orbital that spans at most 12 atoms, and is centred within 3.2 Å of the defect, always counts as the defect's own. So does one that is mostly on a single ion, or whose band's edge is itself a level of single ions.

### The defects, one by one

Each energy's error bar adds these in quadrature, in this order: its change with the second sampling of k, the charge times the scatter of the far atoms' potentials, and the energy that the optimiser still expected to gain, or that of the last three steps where a large force was left. The sum goes up to the next 0.01 eV, unless it's within 0.003 eV of the one below, and is never under 0.01 eV. In VASP's lines F is the free energy and E0 the energy without smearing, which is the one used, and the count of steps starts again whenever the program did. Each defect's first charges were guessed from its ions' nominal charges or valence electrons, and go up to three steps towards neutral or just past it. The cheaper defects at least got a further charge where the last had a half-filled level or lost a carrier to a band, and some a second start where two charges had relaxed to different structures. A transition level's error bar is found in the same way, from the difference of its two states' changes with k and from their other parts, over the change of charge.

The nominal charges, +1 for K, +1 for Rb, +5 for Ta, +1 for Au and −2 for O, balance the formula and choose the charges and dopants that are tried. They needn't be the ions' real ones.

#### The K vacancy, on site K1

##### Charge 0

VASP printed this energy after each step of the relaxation, in eV, and then these last iterations.

```
   1 F= -.24397860E+04 E0= -.24397810E+04  d E =-.994973E-02  mag=     0.6083
   1 F= -.24396652E+04 E0= -.24396601E+04  d E =-.243967E+04  mag=     0.2557
   2 F= -.24400815E+04 E0= -.24400809E+04  d E =-.244008E+04  mag=     0.3086
   3 F= -.24399791E+04 E0= -.24399791E+04  d E =-.243998E+04  mag=    -0.1505
   4 F= -.24401555E+04 E0= -.24401501E+04  d E =-.244016E+04  mag=    -0.3206
   5 F= -.24402048E+04 E0= -.24402019E+04  d E =-.244020E+04  mag=     0.0126
   6 F= -.24401723E+04 E0= -.24401667E+04  d E =-.244017E+04  mag=     0.0649
   7 F= -.24402259E+04 E0= -.24402203E+04  d E =-.244023E+04  mag=     0.0767
   8 F= -.24402181E+04 E0= -.24402133E+04  d E =-.244022E+04  mag=     0.1675
   9 F= -.24402375E+04 E0= -.24402320E+04  d E =-.244024E+04  mag=     0.1991
  10 F= -.24402397E+04 E0= -.24402344E+04  d E =-.244024E+04  mag=     0.1962
  11 F= -.24402440E+04 E0= -.24402387E+04  d E =-.244024E+04  mag=     0.2259
  12 F= -.24402445E+04 E0= -.24402392E+04  d E =-.244024E+04  mag=     0.2823
  13 F= -.24402460E+04 E0= -.24402408E+04  d E =-.244025E+04  mag=     0.2693
  14 F= -.24402457E+04 E0= -.24402403E+04  d E =-.244025E+04  mag=     0.2581
  15 F= -.24402465E+04 E0= -.24402411E+04  d E =-.244025E+04  mag=     0.2546
   1 F= -.24402459E+04 E0= -.24402406E+04  d E =-.106488E-01  mag=     0.2629

       N       E                     dE             d eps       ncg     rms          rms(c)
...
DAV:   5    -0.244025826420E+04    0.58554E-03   -0.72589E-02  2008   0.763E-01    0.273E+00
DAV:   6    -0.244024247895E+04    0.15785E-01   -0.30065E-02  1912   0.376E-01    0.135E+00
DAV:   7    -0.244024862363E+04   -0.61447E-02   -0.58665E-03  1760   0.154E-01    0.191E+00
DAV:   8    -0.244024319949E+04    0.54241E-02   -0.43726E-03  1984   0.215E-01    0.101E-01
DAV:   9    -0.244024603680E+04   -0.28373E-02   -0.20486E-03  1664   0.870E-02    0.219E-01
DAV:  10    -0.244024590038E+04    0.13643E-03   -0.61396E-04  1128   0.528E-02
   1 F= -.24402459E+04 E0= -.24402406E+04  d E =-.106488E-01  mag=     0.2629

  free  energy   TOTEN  =     -2440.24590038 eV
  energy  without entropy=    -2440.23525159  energy(sigma->0) =    -2440.24057598
```

It started from PET-MAD's structure, with the bonds round one or two ions bent to hold the extra charge, slightly shaken. In 17 steps F fell by 0.46 eV, E0 ended at −2440.2406 eV, and the largest force ended at 0.032 eV/Å. The cell's moment is 0.27 μB. The relaxation and the second sampling of k took 123 min of wall time on 16 CPU cores.

Its atoms are O 1 to 72, K 73 to 79, Rb 80 to 87, Ta 88 to 111 and Au 112 to 119. These are the relaxed atoms nearest to the defect, and any others that moved far or hold much spin, with the moments that VASP found in their spheres.

| Atom | From the defect (Å) | Offset x, y, z (Å) | Moved (Å) | Moment (μB) |
|---|---|---|---|---|
| O15 | 2.59 | −0.07 −2.59 0.01 | 0.14 | 0.00 |
| O2 | 2.64 | 0.46 2.30 −1.19 | 0.23 | 0.00 |
| O1 | 2.83 | 2.35 −1.32 0.85 | 0.05 | 0.00 |
| O42 | 2.89 | −0.27 0.71 2.79 | 0.11 | 0.00 |
| O10 | 2.93 | −2.48 −1.34 −0.80 | 0.14 | 0.00 |
| O5 | 2.94 | −0.27 −1.26 −2.64 | 0.09 | 0.01 |
| Rb87 | 3.14 | 2.64 1.61 0.51 | 0.64 | 0.00 |
| Ta89 | 3.21 | −1.24 −2.59 −1.42 | 0.18 | 0.00 |
| Rb84 | 3.22 | −0.97 2.82 1.22 | 0.31 | 0.00 |
| O45 | 3.24 | −2.43 −0.88 1.95 | 0.09 | 0.00 |
| O11 | 3.43 | −3.15 1.35 0.13 | 0.34 | 0.00 |
| O52 | 3.47 | −0.04 −2.16 2.72 | 0.08 | 0.00 |
| Ta102 | 3.66 | −1.21 −0.85 3.35 | 0.07 | 0.00 |
| Au112 | 3.68 | −1.17 0.38 −3.47 | 0.07 | 0.11 |
| Au114 | 5.38 | −3.34 −1.55 −3.92 | 0.10 | 0.12 |
| Au115 | 5.57 | 0.88 0.71 −5.46 | 0.07 | 0.13 |

VASP's levels round the last filled one were these, in eV.

```
 spin component 1
 k-point     1 :       0.2300    0.2700    0.2920
  band No.  band energies     occupation
    440      -0.1332      1.00000
    441      -0.0468      1.00000
    442       0.3706      1.00000
    443       0.4720      1.00000
    444       0.5886      1.00000
    445       0.8310      0.63321
    446       3.4128      0.00000
    447       3.4651      0.00000
    448       3.5781      0.00000
    449       3.6124      0.00000
    450       3.6508      0.00000
    451       3.7078      0.00000
 spin component 2
 k-point     1 :       0.2300    0.2700    0.2920
  band No.  band energies     occupation
    439      -0.1448      1.00000
    440      -0.1361      1.00000
    441      -0.0599      1.00000
    442       0.3949      1.00000
    443       0.4966      1.00000
    444       0.6792      1.00000
    445       0.8407      0.36679
    446       3.4153      0.00000
    447       3.4664      0.00000
    448       3.5807      0.00000
    449       3.6144      0.00000
    450       3.6587      0.00000
```

The mean potential at the atoms differs from the perfect cell's so that +0.050 eV is added to each, and the perfect cell's highest filled level, 0.980 eV, is taken away. The shares are from VASP's projections on the atoms.

| Spin | Band | Level (eV) | Filling | Atoms spanned | Largest shares |
|---|---|---|---|---|---|
| up | 445 | −0.10 | 0.63 | 5.7 | Au119 24%, Au118 23%, Au117 18% |
| up | 446 | 2.48 | 0.00 | 23.4 | Ta96 8%, Ta99 7%, Ta94 7% |
| down | 444 | −0.25 | 1.00 | 5.9 | Au119 23%, Au118 23%, Au117 18% |
| down | 445 | −0.09 | 0.37 | 5.9 | Au115 23%, Au114 22%, Au112 20% |

The orbital that holds the hole, or part of it, spans 5.7 atoms and lies near the valence band's edge, so the hole has gone to the band. From this start the defect doesn't localise that carrier, so this isn't counted as a charge state of its own. The carrier is taken as free, which leaves out any weaker binding.

##### Charge −1

VASP printed this energy after each step of the relaxation, in eV, and then these last iterations.

```
   1 F= -.24387638E+04 E0= -.24387638E+04  d E =-.320218E-31
   1 F= -.24387852E+04 E0= -.24387852E+04  d E =-.243879E+04
   2 F= -.24392026E+04 E0= -.24392026E+04  d E =-.243920E+04
   3 F= -.24391358E+04 E0= -.24391358E+04  d E =-.243914E+04
   4 F= -.24392557E+04 E0= -.24392557E+04  d E =-.243926E+04
   5 F= -.24393021E+04 E0= -.24393021E+04  d E =-.243930E+04
   6 F= -.24393299E+04 E0= -.24393299E+04  d E =-.243933E+04
   7 F= -.24393369E+04 E0= -.24393369E+04  d E =-.243934E+04
   8 F= -.24393496E+04 E0= -.24393496E+04  d E =-.243935E+04
   9 F= -.24393529E+04 E0= -.24393529E+04  d E =-.243935E+04
  10 F= -.24393569E+04 E0= -.24393569E+04  d E =-.243936E+04
  11 F= -.24393562E+04 E0= -.24393562E+04  d E =-.243936E+04
  12 F= -.24393581E+04 E0= -.24393581E+04  d E =-.243936E+04
  13 F= -.24393574E+04 E0= -.24393574E+04  d E =-.243936E+04
  14 F= -.24393586E+04 E0= -.24393586E+04  d E =-.243936E+04
  15 F= -.24393576E+04 E0= -.24393576E+04  d E =-.243936E+04
  16 F= -.24393586E+04 E0= -.24393586E+04  d E =-.243936E+04
   1 F= -.24393566E+04 E0= -.24393566E+04  d E =-.548986E-17

       N       E                     dE             d eps       ncg     rms          rms(c)
...
DAV:   4    -0.243936844127E+04   -0.24692E-02   -0.63494E-01  1064   0.143E+00    0.102E+00
DAV:   5    -0.243935771518E+04    0.10726E-01   -0.12208E-01  1168   0.722E-01    0.458E-01
DAV:   6    -0.243935773841E+04   -0.23236E-04   -0.17895E-02   960   0.231E-01    0.314E-01
DAV:   7    -0.243935678297E+04    0.95544E-03   -0.29965E-03  1080   0.153E-01    0.147E-01
DAV:   8    -0.243935661047E+04    0.17250E-03   -0.46565E-03  1072   0.165E-01    0.636E-02
DAV:   9    -0.243935663287E+04   -0.22403E-04   -0.91151E-04   656   0.567E-02
   1 F= -.24393566E+04 E0= -.24393566E+04  d E =-.548986E-17

  free  energy   TOTEN  =     -2439.35663287 eV
  energy  without entropy=    -2439.35663287  energy(sigma->0) =    -2439.35663287
```

At this charge every ion could keep its nominal one. It started from the perfect crystal's positions, slightly shaken. In 18 steps F fell by 0.59 eV, E0 ended at −2439.3566 eV, and the largest force ended at 0.086 eV/Å. Its electrons are even in number, and this run had no unpaired spins. The relaxation and the second sampling of k took 50 min of wall time on 16 CPU cores.

Its atoms are O 1 to 72, K 73 to 79, Rb 80 to 87, Ta 88 to 111 and Au 112 to 119. These are the relaxed atoms nearest to the defect, and any others that moved far.

| Atom | From the defect (Å) | Offset x, y, z (Å) | Moved (Å) |
|---|---|---|---|
| O15 | 2.62 | −0.07 −2.62 0.00 | 0.10 |
| O2 | 2.63 | 0.49 2.31 −1.16 | 0.19 |
| O1 | 2.83 | 2.35 −1.33 0.84 | 0.04 |
| O42 | 2.88 | −0.26 0.71 2.78 | 0.10 |
| O10 | 2.94 | −2.47 −1.38 −0.77 | 0.10 |
| O5 | 2.94 | −0.27 −1.29 −2.63 | 0.06 |
| Rb87 | 3.17 | 2.67 1.63 0.51 | 0.62 |
| Ta89 | 3.23 | −1.24 −2.61 −1.43 | 0.15 |
| Rb84 | 3.23 | −0.96 2.83 1.23 | 0.30 |
| O45 | 3.25 | −2.43 −0.88 1.97 | 0.10 |
| O11 | 3.40 | −3.12 1.34 0.13 | 0.31 |
| O52 | 3.46 | −0.04 −2.16 2.70 | 0.06 |
| Ta102 | 3.66 | −1.19 −0.85 3.36 | 0.06 |
| Au112 | 3.67 | −1.17 0.38 −3.46 | 0.06 |

VASP's levels round the last filled one were these, in eV.

```
 k-point     1 :       0.2300    0.2700    0.2920
  band No.  band energies     occupation
    440       0.0284      2.00000
    441       0.1093      2.00000
    442       0.5455      2.00000
    443       0.6689      2.00000
    444       0.8631      2.00000
    445       0.9433      2.00000
    446       3.4058      0.00000
    447       3.4530      0.00000
    448       3.5700      0.00000
    449       3.5950      0.00000
    450       3.6889      0.00000
    451       3.7216      0.00000
```

The mean potential at the atoms differs from the perfect cell's so that +0.039 eV is added to each, and the perfect cell's highest filled level, 0.980 eV, is taken away. The shares are from VASP's projections on the atoms.

| Band | Level (eV) | Filling | Atoms spanned | Largest shares |
|---|---|---|---|---|
| 445 | 0.00 | 1.00 | 6 | Au115 23%, Au114 22%, Au112 21% |
| 446 | 2.47 | 0.00 | 20.2 | Ta108 11%, Ta106 9%, Ta111 8% |

VASP's potentials at the atoms were these, in eV.

```
       1 -76.9337       2 -76.7967       3 -77.6371       4 -77.3926       5 -77.7260
       6 -77.2955       7 -77.0046       8 -77.6904       9 -77.5369      10 -77.4545
      11 -76.6793      12 -77.4729      13 -77.5436      14 -76.6354      15 -77.4664
      16 -77.4843      17 -77.0118      18 -77.6305      19 -77.7266      20 -77.1692
      21 -77.5980      22 -77.3841      23 -76.9208      24 -76.9330      25 -77.7284
      26 -77.8927      27 -77.6176      28 -77.8290      29 -77.4598      30 -77.0710
      31 -77.3991      32 -77.0784      33 -77.5903      34 -77.8517      35 -77.8770
      36 -77.8573      37 -76.9619      38 -76.8965      39 -77.5932      40 -77.4105
      41 -77.7150      42 -77.3191      43 -77.0186      44 -77.6876      45 -77.5080
      46 -77.4603      47 -76.6615      48 -77.5678      49 -77.5134      50 -76.6494
      51 -77.5245      52 -77.4006      53 -76.9830      54 -77.6898      55 -77.7017
      56 -77.2967      57 -77.6406      58 -77.4283      59 -76.9346      60 -76.9420
      61 -77.8357      62 -77.9033      63 -77.6103      64 -77.8782      65 -77.3844
      66 -77.0864      67 -77.4067      68 -77.0764      69 -77.5940      70 -77.8474
      71 -77.8952      72 -77.7732      73 -14.5958      74 -14.6468      75 -14.7034
      76 -14.6212      77 -14.6900      78 -14.6896      79 -14.6593      80 -15.3080
      81 -15.0323      82 -14.9519      83 -15.2053      84 -15.2180      85 -15.0434
      86 -15.0954      87 -15.2925      88 -47.6761      89 -47.9609      90 -48.0411
      91 -47.4480      92 -47.4262      93 -47.9840      94 -48.2323      95 -47.7224
      96 -48.2977      97 -48.2364      98 -47.9933      99 -48.2535     100 -47.5880
     101 -48.0340     102 -47.9529     103 -47.4410     104 -47.4425     105 -47.9723
     106 -48.2521     107 -47.6922     108 -48.3292     109 -48.2358     110 -47.9588
     111 -48.3211     112 -76.1945     113 -76.2849     114 -76.3398     115 -76.3489
     116 -76.3719     117 -76.3549     118 -76.3889     119 -76.3686
```

The point-charge model gives +0.119 eV for the images. Beyond 4.97 Å the 87 far atoms' potentials differ from the model's by +0.013 V, with a scatter of 0.032 V. So E_corr = 0.119 − (−1)(0.013) = +0.132 eV.

E_defect − E_perfect = −2439.3566 − (−2449.9307) = 10.574 eV.

With the second sampling of k the same atoms gave this.

```
   1 F= -.24393463E+04 E0= -.24393463E+04  d E =-.814340E-26
```

There the difference is −2439.3463 − (−2449.9197) = 10.573 eV. The error bar is √(0.001² + 0.032² + 0.005²), which is rounded to 0.03 eV.

Against the pure elements, with E_F = 0, E_f = 10.574 + (0.132) + (−5.710) + (−1)(0.577) = 4.42 ± 0.03 eV. It becomes 4.42 + (−3.43) = 0.99 eV when K-rich and 4.42 + (−3.60) = 0.82 eV when K-poor.

##### Its transition levels

Only charge −1 counts as a state of its own, so no level is found.

#### The K interstitial, from void 8

##### Charge +1

VASP printed this energy after each step of the relaxation, in eV, and then these last iterations.

```
   1 F= -.24587344E+04 E0= -.24587344E+04  d E =-.146545E-46
   1 F= -.24586980E+04 E0= -.24586980E+04  d E =-.245870E+04
   2 F= -.24588604E+04 E0= -.24588604E+04  d E =-.245886E+04
   3 F= -.24588827E+04 E0= -.24588827E+04  d E =-.245888E+04
   4 F= -.24589310E+04 E0= -.24589310E+04  d E =-.245893E+04
   5 F= -.24589322E+04 E0= -.24589322E+04  d E =-.245893E+04
   6 F= -.24589464E+04 E0= -.24589464E+04  d E =-.245895E+04
   7 F= -.24589463E+04 E0= -.24589463E+04  d E =-.245895E+04
   8 F= -.24589507E+04 E0= -.24589507E+04  d E =-.245895E+04
   9 F= -.24589510E+04 E0= -.24589510E+04  d E =-.245895E+04
  10 F= -.24589524E+04 E0= -.24589524E+04  d E =-.245895E+04
   1 F= -.24589522E+04 E0= -.24589522E+04  d E =-.447277E-28
   1 F= -.24589534E+04 E0= -.24589534E+04  d E =-.415821E-28

       N       E                     dE             d eps       ncg     rms          rms(c)
...
DAV:   2    -0.245898299899E+04    0.41862E-01   -0.31180E-01   960   0.112E+00    0.949E-01
DAV:   3    -0.245895730642E+04    0.25693E-01   -0.61122E-02  1208   0.692E-01    0.518E-01
DAV:   4    -0.245895455120E+04    0.27552E-02   -0.54539E-02  1120   0.510E-01    0.304E-01
DAV:   5    -0.245895373766E+04    0.81354E-03   -0.95399E-03  1112   0.187E-01    0.174E-01
DAV:   6    -0.245895349873E+04    0.23893E-03   -0.25604E-03   840   0.879E-02    0.951E-02
DAV:   7    -0.245895337537E+04    0.12336E-03   -0.27929E-04   512   0.505E-02
   1 F= -.24589534E+04 E0= -.24589534E+04  d E =-.415821E-28

  free  energy   TOTEN  =     -2458.95337537 eV
  energy  without entropy=    -2458.95337537  energy(sigma->0) =    -2458.95337537
```

At this charge every ion could keep its nominal one. It started from PET-MAD's structure, slightly shaken. In 13 steps F fell by 0.22 eV, E0 ended at −2458.9534 eV, and the largest force ended at 0.040 eV/Å. Its electrons are even in number, and this run had no unpaired spins. The relaxation and the second sampling of k took 37 min of wall time on 16 CPU cores.

Its atoms are O 1 to 72, K 73 to 81, Rb 82 to 89, Ta 90 to 113 and Au 114 to 121. These are the relaxed atoms nearest to the defect, and any others that moved far.

| Atom | From the defect (Å) | Offset x, y, z (Å) | Moved (Å) |
|---|---|---|---|
| K81 (the defect's) | 0.00 | 0.00 0.00 0.00 |  |
| O30 | 2.59 | −0.65 −1.90 1.64 | 0.14 |
| O26 | 2.60 | 0.32 −1.33 −2.21 | 0.07 |
| O11 | 2.82 | 1.41 −0.07 2.44 | 0.39 |
| O28 | 2.85 | −0.22 1.54 −2.39 | 0.04 |
| O31 | 2.87 | −2.33 1.58 −0.53 | 0.10 |
| O8 | 2.99 | 2.34 0.59 −1.76 | 0.07 |
| Rb83 | 3.03 | 2.17 1.97 0.76 | 0.52 |
| K76 | 3.12 | −2.99 −0.88 0.16 | 1.47 |
| Ta98 | 3.37 | 0.88 0.12 −3.25 | 0.05 |
| Au116 | 3.46 | 1.10 −2.98 −1.37 | 0.06 |
| O12 | 3.51 | −0.22 3.50 −0.13 | 0.05 |
| Ta93 | 3.51 | 0.85 −1.71 2.95 | 0.12 |
| Au114 | 3.56 | 3.30 −1.00 −0.86 | 0.02 |

These pairs are much closer than any of their kind in the perfect crystal: K–K at 3.12 Å.

VASP's levels round the last filled one were these, in eV.

```
 k-point     1 :       0.2300    0.2700    0.2920
  band No.  band energies     occupation
    446       0.1505      2.00000
    447       0.1822      2.00000
    448       0.6526      2.00000
    449       0.6861      2.00000
    450       0.9801      2.00000
    451       1.0195      2.00000
    452       3.4845      0.00000
    453       3.5302      0.00000
    454       3.6429      0.00000
    455       3.6828      0.00000
    456       3.7492      0.00000
    457       3.7864      0.00000
```

The mean potential at the atoms differs from the perfect cell's so that −0.029 eV is added to each, and the perfect cell's highest filled level, 0.980 eV, is taken away. The shares are from VASP's projections on the atoms.

| Band | Level (eV) | Filling | Atoms spanned | Largest shares |
|---|---|---|---|---|
| 451 | 0.01 | 1.00 | 7.7 | Au120 20%, Au121 19%, Au119 18% |
| 452 | 2.47 | 0.00 | 23.3 | Ta113 8%, Ta111 7%, Ta101 7% |

VASP's potentials at the atoms were these, in eV.

```
       1 -76.8574       2 -76.8235       3 -77.4949       4 -77.3082       5 -77.6679
       6 -77.2345       7 -76.9232       8 -77.5435       9 -77.4308      10 -77.3961
      11 -76.7251      12 -77.4350      13 -77.5051      14 -76.5775      15 -77.4649
      16 -77.4032      17 -76.9177      18 -77.6088      19 -77.7033      20 -77.2734
      21 -77.5439      22 -77.3166      23 -76.8051      24 -76.8844      25 -77.7924
      26 -77.7507      27 -77.5443      28 -77.7333      29 -77.3073      30 -77.1064
      31 -77.3153      32 -77.0094      33 -77.4899      34 -77.7552      35 -77.8063
      36 -77.7655      37 -76.8939      38 -76.9386      39 -77.5953      40 -77.4122
      41 -77.6218      42 -77.2529      43 -76.9970      44 -77.6066      45 -77.4682
      46 -77.3857      47 -76.5765      48 -77.4788      49 -77.4765      50 -76.6377
      51 -77.4359      52 -77.3736      53 -76.9726      54 -77.5958      55 -77.5844
      56 -77.2095      57 -77.5236      58 -77.3290      59 -76.8455      60 -76.8816
      61 -77.7410      62 -77.8080      63 -77.5086      64 -77.7493      65 -77.3015
      66 -77.0320      67 -77.3606      68 -76.9977      69 -77.4652      70 -77.8322
      71 -77.7316      72 -77.7567      73 -14.6105      74 -14.4026      75 -14.4831
      76 -14.9966      77 -14.6478      78 -14.5999      79 -14.4023      80 -14.4803
      81 -15.2803      82 -15.2226      83 -14.9872      84 -14.8452      85 -15.2780
      86 -15.3849      87 -14.8823      88 -14.8942      89 -15.1325      90 -47.7320
      91 -47.9722      92 -47.9314      93 -47.4946      94 -47.3350      95 -47.8405
      96 -48.1613      97 -47.5984      98 -48.1727      99 -48.1589     100 -47.8825
     101 -48.1990     102 -47.6155     103 -47.9525     104 -47.9470     105 -47.3562
     106 -47.3362     107 -47.9191     108 -48.1331     109 -47.5584     110 -48.1996
     111 -48.1806     112 -47.9162     113 -48.1398     114 -76.2719     115 -76.1820
     116 -76.2497     117 -76.2540     118 -76.2882     119 -76.1410     120 -76.2445
     121 -76.2382
```

The point-charge model gives +0.119 eV for the images. Beyond 4.97 Å the 91 far atoms' potentials differ from the model's by −0.004 V, with a scatter of 0.040 V. So E_corr = 0.119 − (+1)(−0.004) = +0.124 eV.

E_defect − E_perfect = −2458.9534 − (−2449.9307) = −9.023 eV.

With the second sampling of k the same atoms gave this.

```
   1 F= -.24589403E+04 E0= -.24589403E+04  d E =-.173649E-31
```

There the difference is −2458.9403 − (−2449.9197) = −9.021 eV. The error bar is √(0.002² + 0.040² + 0.001²), which is rounded to 0.04 eV.

Against the pure elements, with E_F = 0, E_f = −9.023 + (0.124) − (−5.710) + (+1)(0.577) = −2.61 ± 0.04 eV. It becomes −2.61 − (−3.43) = 0.82 eV when K-rich and −2.61 − (−3.60) = 0.99 eV when K-poor.

##### Charge 0

VASP printed this energy after each step of the relaxation, in eV, and then these last iterations.

```
   1 F= -.24547535E+04 E0= -.24547527E+04  d E =-.158732E-02  mag=     1.0016
   1 F= -.24547668E+04 E0= -.24547656E+04  d E =-.245477E+04  mag=     0.9999
   2 F= -.24553430E+04 E0= -.24553417E+04  d E =-.245534E+04  mag=     0.9999
   3 F= -.24553154E+04 E0= -.24553141E+04  d E =-.245532E+04  mag=     0.9998
   4 F= -.24554461E+04 E0= -.24554448E+04  d E =-.245545E+04  mag=     0.9999
   5 F= -.24554451E+04 E0= -.24554435E+04  d E =-.245545E+04  mag=     1.0003
   6 F= -.24554826E+04 E0= -.24554811E+04  d E =-.245548E+04  mag=     1.0000
   7 F= -.24554825E+04 E0= -.24554810E+04  d E =-.245548E+04  mag=     1.0001
   8 F= -.24554895E+04 E0= -.24554880E+04  d E =-.245549E+04  mag=     0.9999
   9 F= -.24554896E+04 E0= -.24554881E+04  d E =-.245549E+04  mag=     0.9999
  10 F= -.24554914E+04 E0= -.24554899E+04  d E =-.245549E+04  mag=     1.0000
  11 F= -.24554901E+04 E0= -.24554887E+04  d E =-.245549E+04  mag=     0.9999
  12 F= -.24554921E+04 E0= -.24554906E+04  d E =-.245549E+04  mag=     1.0001
   1 F= -.24554918E+04 E0= -.24554904E+04  d E =-.286808E-02  mag=     1.0000

       N       E                     dE             d eps       ncg     rms          rms(c)
...
DAV:   4    -0.245549574213E+04    0.28779E-01   -0.21463E-01  2296   0.953E-01    0.588E-01
DAV:   5    -0.245549414369E+04    0.15984E-02   -0.54268E-02  1976   0.431E-01    0.378E-01
DAV:   6    -0.245549256633E+04    0.15774E-02   -0.18433E-02  1920   0.238E-01    0.184E-01
DAV:   7    -0.245549216892E+04    0.39741E-03   -0.19653E-03  1784   0.958E-02    0.102E-01
DAV:   8    -0.245549184390E+04    0.32502E-03   -0.73373E-04  1192   0.843E-02    0.495E-02
DAV:   9    -0.245549179318E+04    0.50721E-04   -0.90848E-04  1424   0.643E-02
   1 F= -.24554918E+04 E0= -.24554904E+04  d E =-.286808E-02  mag=     1.0000

  free  energy   TOTEN  =     -2455.49179318 eV
  energy  without entropy=    -2455.48892510  energy(sigma->0) =    -2455.49035914
```

It started from PET-MAD's structure, with the bonds round one or two ions bent to hold the extra charge, slightly shaken. In 14 steps F fell by 0.74 eV, E0 ended at −2455.4904 eV, and the largest force ended at 0.063 eV/Å. The cell's moment is 1.00 μB. The relaxation and the second sampling of k took 69 min of wall time on 16 CPU cores.

Its atoms are O 1 to 72, K 73 to 81, Rb 82 to 89, Ta 90 to 113 and Au 114 to 121. These are the relaxed atoms nearest to the defect, and any others that moved far or hold much spin, with the moments that VASP found in their spheres.

| Atom | From the defect (Å) | Offset x, y, z (Å) | Moved (Å) | Moment (μB) |
|---|---|---|---|---|
| K81 (the defect's) | 0.00 | 0.00 0.00 0.00 |  | 0.00 |
| O30 | 2.59 | −0.65 −1.90 1.64 | 0.14 | 0.00 |
| O26 | 2.59 | 0.31 −1.33 −2.20 | 0.06 | 0.00 |
| O11 | 2.82 | 1.41 −0.07 2.44 | 0.39 | 0.00 |
| O28 | 2.86 | −0.22 1.54 −2.40 | 0.04 | −0.01 |
| O31 | 2.86 | −2.33 1.58 −0.52 | 0.11 | 0.00 |
| O8 | 2.99 | 2.34 0.59 −1.76 | 0.07 | 0.00 |
| Rb83 | 3.03 | 2.16 1.98 0.76 | 0.52 | 0.00 |
| K76 | 3.12 | −2.99 −0.88 0.17 | 1.46 | 0.00 |
| Ta98 | 3.36 | 0.88 0.12 −3.24 | 0.06 | 0.06 |
| Au116 | 3.46 | 1.09 −2.98 −1.37 | 0.06 | 0.00 |
| O12 | 3.50 | −0.22 3.49 −0.13 | 0.06 | 0.00 |
| Ta93 | 3.51 | 0.85 −1.71 2.95 | 0.11 | 0.00 |
| Au114 | 3.55 | 3.30 −1.00 −0.85 | 0.03 | 0.01 |

These pairs are much closer than any of their kind in the perfect crystal: K–K at 3.12 Å.

VASP's levels round the last filled one were these, in eV.

```
 spin component 1
 k-point     1 :       0.2300    0.2700    0.2920
  band No.  band energies     occupation
    447       0.1741      1.00000
    448       0.6444      1.00000
    449       0.6824      1.00000
    450       0.9665      1.00000
    451       1.0100      1.00000
    452       3.4362      0.95105
    453       3.4830      0.04895
    454       3.6318      0.00000
    455       3.6660      0.00000
    456       3.7572      0.00000
    457       3.7923      0.00000
    458       3.8401      0.00000
 spin component 2
 k-point     1 :       0.2300    0.2700    0.2920
  band No.  band energies     occupation
    446       0.1442      1.00000
    447       0.1796      1.00000
    448       0.6515      1.00000
    449       0.6896      1.00000
    450       0.9747      1.00000
    451       1.0191      1.00000
    452       3.5587      0.00000
    453       3.6091      0.00000
    454       3.7424      0.00000
    455       3.7658      0.00000
    456       3.7964      0.00000
    457       3.8411      0.00000
```

The mean potential at the atoms differs from the perfect cell's so that −0.054 eV is added to each, and the perfect cell's highest filled level, 0.980 eV, is taken away. The shares are from VASP's projections on the atoms.

| Spin | Band | Level (eV) | Filling | Atoms spanned | Largest shares |
|---|---|---|---|---|---|
| up | 452 | 2.40 | 0.95 | 22.1 | Ta113 9%, Ta111 8%, Ta101 7% |
| up | 453 | 2.45 | 0.05 | 20.3 | Ta101 10%, Ta113 9%, Ta98 8% |
| down | 451 | −0.02 | 1.00 | 7.2 | Au120 20%, Au121 20%, Au119 19% |
| down | 452 | 2.52 | 0.00 | 23 | Ta98 9%, Ta101 9%, Ta99 7% |

The orbital that holds the electron, or part of it, spans 22.1 atoms and lies near the conduction band's edge, so the electron has gone to the band. From this start the defect doesn't localise that carrier, so this isn't counted as a charge state of its own. The carrier is taken as free, which leaves out any weaker binding.

##### Its transition levels

Only charge +1 counts as a state of its own, so no level is found.

#### The K-on-Rb antisite, on site Rb2

##### Charge 0

VASP printed this energy after each step of the relaxation, in eV, and then these last iterations.

```
   1 F= -.24420057E+04 E0= -.24420057E+04  d E =-.321747E-31
   1 F= -.24419817E+04 E0= -.24419817E+04  d E =-.244198E+04
   2 F= -.24420544E+04 E0= -.24420544E+04  d E =-.244205E+04
   3 F= -.24420615E+04 E0= -.24420615E+04  d E =-.244206E+04
   4 F= -.24420711E+04 E0= -.24420711E+04  d E =-.244207E+04
   5 F= -.24420723E+04 E0= -.24420723E+04  d E =-.244207E+04
   6 F= -.24420739E+04 E0= -.24420739E+04  d E =-.244207E+04
   7 F= -.24420741E+04 E0= -.24420741E+04  d E =-.244207E+04
   8 F= -.24420746E+04 E0= -.24420746E+04  d E =-.244207E+04
   9 F= -.24420745E+04 E0= -.24420745E+04  d E =-.244207E+04
   1 F= -.24420749E+04 E0= -.24420749E+04  d E =-.300626E-28

       N       E                     dE             d eps       ncg     rms          rms(c)
...
DAV:   2    -0.244209209886E+04    0.16260E-01   -0.16501E-01   952   0.852E-01    0.629E-01
DAV:   3    -0.244207932669E+04    0.12772E-01   -0.19982E-02  1168   0.459E-01    0.378E-01
DAV:   4    -0.244207562527E+04    0.37014E-02   -0.43614E-02  1200   0.534E-01    0.244E-01
DAV:   5    -0.244207547939E+04    0.14587E-03   -0.96757E-03   968   0.171E-01    0.193E-01
DAV:   6    -0.244207499369E+04    0.48570E-03   -0.56016E-03   832   0.125E-01    0.798E-02
DAV:   7    -0.244207490503E+04    0.88661E-04   -0.45468E-04   496   0.558E-02
   1 F= -.24420749E+04 E0= -.24420749E+04  d E =-.300626E-28

  free  energy   TOTEN  =     -2442.07490503 eV
  energy  without entropy=    -2442.07490503  energy(sigma->0) =    -2442.07490503
```

At this charge every ion could keep its nominal one. It started from PET-MAD's structure, slightly shaken. In 11 steps F fell by 0.07 eV, E0 ended at −2442.0749 eV, and the largest force ended at 0.025 eV/Å. Its electrons are even in number, and this run had no unpaired spins. The relaxation and the second sampling of k took 27 min of wall time on 16 CPU cores.

Its atoms are O 1 to 72, K 73 to 81, Rb 82 to 88, Ta 89 to 112 and Au 113 to 120. These are the relaxed atoms nearest to the defect, and any others that moved far.

| Atom | From the defect (Å) | Offset x, y, z (Å) | Moved (Å) |
|---|---|---|---|
| K77 (the defect's) | 0.00 | 0.00 0.00 0.00 | 0.11 |
| O11 | 2.64 | −0.19 −1.81 1.92 | 0.14 |
| O7 | 2.67 | 0.34 1.80 1.93 | 0.03 |
| O8 | 2.78 | 0.54 −1.17 −2.46 | 0.06 |
| O12 | 2.81 | −2.04 1.74 −0.83 | 0.03 |
| O34 | 3.13 | 0.22 1.83 −2.53 | 0.03 |
| O3 | 3.15 | 2.60 0.46 −1.72 | 0.02 |
| O4 | 3.37 | 2.62 2.08 0.46 | 0.00 |
| O2 | 3.48 | 3.28 −0.73 0.90 | 0.01 |
| Au113 | 3.49 | 1.48 −2.76 −1.54 | 0.03 |
| Ta98 | 3.56 | 1.46 0.52 −3.20 | 0.02 |
| O33 | 3.62 | 0.29 3.60 −0.25 | 0.01 |
| O28 | 3.71 | −2.06 −0.23 −3.08 | 0.02 |
| Rb85 | 3.76 | 1.78 −0.06 3.31 | 0.03 |

VASP's levels round the last filled one were these, in eV.

```
 k-point     1 :       0.2300    0.2700    0.2920
  band No.  band energies     occupation
    443       0.1192      2.00000
    444       0.1350      2.00000
    445       0.6361      2.00000
    446       0.6571      2.00000
    447       0.9441      2.00000
    448       0.9758      2.00000
    449       3.4425      0.00000
    450       3.4908      0.00000
    451       3.6036      0.00000
    452       3.6291      0.00000
    453       3.7308      0.00000
    454       3.7667      0.00000
```

The mean potential at the atoms differs from the perfect cell's so that +0.007 eV is added to each, and the perfect cell's highest filled level, 0.980 eV, is taken away. The shares are from VASP's projections on the atoms.

| Band | Level (eV) | Filling | Atoms spanned | Largest shares |
|---|---|---|---|---|
| 448 | 0.00 | 1.00 | 11 | Au115 14%, Au116 14%, Au114 11% |
| 449 | 2.47 | 0.00 | 22.4 | Ta97 8%, Ta95 8%, Ta100 7% |

E_defect − E_perfect = −2442.0749 − (−2449.9307) = 7.856 eV.

With the second sampling of k the same atoms gave this.

```
   1 F= -.24420643E+04 E0= -.24420643E+04  d E =-.288228E-15
```

There the difference is −2442.0643 − (−2449.9197) = 7.855 eV. The error bar is √(0.000² + 0.001²), which is rounded to 0.01 eV.

Against the pure elements, with E_F = 0, E_f = 7.856 − (−5.710) + (−13.638) = −0.07 ± 0.01 eV. It becomes −0.07 − (−3.43) + (−2.97) = 0.39 eV when K-rich and −0.07 − (−3.60) + (−3.06) = 0.47 eV when K-poor.

##### Its transition levels

Only charge 0 counts as a state of its own, so no level is found.

#### The K-on-Ta antisite, on site Ta5

##### Charge −1

VASP printed this energy after each step of the relaxation, in eV, and then these last iterations.

```
   1 F= -.23853063E+04 E0= -.23853063E+04  d E =-.109030E-08  mag=     1.0000
   1 F= -.23914777E+04 E0= -.23914744E+04  d E =-.239148E+04  mag=     1.2524
   2 F= -.23932492E+04 E0= -.23932482E+04  d E =-.239325E+04  mag=     1.0001
   3 F= -.23941315E+04 E0= -.23941315E+04  d E =-.239413E+04  mag=     1.0000
   4 F= -.23946136E+04 E0= -.23946136E+04  d E =-.239461E+04  mag=     1.0000
   5 F= -.23947894E+04 E0= -.23947894E+04  d E =-.239479E+04  mag=     1.0000
   6 F= -.23950428E+04 E0= -.23950428E+04  d E =-.239504E+04  mag=     1.0000
   7 F= -.23951041E+04 E0= -.23951041E+04  d E =-.239510E+04  mag=     1.0000
   8 F= -.23952499E+04 E0= -.23952499E+04  d E =-.239525E+04  mag=     1.0000
   9 F= -.23953414E+04 E0= -.23953412E+04  d E =-.239534E+04  mag=     1.0000
  10 F= -.23954362E+04 E0= -.23954362E+04  d E =-.239544E+04  mag=     1.0000
  11 F= -.23954780E+04 E0= -.23954780E+04  d E =-.239548E+04  mag=     1.0000
  12 F= -.23954976E+04 E0= -.23954976E+04  d E =-.239550E+04  mag=     1.0000
  13 F= -.23955329E+04 E0= -.23955328E+04  d E =-.239553E+04  mag=     1.0000
  14 F= -.23955462E+04 E0= -.23955462E+04  d E =-.239555E+04  mag=     1.0000
  15 F= -.23956221E+04 E0= -.23956221E+04  d E =-.239562E+04  mag=     1.0000
  16 F= -.23956337E+04 E0= -.23956337E+04  d E =-.239563E+04  mag=     1.0000
  17 F= -.23956719E+04 E0= -.23956718E+04  d E =-.239567E+04  mag=     1.0000
  18 F= -.23956910E+04 E0= -.23956909E+04  d E =-.239569E+04  mag=     1.0000
  19 F= -.23957322E+04 E0= -.23957322E+04  d E =-.239573E+04  mag=     1.0000
  20 F= -.23957273E+04 E0= -.23957273E+04  d E =-.239573E+04  mag=     0.9996
  21 F= -.23957507E+04 E0= -.23957506E+04  d E =-.239575E+04  mag=     1.0000
  22 F= -.23957162E+04 E0= -.23957153E+04  d E =-.239572E+04  mag=     1.0000
  23 F= -.23957720E+04 E0= -.23957716E+04  d E =-.239577E+04  mag=     1.0000
  24 F= -.23957478E+04 E0= -.23957477E+04  d E =-.239575E+04  mag=     1.0000
  25 F= -.23957885E+04 E0= -.23957884E+04  d E =-.239579E+04  mag=     1.0000
  26 F= -.23957751E+04 E0= -.23957750E+04  d E =-.239578E+04  mag=     1.0000
  27 F= -.23957854E+04 E0= -.23957850E+04  d E =-.239579E+04  mag=     1.0000
  28 F= -.23957400E+04 E0= -.23957400E+04  d E =-.239574E+04  mag=     1.0000
  29 F= -.23958003E+04 E0= -.23958002E+04  d E =-.239580E+04  mag=     1.0000
  30 F= -.23957661E+04 E0= -.23957658E+04  d E =-.239577E+04  mag=     1.0000
  31 F= -.23958040E+04 E0= -.23958039E+04  d E =-.239580E+04  mag=     1.0000
  32 F= -.23958000E+04 E0= -.23958000E+04  d E =-.239580E+04  mag=     1.0000
  33 F= -.23958029E+04 E0= -.23958027E+04  d E =-.239580E+04  mag=     1.0000
  34 F= -.23957934E+04 E0= -.23957932E+04  d E =-.239579E+04  mag=     1.0000
  35 F= -.23958015E+04 E0= -.23958012E+04  d E =-.239580E+04  mag=     1.0000
  36 F= -.23957783E+04 E0= -.23957780E+04  d E =-.239578E+04  mag=     1.0000
   1 F= -.23958021E+04 E0= -.23958015E+04  d E =-.126106E-02  mag=     1.0000

       N       E                     dE             d eps       ncg     rms          rms(c)
DAV:   1    -0.239580211320E+04   -0.23958E+04   -0.21577E-03  1032   0.697E-02    0.205E-01
DAV:   2    -0.239580212532E+04   -0.12118E-04   -0.34068E-04   992   0.275E-02    0.182E-01
DAV:   3    -0.239580212486E+04    0.45562E-06   -0.11645E-04   992   0.134E-02
   1 F= -.23958021E+04 E0= -.23958015E+04  d E =-.126106E-02  mag=     1.0000

  free  energy   TOTEN  =     -2395.80212486 eV
  energy  without entropy=    -2395.80086380  energy(sigma->0) =    -2395.80149433
```

It started from the perfect crystal's positions, with the bonds round one or two ions bent to hold the extra charge, slightly shaken. In 38 steps F fell by 10.50 eV, E0 ended at −2395.8015 eV, and the largest force ended at 0.145 eV/Å. The cell's moment is 1.00 μB. The relaxation and the second sampling of k took 299 min of wall time on 16 CPU cores.

Its atoms are O 1 to 72, K 73 to 81, Rb 82 to 89, Ta 90 to 112 and Au 113 to 120. These are the relaxed atoms nearest to the defect, and any others that moved far or hold much spin, with the moments that VASP found in their spheres.

| Atom | From the defect (Å) | Offset x, y, z (Å) | Moved (Å) | Moment (μB) |
|---|---|---|---|---|
| K77 (the defect's) | 0.00 | 0.00 0.00 0.00 | 1.00 | 0.00 |
| O28 | 2.48 | 2.08 −1.34 0.07 | 0.49 | 0.01 |
| O25 | 2.59 | −0.56 1.62 1.94 | 0.25 | 0.02 |
| O31 | 2.68 | −0.44 −1.31 2.29 | 0.81 | 0.00 |
| O21 | 2.74 | −0.34 1.82 −2.02 | 1.73 | 0.16 |
| O18 | 2.79 | 1.74 2.17 −0.16 | 0.12 | 0.06 |
| O39 | 2.96 | −2.72 −0.14 1.17 | 0.15 | 0.00 |
| O22 | 3.21 | −0.31 −0.93 −3.06 | 0.26 | 0.00 |
| Ta108 | 3.34 | −1.46 0.61 −2.94 | 0.54 | 0.02 |
| Ta90 | 3.37 | −1.64 −0.11 2.94 | 0.17 | 0.00 |
| O72 | 3.39 | −2.71 −1.48 −1.38 | 0.07 | −0.03 |
| O65 | 3.47 | −2.93 1.05 −1.53 | 0.18 | 0.00 |
| O12 | 3.48 | 2.15 1.19 2.46 | 0.40 | 0.01 |
| Au115 | 3.58 | −1.31 3.18 0.98 | 0.20 | 0.21 |
| Au120 | 3.71 | −1.90 −3.12 −0.62 | 0.11 | −0.20 |
| Au114 | 3.86 | 0.75 3.60 −1.18 | 0.13 | 0.42 |
| O26 | 4.85 | 2.65 −4.07 −0.07 | 0.38 | 0.02 |
| O23 | 4.93 | −1.36 1.49 −4.50 | 1.00 | 0.00 |
| O38 | 4.98 | −2.61 −1.15 4.08 | 0.57 | 0.01 |
| Au113 | 5.32 | 0.80 5.10 1.29 | 0.20 | 0.31 |
| Au117 | 5.37 | −3.91 −3.41 1.37 | 0.04 | −0.15 |
| Au116 | 6.21 | 2.83 5.49 −0.63 | 0.18 | 0.24 |
| Rb89 | 6.42 | 0.73 1.09 −6.29 | 0.45 | 0.00 |
| Au118 | 6.52 | −4.03 −5.01 −1.12 | 0.01 | −0.12 |
| Rb86 | 6.80 | −3.95 1.98 −5.17 | 0.32 | 0.00 |
| Rb82 | 7.59 | −3.87 −0.80 6.49 | 0.32 | 0.00 |
| Au119 | 8.10 | −6.06 −5.29 0.93 | 0.13 | −0.18 |

VASP's levels round the last filled one were these, in eV.

```
 spin component 1
 k-point     1 :       0.2300    0.2700    0.2920
  band No.  band energies     occupation
    442      -0.0674      1.00000
    443       0.0190      1.00000
    444       0.1470      1.00000
    445       0.1801      1.00000
    446       0.2346      1.00000
    447       0.5644      0.98185
    448       0.6236      0.01815
    449       3.3822      0.00000
    450       3.4950      0.00000
    451       3.5919      0.00000
    452       3.6383      0.00000
    453       3.7676      0.00000
 spin component 2
 k-point     1 :       0.2300    0.2700    0.2920
  band No.  band energies     occupation
    441      -0.1110      1.00000
    442      -0.0134      1.00000
    443       0.0160      1.00000
    444       0.0865      1.00000
    445       0.2115      1.00000
    446       0.2541      1.00000
    447       0.7145      0.00000
    448       1.3419      0.00000
    449       3.3618      0.00000
    450       3.4692      0.00000
    451       3.6090      0.00000
    452       3.6263      0.00000
```

The mean potential at the atoms differs from the perfect cell's so that +0.038 eV is added to each, and the perfect cell's highest filled level, 0.980 eV, is taken away. The shares are from VASP's projections on the atoms.

| Spin | Band | Level (eV) | Filling | Atoms spanned | Largest shares |
|---|---|---|---|---|---|
| up | 447 | −0.38 | 0.98 | 5.2 | Au114 38%, Au116 15%, O21 11% |
| up | 448 | −0.32 | 0.02 | 6.4 | Au120 23%, Au119 21%, Au117 18% |
| down | 446 | −0.69 | 1.00 | 8.2 | Au120 20%, Au119 19%, Au118 15% |
| down | 447 | −0.23 | 0.00 | 5.1 | Au113 33%, Au115 24%, Au116 15% |
| down | 448 | 0.40 | 0.00 | 4.1 | Au114 44%, Au116 14%, O21 13% |

The orbital that holds the hole, or part of it, spans 6.4 atoms and lies near the valence band's edge, so the hole has gone to the band. From this start the defect doesn't localise that carrier, so this isn't counted as a charge state of its own. The carrier is taken as free, which leaves out any weaker binding.

##### Charge −2

VASP printed this energy after each step of the relaxation, in eV, and then these last iterations.

```
   1 F= -.23841845E+04 E0= -.23841845E+04  d E =-.177891E-09  mag=     0.0000
   1 F= -.23912092E+04 E0= -.23912070E+04  d E =-.239121E+04  mag=     0.0000
   2 F= -.23930043E+04 E0= -.23929987E+04  d E =-.239300E+04  mag=    -0.8336
   3 F= -.23937363E+04 E0= -.23937308E+04  d E =-.239374E+04  mag=    -1.1302
   4 F= -.23937811E+04 E0= -.23937764E+04  d E =-.239378E+04  mag=    -1.4556
   5 F= -.23937731E+04 E0= -.23937701E+04  d E =-.239377E+04  mag=    -2.0000
   6 F= -.23936493E+04 E0= -.23936449E+04  d E =-.239365E+04  mag=    -2.0000
   7 F= -.23943210E+04 E0= -.23943166E+04  d E =-.239432E+04  mag=    -2.0000
   8 F= -.23939084E+04 E0= -.23939040E+04  d E =-.239391E+04  mag=    -2.0000
   9 F= -.23944422E+04 E0= -.23944379E+04  d E =-.239444E+04  mag=    -2.0000
  10 F= -.23945208E+04 E0= -.23945162E+04  d E =-.239452E+04  mag=    -2.0000
  11 F= -.23942617E+04 E0= -.23942570E+04  d E =-.239426E+04  mag=    -2.0000
  12 F= -.23945726E+04 E0= -.23945682E+04  d E =-.239457E+04  mag=    -2.0000
  13 F= -.23945695E+04 E0= -.23945652E+04  d E =-.239457E+04  mag=    -2.0000
  14 F= -.23946413E+04 E0= -.23946365E+04  d E =-.239464E+04  mag=    -2.0000
  15 F= -.23944482E+04 E0= -.23944434E+04  d E =-.239445E+04  mag=    -2.0000
  16 F= -.23946494E+04 E0= -.23946445E+04  d E =-.239465E+04  mag=    -2.0000
  17 F= -.23945959E+04 E0= -.23945910E+04  d E =-.239460E+04  mag=    -2.0000
  18 F= -.23947094E+04 E0= -.23947044E+04  d E =-.239471E+04  mag=    -2.0000
  19 F= -.23946979E+04 E0= -.23946933E+04  d E =-.239470E+04  mag=    -2.0000
  20 F= -.23942318E+04 E0= -.23942274E+04  d E =-.239423E+04  mag=    -2.0000
  21 F= -.23946757E+04 E0= -.23946711E+04  d E =-.239468E+04  mag=    -2.0000
  22 F= -.23947189E+04 E0= -.23947141E+04  d E =-.239472E+04  mag=    -2.0000
  23 F= -.23946661E+04 E0= -.23946616E+04  d E =-.239467E+04  mag=    -2.0000
  24 F= -.23940741E+04 E0= -.23940699E+04  d E =-.239407E+04  mag=    -2.0000
  25 F= -.23946302E+04 E0= -.23946258E+04  d E =-.239463E+04  mag=    -2.0000
  26 F= -.23947047E+04 E0= -.23947003E+04  d E =-.239470E+04  mag=    -2.0000
  27 F= -.23947405E+04 E0= -.23947360E+04  d E =-.239474E+04  mag=    -2.0000
  28 F= -.23947588E+04 E0= -.23947540E+04  d E =-.239476E+04  mag=    -2.0000
  29 F= -.23947573E+04 E0= -.23947526E+04  d E =-.239476E+04  mag=    -2.0000
  30 F= -.23947899E+04 E0= -.23947853E+04  d E =-.239479E+04  mag=    -2.0000
  31 F= -.23947076E+04 E0= -.23947029E+04  d E =-.239471E+04  mag=    -2.0000
  32 F= -.23948069E+04 E0= -.23948024E+04  d E =-.239481E+04  mag=    -2.0000
  33 F= -.23946826E+04 E0= -.23946778E+04  d E =-.239468E+04  mag=    -2.0000
  34 F= -.23948344E+04 E0= -.23948298E+04  d E =-.239483E+04  mag=    -2.0000
  35 F= -.23948285E+04 E0= -.23948236E+04  d E =-.239483E+04  mag=    -2.0000
  36 F= -.23948063E+04 E0= -.23948013E+04  d E =-.239481E+04  mag=    -2.0000
  37 F= -.23948763E+04 E0= -.23948714E+04  d E =-.239488E+04  mag=    -2.0000
  38 F= -.23947868E+04 E0= -.23947821E+04  d E =-.239479E+04  mag=    -2.0000
  39 F= -.23948932E+04 E0= -.23948883E+04  d E =-.239489E+04  mag=    -2.0000
  40 F= -.23948927E+04 E0= -.23948879E+04  d E =-.239489E+04  mag=    -2.0000
  41 F= -.23948740E+04 E0= -.23948694E+04  d E =-.239487E+04  mag=    -2.0000
  42 F= -.23949080E+04 E0= -.23949033E+04  d E =-.239491E+04  mag=    -2.0000
  43 F= -.23946179E+04 E0= -.23946129E+04  d E =-.239462E+04  mag=    -2.0000
  44 F= -.23949412E+04 E0= -.23949364E+04  d E =-.239494E+04  mag=    -2.0000
  45 F= -.23949519E+04 E0= -.23949471E+04  d E =-.239495E+04  mag=    -2.0000
  46 F= -.23949510E+04 E0= -.23949464E+04  d E =-.239495E+04  mag=    -2.0000
  47 F= -.23948585E+04 E0= -.23948540E+04  d E =-.239486E+04  mag=    -2.0000
  48 F= -.23949728E+04 E0= -.23949681E+04  d E =-.239497E+04  mag=    -2.0000
  49 F= -.23949904E+04 E0= -.23949857E+04  d E =-.239499E+04  mag=    -2.0000
  50 F= -.23949540E+04 E0= -.23949491E+04  d E =-.239495E+04  mag=    -2.0000
  51 F= -.23949992E+04 E0= -.23949944E+04  d E =-.239500E+04  mag=    -2.0000
  52 F= -.23949884E+04 E0= -.23949837E+04  d E =-.239499E+04  mag=    -2.0000
  53 F= -.23948960E+04 E0= -.23948914E+04  d E =-.239490E+04  mag=    -2.0000
   1 F= -.23949923E+04 E0= -.23949877E+04  d E =-.931741E-02  mag=    -2.0000
   1 F= -.23948697E+04 E0= -.23948629E+04  d E =-.135426E-01  mag=     0.0075
   1 F= -.23949563E+04 E0= -.23949513E+04  d E =-.239496E+04  mag=     0.3201
   2 F= -.23950971E+04 E0= -.23950935E+04  d E =-.239510E+04  mag=     0.1953
   3 F= -.23951406E+04 E0= -.23951406E+04  d E =-.239514E+04  mag=    -0.1769
   4 F= -.23951030E+04 E0= -.23950984E+04  d E =-.239510E+04  mag=    -0.7792
   5 F= -.23951729E+04 E0= -.23951718E+04  d E =-.239517E+04  mag=    -0.1422
   6 F= -.23951863E+04 E0= -.23951863E+04  d E =-.239519E+04  mag=    -0.1110
   7 F= -.23952023E+04 E0= -.23952023E+04  d E =-.239520E+04  mag=    -0.0881
   8 F= -.23952013E+04 E0= -.23952013E+04  d E =-.239520E+04  mag=    -0.0984
   9 F= -.23952116E+04 E0= -.23952116E+04  d E =-.239521E+04  mag=    -0.0689
  10 F= -.23952106E+04 E0= -.23952106E+04  d E =-.239521E+04  mag=    -0.0720
  11 F= -.23952126E+04 E0= -.23952126E+04  d E =-.239521E+04  mag=    -0.0603
   1 F= -.23952106E+04 E0= -.23952106E+04  d E =-.686730E-06  mag=    -0.0000

       N       E                     dE             d eps       ncg     rms          rms(c)
...
DAV:   5    -0.239521725527E+04    0.36112E-02   -0.41628E-02  1912   0.394E-01    0.370E-01
DAV:   6    -0.239521357203E+04    0.36832E-02   -0.16154E-02  1936   0.254E-01    0.189E-01
DAV:   7    -0.239521204236E+04    0.15297E-02   -0.30748E-03  1928   0.158E-01    0.129E-01
DAV:   8    -0.239521105568E+04    0.98668E-03   -0.29786E-03  1944   0.174E-01    0.739E-02
DAV:   9    -0.239521073126E+04    0.32442E-03   -0.29805E-03  2064   0.167E-01    0.907E-02
DAV:  10    -0.239521057352E+04    0.15774E-03   -0.84465E-04  1304   0.613E-02
   1 F= -.23952106E+04 E0= -.23952106E+04  d E =-.686730E-06  mag=    -0.0000

  free  energy   TOTEN  =     -2395.21057352 eV
  energy  without entropy=    -2395.21057283  energy(sigma->0) =    -2395.21057317
```

It started from the perfect crystal's positions, with the bonds round one or two ions bent to hold the extra charge, slightly shaken. In 68 steps F fell by 11.03 eV, E0 ended at −2395.2106 eV, and the largest force ended at 0.075 eV/Å. The cell's moment is 0.00 μB. The last 13 of those steps, a run of their own, and the second sampling of k took 82 min of wall time on 16 CPU cores.

Its atoms are O 1 to 72, K 73 to 81, Rb 82 to 89, Ta 90 to 112 and Au 113 to 120. These are the relaxed atoms nearest to the defect, and any others that moved far or hold much spin, with the moments that VASP found in their spheres.

| Atom | From the defect (Å) | Offset x, y, z (Å) | Moved (Å) | Moment (μB) |
|---|---|---|---|---|
| K77 (the defect's) | 0.00 | 0.00 0.00 0.00 | 1.02 | 0.00 |
| O28 | 2.47 | 2.07 −1.34 0.03 | 0.52 | 0.00 |
| O25 | 2.59 | −0.58 1.62 1.93 | 0.29 | 0.00 |
| O31 | 2.69 | −0.36 −1.28 2.33 | 0.84 | 0.00 |
| O18 | 2.82 | 1.74 2.21 −0.20 | 0.10 | 0.00 |
| O21 | 2.84 | −0.25 2.00 −2.00 | 1.83 | 0.00 |
| O39 | 2.94 | −2.69 −0.12 1.19 | 0.13 | 0.00 |
| O22 | 3.19 | −0.25 −0.78 −3.08 | 0.37 | 0.00 |
| O72 | 3.29 | −2.64 −1.38 −1.40 | 0.06 | 0.00 |
| Ta108 | 3.31 | −1.42 0.74 −2.90 | 0.56 | 0.00 |
| Ta90 | 3.35 | −1.61 −0.10 2.94 | 0.21 | 0.00 |
| O65 | 3.44 | −2.86 1.16 −1.52 | 0.20 | 0.00 |
| O12 | 3.44 | 2.13 1.20 2.41 | 0.35 | 0.00 |
| Au115 | 3.52 | −1.37 3.12 0.88 | 0.24 | 0.00 |
| K76 | 3.86 | 0.88 −3.36 1.68 | 0.32 | 0.00 |
| Au114 | 3.92 | 0.83 3.63 −1.21 | 0.16 | 0.00 |
| O26 | 4.86 | 2.64 −4.07 −0.14 | 0.43 | 0.00 |
| O23 | 4.92 | −1.35 1.66 −4.44 | 0.91 | 0.00 |
| O38 | 4.96 | −2.57 −1.15 4.08 | 0.56 | 0.00 |
| Au116 | 6.15 | 2.78 5.44 −0.74 | 0.30 | 0.00 |
| Rb89 | 6.42 | 0.69 1.11 −6.28 | 0.38 | 0.00 |
| Rb86 | 6.83 | −3.92 2.02 −5.22 | 0.33 | 0.00 |
| Rb82 | 7.55 | −3.83 −0.77 6.47 | 0.32 | 0.00 |

VASP's levels round the last filled one were these, in eV. The second spin's were the same.

```
 spin component 1
 k-point     1 :       0.2300    0.2700    0.2920
  band No.  band energies     occupation
    442       0.0209      1.00000
    443       0.1196      1.00000
    444       0.3575      1.00000
    445       0.4659      1.00000
    446       0.6141      1.00000
    447       0.7836      1.00000
    448       0.9130      0.00000
    449       3.3885      0.00000
    450       3.5191      0.00000
    451       3.5774      0.00000
    452       3.6744      0.00000
    453       3.7561      0.00000
```

The mean potential at the atoms differs from the perfect cell's so that +0.038 eV is added to each, and the perfect cell's highest filled level, 0.980 eV, is taken away. The shares are from VASP's projections on the atoms.

| Band | Level (eV) | Filling | Atoms spanned | Largest shares |
|---|---|---|---|---|
| 447 | −0.16 | 1.00 | 5.8 | Au120 24%, Au119 22%, Au117 21% |
| 448 | −0.03 | 0.00 | 5 | Au114 38%, Au116 18%, O21 12% |

The orbital that holds the hole, or part of it, spans 5 atoms and lies near the valence band's edge, so the hole has gone to the band. From this start the defect doesn't localise that carrier, so this isn't counted as a charge state of its own. The carrier is taken as free, which leaves out any weaker binding.

##### Charge −3

VASP printed this energy after each step of the relaxation, in eV, and then these last iterations.

```
   1 F= -.23820083E+04 E0= -.23820083E+04  d E =-.514926E-19  mag=     1.0001
   1 F= -.23905808E+04 E0= -.23905801E+04  d E =-.239058E+04  mag=     0.9998
   2 F= -.23923335E+04 E0= -.23923335E+04  d E =-.239233E+04  mag=     1.0009
   3 F= -.23929581E+04 E0= -.23929581E+04  d E =-.239296E+04  mag=     1.0000
   4 F= -.23930613E+04 E0= -.23930612E+04  d E =-.239306E+04  mag=     1.0025
   5 F= -.23935034E+04 E0= -.23935032E+04  d E =-.239350E+04  mag=     0.9986
   6 F= -.23936620E+04 E0= -.23936620E+04  d E =-.239366E+04  mag=     0.9997
   7 F= -.23938505E+04 E0= -.23938505E+04  d E =-.239385E+04  mag=     1.0031
   8 F= -.23938409E+04 E0= -.23938409E+04  d E =-.239384E+04  mag=     1.0014
   9 F= -.23939984E+04 E0= -.23939984E+04  d E =-.239400E+04  mag=     0.9993
  10 F= -.23939618E+04 E0= -.23939618E+04  d E =-.239396E+04  mag=     1.0003
  11 F= -.23941622E+04 E0= -.23941622E+04  d E =-.239416E+04  mag=     1.0007
  12 F= -.23942373E+04 E0= -.23942373E+04  d E =-.239424E+04  mag=     0.9991
  13 F= -.23942186E+04 E0= -.23942186E+04  d E =-.239422E+04  mag=     0.9996
  14 F= -.23943070E+04 E0= -.23943070E+04  d E =-.239431E+04  mag=     1.0001
  15 F= -.23943081E+04 E0= -.23943081E+04  d E =-.239431E+04  mag=     1.0006
  16 F= -.23943609E+04 E0= -.23943609E+04  d E =-.239436E+04  mag=     0.9999
  17 F= -.23943447E+04 E0= -.23943447E+04  d E =-.239434E+04  mag=     0.9998
  18 F= -.23943886E+04 E0= -.23943886E+04  d E =-.239439E+04  mag=     1.0002
  19 F= -.23943769E+04 E0= -.23943769E+04  d E =-.239438E+04  mag=     1.0003
  20 F= -.23944072E+04 E0= -.23944072E+04  d E =-.239441E+04  mag=     1.0003
  21 F= -.23944030E+04 E0= -.23944030E+04  d E =-.239440E+04  mag=     1.0001
  22 F= -.23944169E+04 E0= -.23944169E+04  d E =-.239442E+04  mag=     0.9997
  23 F= -.23944148E+04 E0= -.23944148E+04  d E =-.239441E+04  mag=     0.9996
  24 F= -.23944228E+04 E0= -.23944228E+04  d E =-.239442E+04  mag=     0.9999
  25 F= -.23944219E+04 E0= -.23944219E+04  d E =-.239442E+04  mag=     1.0000
  26 F= -.23944257E+04 E0= -.23944257E+04  d E =-.239443E+04  mag=     1.0000
   1 F= -.23944256E+04 E0= -.23944256E+04  d E =-.591164E-51  mag=     1.0000

       N       E                     dE             d eps       ncg     rms          rms(c)
...
DAV:   3    -0.239443249788E+04    0.51920E-01   -0.14702E-01  2128   0.929E-01    0.699E-01
DAV:   4    -0.239442831718E+04    0.41807E-02   -0.98448E-02  2248   0.638E-01    0.401E-01
DAV:   5    -0.239442662515E+04    0.16920E-02   -0.16945E-02  2272   0.248E-01    0.213E-01
DAV:   6    -0.239442606614E+04    0.55902E-03   -0.41670E-03  1696   0.114E-01    0.119E-01
DAV:   7    -0.239442569535E+04    0.37079E-03   -0.54342E-04  1152   0.767E-02    0.677E-02
DAV:   8    -0.239442555557E+04    0.13978E-03   -0.19572E-03  1648   0.110E-01
   1 F= -.23944256E+04 E0= -.23944256E+04  d E =-.591164E-51  mag=     1.0000

  free  energy   TOTEN  =     -2394.42555557 eV
  energy  without entropy=    -2394.42555557  energy(sigma->0) =    -2394.42555557
```

It has 1 hole more than the nominal charges would give. It started from the perfect crystal's positions, with the bonds round one or two ions bent to hold the extra charge, slightly shaken. In 28 steps F fell by 12.42 eV, E0 ended at −2394.4256 eV, and the largest force ended at 0.079 eV/Å. The cell's moment is 1.00 μB. The relaxation and the second sampling of k took 157 min of wall time on 16 CPU cores.

Its atoms are O 1 to 72, K 73 to 81, Rb 82 to 89, Ta 90 to 112 and Au 113 to 120. These are the relaxed atoms nearest to the defect, and any others that moved far or hold much spin, with the moments that VASP found in their spheres.

| Atom | From the defect (Å) | Offset x, y, z (Å) | Moved (Å) | Moment (μB) |
|---|---|---|---|---|
| K77 (the defect's) | 0.00 | 0.00 0.00 0.00 | 0.97 | 0.00 |
| O28 | 2.46 | 2.06 −1.35 0.04 | 0.53 | 0.00 |
| O25 | 2.58 | −0.64 1.61 1.91 | 0.28 | 0.00 |
| O21 | 2.69 | −0.39 1.77 −1.99 | 1.63 | 0.13 |
| O31 | 2.70 | −0.45 −1.33 2.30 | 0.86 | 0.00 |
| O18 | 2.81 | 1.72 2.20 −0.21 | 0.13 | 0.06 |
| O39 | 2.97 | −2.74 −0.11 1.13 | 0.16 | 0.00 |
| O22 | 3.27 | −0.36 −0.92 −3.12 | 0.23 | 0.00 |
| Ta90 | 3.34 | −1.67 −0.11 2.90 | 0.19 | 0.00 |
| O72 | 3.35 | −2.69 −1.37 −1.46 | 0.06 | 0.00 |
| Ta108 | 3.36 | −1.52 0.62 −2.93 | 0.49 | 0.02 |
| O12 | 3.40 | 2.10 1.19 2.40 | 0.36 | 0.00 |
| Au115 | 3.51 | −1.39 3.11 0.85 | 0.25 | 0.01 |
| Au120 | 3.57 | −1.82 −3.00 −0.66 | 0.04 | 0.00 |
| K76 | 3.85 | 0.85 −3.38 1.65 | 0.36 | 0.00 |
| Au114 | 3.92 | 0.76 3.65 −1.22 | 0.14 | 0.40 |
| O26 | 4.85 | 2.63 −4.07 −0.17 | 0.44 | 0.00 |
| O23 | 4.93 | −1.40 1.56 −4.47 | 0.93 | 0.00 |
| O38 | 4.97 | −2.65 −1.14 4.05 | 0.56 | 0.00 |
| Au116 | 6.24 | 2.82 5.52 −0.71 | 0.17 | 0.16 |
| Rb89 | 6.42 | 0.64 1.09 −6.30 | 0.39 | 0.00 |
| Rb86 | 6.86 | −3.95 2.01 −5.23 | 0.31 | 0.00 |
| Rb82 | 7.57 | −3.88 −0.75 6.45 | 0.30 | 0.00 |

VASP's levels round the last filled one were these, in eV.

```
 spin component 1
 k-point     1 :       0.2300    0.2700    0.2920
  band No.  band energies     occupation
    443       0.1100      1.00000
    444       0.3641      1.00000
    445       0.4070      1.00000
    446       0.6194      1.00000
    447       0.7042      1.00000
    448       0.7389      1.00000
    449       3.3615      0.00000
    450       3.5422      0.00000
    451       3.5919      0.00000
    452       3.6570      0.00000
    453       3.7421      0.00000
    454       3.8317      0.00000
 spin component 2
 k-point     1 :       0.2300    0.2700    0.2920
  band No.  band energies     occupation
    442       0.0671      1.00000
    443       0.1722      1.00000
    444       0.3690      1.00000
    445       0.4079      1.00000
    446       0.7060      1.00000
    447       0.7498      1.00000
    448       1.3501      0.00000
    449       3.3621      0.00000
    450       3.5426      0.00000
    451       3.6030      0.00000
    452       3.6585      0.00000
    453       3.7444      0.00000
```

The mean potential at the atoms differs from the perfect cell's so that +0.014 eV is added to each, and the perfect cell's highest filled level, 0.980 eV, is taken away. The shares are from VASP's projections on the atoms.

| Spin | Band | Level (eV) | Filling | Atoms spanned | Largest shares |
|---|---|---|---|---|---|
| up | 448 | −0.23 | 1.00 | 8.1 | Au115 21%, Au116 17%, Au113 16% |
| up | 449 | 2.40 | 0.00 | 8 | Ta109 24%, Ta107 19%, Ta96 12% |
| down | 447 | −0.22 | 1.00 | 5 | Au113 35%, Au115 24%, Au116 11% |
| down | 448 | 0.38 | 0.00 | 4.2 | Au114 43%, Au116 18%, O21 11% |

VASP's potentials at the atoms were these, in eV.

```
       1 -77.0164       2 -77.0182       3 -77.7516       4 -77.4919       5 -77.4197
       6 -77.3862       7 -77.0899       8 -77.7220       9 -77.6509      10 -77.0893
      11 -76.6987      12 -76.9775      13 -77.6400      14 -76.7813      15 -77.1108
      16 -77.5538      17 -77.0526      18 -77.2331      19 -77.5548      20 -76.9857
      21 -76.7702      22 -77.5277      23 -76.7615      24 -76.8929      25 -77.1468
      26 -77.5493      27 -77.5372      28 -76.5119      29 -77.5421      30 -77.0537
      31 -75.9365      32 -77.1524      33 -77.2470      34 -77.8432      35 -77.2687
      36 -77.8419      37 -76.9068      38 -76.1828      39 -77.5606      40 -76.9652
      41 -77.7737      42 -77.1799      43 -77.0866      44 -77.6909      45 -77.4473
      46 -77.6037      47 -76.7548      48 -77.7394      49 -77.6097      50 -76.7861
      51 -77.6559      52 -77.4056      53 -76.9852      54 -77.8341      55 -77.7477
      56 -77.4264      57 -77.7672      58 -77.5272      59 -77.0662      60 -77.0281
      61 -77.9796      62 -78.0102      63 -77.6071      64 -78.0079      65 -77.3753
      66 -77.1543      67 -77.5291      68 -77.0753      69 -77.6597      70 -77.8832
      71 -78.0334      72 -77.7641      73 -14.5904      74 -14.7640      75 -14.9439
      76 -14.2214      77 -13.9155      78 -14.8498      79 -14.6170      80 -14.8111
      81 -14.7311      82 -15.2886      83 -15.1676      84 -15.0901      85 -15.3818
      86 -15.2117      87 -15.0016      88 -15.2635      89 -15.3614      90 -46.9118
      91 -47.7672      92 -48.0700      93 -47.4296      94 -47.5456      95 -48.1120
      96 -47.8376      97 -47.5301      98 -48.3128      99 -47.9602     100 -47.9851
     101 -47.8027     102 -48.1506     103 -47.9242     104 -47.5459     105 -47.4448
     106 -48.0238     107 -48.3896     108 -47.4950     109 -48.4130     110 -48.3059
     111 -47.6883     112 -48.3976     113 -76.5095     114 -77.4623     115 -76.2625
     116 -77.0032     117 -76.4977     118 -76.5506     119 -76.5843     120 -76.5499
```

The point-charge model gives +1.074 eV for the images. Beyond 4.97 Å the 87 far atoms' potentials differ from the model's by −0.013 V, with a scatter of 0.166 V. So E_corr = 1.074 − (−3)(−0.013) = +1.036 eV.

E_defect − E_perfect = −2394.4256 − (−2449.9307) = 55.505 eV.

With the second sampling of k the same atoms gave this.

```
   1 F= -.23944035E+04 E0= -.23944035E+04  d E =-.171524E-34  mag=     1.0000
```

There the difference is −2394.4035 − (−2449.9197) = 55.516 eV. The error bar is √(0.011² + 0.497² + 0.002²), which is rounded to 0.50 eV.

Against the pure elements, with E_F = 0, E_f = 55.505 + (1.036) − (−5.710) + (−48.415) + (−3)(0.577) = 12.10 ± 0.50 eV. It becomes 12.10 − (−3.43) + (−10.39) = 5.14 eV when K-rich and 12.10 − (−3.60) + (−10.31) = 5.40 eV when K-poor.

##### Charge −4

VASP printed this energy after each step of the relaxation, in eV, and then these last iterations.

```
   1 F= -.23792352E+04 E0= -.23792297E+04  d E =-.109981E-01
   1 F= -.23893205E+04 E0= -.23893205E+04  d E =-.238932E+04
   2 F= -.23913238E+04 E0= -.23913238E+04  d E =-.239132E+04
   3 F= -.23919658E+04 E0= -.23919658E+04  d E =-.239197E+04
   4 F= -.23922514E+04 E0= -.23922514E+04  d E =-.239225E+04
   5 F= -.23926620E+04 E0= -.23926620E+04  d E =-.239266E+04
   6 F= -.23926012E+04 E0= -.23926012E+04  d E =-.239260E+04
   7 F= -.23928844E+04 E0= -.23928844E+04  d E =-.239288E+04
   8 F= -.23929156E+04 E0= -.23929156E+04  d E =-.239292E+04
   9 F= -.23929404E+04 E0= -.23929404E+04  d E =-.239294E+04
  10 F= -.23929924E+04 E0= -.23929924E+04  d E =-.239299E+04
  11 F= -.23930254E+04 E0= -.23930254E+04  d E =-.239303E+04
  12 F= -.23930530E+04 E0= -.23930530E+04  d E =-.239305E+04
  13 F= -.23930706E+04 E0= -.23930706E+04  d E =-.239307E+04
  14 F= -.23930977E+04 E0= -.23930977E+04  d E =-.239310E+04
  15 F= -.23931185E+04 E0= -.23931185E+04  d E =-.239312E+04
  16 F= -.23931340E+04 E0= -.23931340E+04  d E =-.239313E+04
  17 F= -.23931440E+04 E0= -.23931440E+04  d E =-.239314E+04
  18 F= -.23931473E+04 E0= -.23931473E+04  d E =-.239315E+04
  19 F= -.23931598E+04 E0= -.23931598E+04  d E =-.239316E+04
  20 F= -.23931470E+04 E0= -.23931470E+04  d E =-.239315E+04
  21 F= -.23931689E+04 E0= -.23931689E+04  d E =-.239317E+04
  22 F= -.23930646E+04 E0= -.23930646E+04  d E =-.239306E+04
  23 F= -.23931853E+04 E0= -.23931853E+04  d E =-.239319E+04
  24 F= -.23931664E+04 E0= -.23931664E+04  d E =-.239317E+04
  25 F= -.23931759E+04 E0= -.23931759E+04  d E =-.239318E+04
  26 F= -.23931542E+04 E0= -.23931542E+04  d E =-.239315E+04
  27 F= -.23931931E+04 E0= -.23931931E+04  d E =-.239319E+04
  28 F= -.23931756E+04 E0= -.23931756E+04  d E =-.239318E+04
  29 F= -.23931947E+04 E0= -.23931947E+04  d E =-.239319E+04
  30 F= -.23931607E+04 E0= -.23931607E+04  d E =-.239316E+04
  31 F= -.23931979E+04 E0= -.23931979E+04  d E =-.239320E+04
  32 F= -.23931978E+04 E0= -.23931978E+04  d E =-.239320E+04
  33 F= -.23931957E+04 E0= -.23931957E+04  d E =-.239320E+04
  34 F= -.23931948E+04 E0= -.23931948E+04  d E =-.239319E+04
   1 F= -.23931952E+04 E0= -.23931952E+04  d E =-.279774E-48

       N       E                     dE             d eps       ncg     rms          rms(c)
DAV:   1    -0.239319521691E+04   -0.23932E+04   -0.12412E-05   460   0.575E-03    0.219E-03
DAV:   2    -0.239319521723E+04   -0.32257E-06   -0.22361E-06   460   0.208E-03    0.214E-03
DAV:   3    -0.239319521731E+04   -0.79846E-07   -0.78186E-07   460   0.110E-03
   1 F= -.23931952E+04 E0= -.23931952E+04  d E =-.279774E-48

  free  energy   TOTEN  =     -2393.19521731 eV
  energy  without entropy=    -2393.19521731  energy(sigma->0) =    -2393.19521731
```

At this charge every ion could keep its nominal one. It started from the perfect crystal's positions, slightly shaken. In 36 steps F fell by 13.96 eV, E0 ended at −2393.1952 eV, and the largest force ended at 0.113 eV/Å. Its electrons are even in number, and this run had no unpaired spins. The relaxation and the second sampling of k took 153 min of wall time on 16 CPU cores.

Its atoms are O 1 to 72, K 73 to 81, Rb 82 to 89, Ta 90 to 112 and Au 113 to 120. These are the relaxed atoms nearest to the defect, and any others that moved far.

| Atom | From the defect (Å) | Offset x, y, z (Å) | Moved (Å) |
|---|---|---|---|
| K77 (the defect's) | 0.00 | 0.00 0.00 0.00 | 0.82 |
| O28 | 2.42 | 2.01 −1.36 −0.01 | 0.68 |
| O21 | 2.48 | −0.58 1.41 −1.95 | 1.16 |
| O25 | 2.54 | −0.82 1.65 1.75 | 0.33 |
| O31 | 2.66 | −0.69 −1.36 2.18 | 1.00 |
| O18 | 2.85 | 1.62 2.31 −0.42 | 0.19 |
| O39 | 3.03 | −2.89 −0.05 0.93 | 0.15 |
| O12 | 3.16 | 1.93 1.23 2.18 | 0.32 |
| Ta90 | 3.29 | −1.84 −0.06 2.73 | 0.21 |
| O72 | 3.53 | −2.83 −1.27 −1.69 | 0.09 |
| Ta108 | 3.54 | −1.74 0.56 −3.04 | 0.34 |
| Au115 | 3.55 | −1.54 3.14 0.64 | 0.30 |
| O22 | 3.58 | −0.61 −1.01 −3.38 | 0.05 |
| Au120 | 3.62 | −1.95 −2.91 −0.89 | 0.06 |
| K76 | 3.71 | 0.73 −3.34 1.45 | 0.39 |
| O26 | 4.78 | 2.52 −4.04 −0.39 | 0.49 |
| O38 | 4.95 | −2.87 −1.03 3.90 | 0.66 |
| O23 | 5.01 | −1.52 1.65 −4.48 | 0.76 |
| Rb82 | 7.55 | −4.10 −0.69 6.30 | 0.39 |

VASP's levels round the last filled one were these, in eV.

```
 k-point     1 :       0.2300    0.2700    0.2920
  band No.  band energies     occupation
    443       0.3318      2.00000
    444       0.3795      2.00000
    445       0.4211      2.00000
    446       0.6135      2.00000
    447       0.8320      2.00000
    448       1.1909      2.00000
    449       3.3171      0.00000
    450       3.4935      0.00000
    451       3.6006      0.00000
    452       3.6445      0.00000
    453       3.7029      0.00000
    454       3.7758      0.00000
```

The mean potential at the atoms differs from the perfect cell's so that −0.001 eV is added to each, and the perfect cell's highest filled level, 0.980 eV, is taken away. The shares are from VASP's projections on the atoms.

| Band | Level (eV) | Filling | Atoms spanned | Largest shares |
|---|---|---|---|---|
| 448 | 0.21 | 1.00 | 4 | Au114 44%, Au116 21%, Au115 7% |
| 449 | 2.34 | 0.00 | 8.1 | Ta109 25%, Ta107 18%, Ta96 11% |

VASP's potentials at the atoms were these, in eV.

```
       1 -76.9951       2 -77.0717       3 -77.7386       4 -77.4892       5 -77.4160
       6 -77.3593       7 -77.0405       8 -77.6717       9 -77.6372      10 -77.1006
      11 -76.7328      12 -76.8922      13 -77.5948      14 -76.8350      15 -77.1370
      16 -77.5692      17 -77.0505      18 -77.0345      19 -77.5359      20 -77.0288
      21 -76.0894      22 -77.3570      23 -76.4408      24 -76.8172      25 -77.2005
      26 -77.5460      27 -77.5502      28 -76.5138      29 -77.5014      30 -77.1273
      31 -76.0368      32 -77.2065      33 -77.1664      34 -77.7647      35 -77.0464
      36 -77.7728      37 -76.9843      38 -76.2545      39 -77.5598      40 -77.0317
      41 -77.8783      42 -77.0767      43 -77.1529      44 -77.7903      45 -77.4846
      46 -77.6632      47 -76.7902      48 -77.7925      49 -77.6572      50 -76.8005
      51 -77.7125      52 -77.3899      53 -77.0494      54 -77.9153      55 -77.7809
      56 -77.4824      57 -77.8061      58 -77.5632      59 -77.0597      60 -77.0941
      61 -78.0528      62 -78.0621      63 -77.7010      64 -78.0757      65 -77.3410
      66 -77.1672      67 -77.5815      68 -77.1001      69 -77.7327      70 -77.9750
      71 -78.1155      72 -77.8962      73 -14.6068      74 -14.8075      75 -14.9372
      76 -14.3283      77 -13.5665      78 -14.9990      79 -14.6198      80 -14.8141
      81 -14.6751      82 -15.4000      83 -15.1727      84 -15.0462      85 -15.4866
      86 -15.1481      87 -15.1168      88 -15.3628      89 -15.4254      90 -47.0261
      91 -47.7750      92 -48.0779      93 -47.4447      94 -47.5917      95 -47.9943
      96 -47.8498      97 -47.5578      98 -48.2842      99 -47.8790     100 -47.8204
     101 -47.8307     102 -48.2211     103 -47.8939     104 -47.5920     105 -47.4829
     106 -48.0819     107 -48.4301     108 -47.0069     109 -48.4544     110 -48.3449
     111 -47.7526     112 -48.4856     113 -76.3124     114 -76.0052     115 -76.1129
     116 -76.2182     117 -76.6069     118 -76.6268     119 -76.6519     120 -76.6312
```

The point-charge model gives +1.910 eV for the images. Beyond 4.97 Å the 87 far atoms' potentials differ from the model's by −0.029 V, with a scatter of 0.165 V. So E_corr = 1.910 − (−4)(−0.029) = +1.793 eV.

E_defect − E_perfect = −2393.1952 − (−2449.9307) = 56.735 eV.

With the second sampling of k the same atoms gave this.

```
   1 F= -.23931737E+04 E0= -.23931737E+04  d E =-.346359E-21
```

There the difference is −2393.1737 − (−2449.9197) = 56.746 eV. The error bar is √(0.010² + 0.660² + 0.009²), which is rounded to 0.66 eV.

Against the pure elements, with E_F = 0, E_f = 56.735 + (1.793) − (−5.710) + (−48.415) + (−4)(0.577) = 13.51 ± 0.66 eV. It becomes 13.51 − (−3.43) + (−10.39) = 6.55 eV when K-rich and 13.51 − (−3.60) + (−10.31) = 6.81 eV when K-poor.

##### Its transition levels

Its lowest states cross where E_F = (13.51 − (12.10))/1 = 1.41 eV, from −3 to −4.

#### The K-on-Au antisite, on site Au1

##### Charge 0

VASP printed this energy after each step of the relaxation, in eV, and then these last iterations.

```
   1 F= -.24083227E+04 E0= -.24083227E+04  d E =-.103712E-50
   1 F= -.24082642E+04 E0= -.24082642E+04  d E =-.240826E+04
   2 F= -.24084395E+04 E0= -.24084395E+04  d E =-.240844E+04
   3 F= -.24084480E+04 E0= -.24084480E+04  d E =-.240845E+04
   4 F= -.24084777E+04 E0= -.24084777E+04  d E =-.240848E+04
   5 F= -.24084783E+04 E0= -.24084783E+04  d E =-.240848E+04
   6 F= -.24084889E+04 E0= -.24084889E+04  d E =-.240849E+04
   7 F= -.24084891E+04 E0= -.24084891E+04  d E =-.240849E+04
   8 F= -.24084930E+04 E0= -.24084930E+04  d E =-.240849E+04
   9 F= -.24084929E+04 E0= -.24084929E+04  d E =-.240849E+04
  10 F= -.24084939E+04 E0= -.24084939E+04  d E =-.240849E+04
   1 F= -.24084932E+04 E0= -.24084932E+04  d E =-.132261E-31

       N       E                     dE             d eps       ncg     rms          rms(c)
...
DAV:   3    -0.240850248601E+04    0.38001E-01   -0.85695E-02  1216   0.829E-01    0.569E-01
DAV:   4    -0.240849596480E+04    0.65212E-02   -0.86046E-02  1168   0.677E-01    0.350E-01
DAV:   5    -0.240849444836E+04    0.15164E-02   -0.16655E-02  1152   0.247E-01    0.189E-01
DAV:   6    -0.240849373933E+04    0.70904E-03   -0.38762E-03   872   0.113E-01    0.101E-01
DAV:   7    -0.240849342160E+04    0.31773E-03   -0.44624E-04   544   0.699E-02    0.543E-02
DAV:   8    -0.240849324056E+04    0.18104E-03   -0.20943E-03   872   0.136E-01
   1 F= -.24084932E+04 E0= -.24084932E+04  d E =-.132261E-31

  free  energy   TOTEN  =     -2408.49324056 eV
  energy  without entropy=    -2408.49324056  energy(sigma->0) =    -2408.49324056
```

At this charge every ion could keep its nominal one. It started from PET-MAD's structure, slightly shaken. In 12 steps F fell by 0.17 eV, E0 ended at −2408.4932 eV, and the largest force ended at 0.041 eV/Å. Its electrons are even in number, and this run had no unpaired spins. The relaxation and the second sampling of k took 29 min of wall time on 16 CPU cores.

Its atoms are O 1 to 72, K 73 to 81, Rb 82 to 89, Ta 90 to 113 and Au 114 to 120. These are the relaxed atoms nearest to the defect, and any others that moved far.

| Atom | From the defect (Å) | Offset x, y, z (Å) | Moved (Å) |
|---|---|---|---|
| K77 (the defect's) | 0.00 | 0.00 0.00 0.00 | 0.90 |
| O5 | 2.46 | 1.01 −2.23 0.25 | 0.24 |
| O8 | 2.51 | −1.13 1.39 −1.76 | 0.31 |
| O2 | 2.76 | 1.76 1.46 1.55 | 0.17 |
| O11 | 3.07 | −1.54 0.39 2.63 | 0.24 |
| Rb83 | 3.10 | −1.72 2.44 0.85 | 0.23 |
| O3 | 3.14 | 1.05 2.80 −0.96 | 0.03 |
| O10 | 3.23 | −1.24 −2.29 1.90 | 0.07 |
| K73 | 3.24 | 1.27 −0.89 2.85 | 0.23 |
| Au116 | 3.43 | 2.07 0.00 −2.74 | 0.11 |
| Au115 | 3.44 | −2.21 −2.34 −1.22 | 0.07 |
| O26 | 3.67 | −2.98 −0.68 −2.03 | 0.10 |
| Au114 | 3.74 | −0.10 −1.93 −3.21 | 0.12 |
| Ta102 | 3.75 | 2.25 2.94 0.61 | 0.03 |

These pairs are much closer than any of their kind in the perfect crystal: K–K at 3.24 Å.

VASP's levels round the last filled one were these, in eV.

```
 k-point     1 :       0.2300    0.2700    0.2920
  band No.  band energies     occupation
    441      -0.0774      2.00000
    442      -0.0569      2.00000
    443       0.0577      2.00000
    444       0.5919      2.00000
    445       0.7901      2.00000
    446       0.8902      2.00000
    447       3.4115      0.00000
    448       3.5012      0.00000
    449       3.5677      0.00000
    450       3.6188      0.00000
    451       3.6953      0.00000
    452       3.7458      0.00000
```

The mean potential at the atoms differs from the perfect cell's so that +0.060 eV is added to each, and the perfect cell's highest filled level, 0.980 eV, is taken away. The shares are from VASP's projections on the atoms.

| Band | Level (eV) | Filling | Atoms spanned | Largest shares |
|---|---|---|---|---|
| 446 | −0.03 | 1.00 | 5.8 | Au120 24%, Au119 22%, Au118 19% |
| 447 | 2.49 | 0.00 | 13 | Ta110 15%, Ta113 13%, Ta108 12% |

E_defect − E_perfect = −2408.4932 − (−2449.9307) = 41.437 eV.

With the second sampling of k the same atoms gave this.

```
   1 F= -.24084828E+04 E0= -.24084828E+04  d E =-.233902E-41
```

There the difference is −2408.4828 − (−2449.9197) = 41.437 eV. The error bar is √(0.001² + 0.002²), which is rounded to 0.01 eV.

Against the pure elements, with E_F = 0, E_f = 41.437 − (−5.710) + (−50.383) = −3.24 ± 0.01 eV. It becomes −3.24 − (−3.43) + (0.06) = 0.25 eV when K-rich and −3.24 − (−3.60) + (0.06) = 0.42 eV when K-poor.

##### Its transition levels

Only charge 0 counts as a state of its own, so no level is found.

#### The Rb vacancy, on site Rb1

##### Charge 0

VASP printed this energy after each step of the relaxation, in eV, and then these last iterations.

```
   1 F= -.24320190E+04 E0= -.24320164E+04  d E =-.511118E-02  mag=     1.0000
   1 F= -.24318964E+04 E0= -.24318922E+04  d E =-.243190E+04  mag=     1.0000
   2 F= -.24323143E+04 E0= -.24323107E+04  d E =-.243231E+04  mag=     1.0000
   3 F= -.24321044E+04 E0= -.24321012E+04  d E =-.243210E+04  mag=     1.0000
   4 F= -.24324132E+04 E0= -.24324095E+04  d E =-.243241E+04  mag=     1.0000
   5 F= -.24323309E+04 E0= -.24323270E+04  d E =-.243233E+04  mag=     1.0000
   6 F= -.24324383E+04 E0= -.24324347E+04  d E =-.243244E+04  mag=     1.0000
   7 F= -.24324282E+04 E0= -.24324246E+04  d E =-.243243E+04  mag=     1.0000
   8 F= -.24323483E+04 E0= -.24323447E+04  d E =-.243235E+04  mag=     1.0000
   9 F= -.24324252E+04 E0= -.24324216E+04  d E =-.243243E+04  mag=     1.0000
  10 F= -.24324167E+04 E0= -.24324131E+04  d E =-.243242E+04  mag=     1.0000
  11 F= -.24324449E+04 E0= -.24324412E+04  d E =-.243244E+04  mag=     1.0000
  12 F= -.24323848E+04 E0= -.24323811E+04  d E =-.243238E+04  mag=     1.0000
  13 F= -.24324517E+04 E0= -.24324480E+04  d E =-.243245E+04  mag=     1.0000
  14 F= -.24324379E+04 E0= -.24324342E+04  d E =-.243244E+04  mag=     1.0000
  15 F= -.24324386E+04 E0= -.24324348E+04  d E =-.243244E+04  mag=     1.0000
  16 F= -.24322985E+04 E0= -.24322945E+04  d E =-.243230E+04  mag=     1.0000
  17 F= -.24324459E+04 E0= -.24324421E+04  d E =-.243245E+04  mag=     1.0000
  18 F= -.24323900E+04 E0= -.24323860E+04  d E =-.243239E+04  mag=     1.0000
  19 F= -.24324453E+04 E0= -.24324415E+04  d E =-.243245E+04  mag=     1.0000
  20 F= -.24324128E+04 E0= -.24324090E+04  d E =-.243241E+04  mag=     1.0000
   1 F= -.24324496E+04 E0= -.24324458E+04  d E =-.763219E-02  mag=     1.0000

       N       E                     dE             d eps       ncg     rms          rms(c)
DAV:   1    -0.243244954690E+04   -0.24324E+04   -0.38236E-03  1112   0.114E-01    0.118E-01
DAV:   2    -0.243244959689E+04   -0.49988E-04   -0.71818E-04  1040   0.418E-02    0.109E-01
DAV:   3    -0.243244961213E+04   -0.15234E-04   -0.18789E-04   992   0.180E-02
   1 F= -.24324496E+04 E0= -.24324458E+04  d E =-.763219E-02  mag=     1.0000

  free  energy   TOTEN  =     -2432.44961213 eV
  energy  without entropy=    -2432.44197994  energy(sigma->0) =    -2432.44579603
```

It started from PET-MAD's structure, with the bonds round one or two ions bent to hold the extra charge, slightly shaken. In 22 steps F fell by 0.43 eV, E0 ended at −2432.4458 eV, and the largest force ended at 0.137 eV/Å. The cell's moment is 1.00 μB. The relaxation and the second sampling of k took 145 min of wall time on 16 CPU cores.

Its atoms are O 1 to 72, K 73 to 80, Rb 81 to 87, Ta 88 to 111 and Au 112 to 119. These are the relaxed atoms nearest to the defect, and any others that moved far or hold much spin, with the moments that VASP found in their spheres.

| Atom | From the defect (Å) | Offset x, y, z (Å) | Moved (Å) | Moment (μB) |
|---|---|---|---|---|
| O43 | 2.68 | −1.40 1.89 −1.29 | 0.10 | 0.00 |
| O6 | 2.72 | 0.62 −2.26 1.38 | 0.18 | 0.00 |
| O47 | 3.10 | −2.21 −1.76 −1.28 | 0.28 | 0.00 |
| O59 | 3.19 | 2.66 −0.22 1.74 | 0.32 | 0.00 |
| K77 | 3.21 | 0.73 −2.85 −1.30 | 0.31 | 0.00 |
| O38 | 3.23 | 1.58 −0.82 −2.69 | 0.29 | 0.00 |
| O32 | 3.32 | −1.31 2.71 1.38 | 0.20 | 0.00 |
| O60 | 3.51 | 0.86 3.39 −0.36 | 0.07 | 0.00 |
| K75 | 3.60 | −0.07 1.49 3.28 | 0.23 | 0.00 |
| K78 | 3.61 | 3.01 1.96 0.37 | 0.19 | 0.00 |
| Rb85 | 3.63 | −1.68 0.01 −3.22 | 0.23 | 0.00 |
| O40 | 3.64 | 0.86 2.08 −2.87 | 0.05 | 0.00 |
| Ta92 | 3.66 | −2.72 2.45 0.03 | 0.09 | 0.00 |
| Ta95 | 3.72 | 2.08 −1.67 2.60 | 0.12 | 0.00 |
| Au118 | 6.45 | 2.25 1.25 5.91 | 0.06 | 0.11 |
| Au119 | 7.53 | 1.75 −2.40 −6.92 | 0.09 | 0.12 |

VASP's levels round the last filled one were these, in eV.

```
 spin component 1
 k-point     1 :       0.2300    0.2700    0.2920
  band No.  band energies     occupation
    440      -0.1852      1.00000
    441      -0.1662      1.00000
    442       0.3509      1.00000
    443       0.3824      1.00000
    444       0.5842      1.00000
    445       0.6298      1.00000
    446       3.3949      0.00000
    447       3.4556      0.00000
    448       3.5645      0.00000
    449       3.6019      0.00000
    450       3.6411      0.00000
    451       3.6877      0.00000
 spin component 2
 k-point     1 :       0.2300    0.2700    0.2920
  band No.  band energies     occupation
    439      -0.1551      1.00000
    440      -0.0835      1.00000
    441      -0.0777      1.00000
    442       0.4410      1.00000
    443       0.4881      1.00000
    444       0.7974      0.81173
    445       0.8224      0.18827
    446       3.4032      0.00000
    447       3.4629      0.00000
    448       3.5683      0.00000
    449       3.6061      0.00000
    450       3.6537      0.00000
```

The mean potential at the atoms differs from the perfect cell's so that +0.065 eV is added to each, and the perfect cell's highest filled level, 0.980 eV, is taken away. The shares are from VASP's projections on the atoms.

| Spin | Band | Level (eV) | Filling | Atoms spanned | Largest shares |
|---|---|---|---|---|---|
| up | 445 | −0.29 | 1.00 | 6.8 | Au115 22%, Au114 21%, Au112 16% |
| up | 446 | 2.48 | 0.00 | 21.7 | Ta96 9%, Ta99 9%, Ta94 8% |
| down | 444 | −0.12 | 0.81 | 11.2 | Au115 14%, Au114 14%, Au112 11% |
| down | 445 | −0.09 | 0.19 | 11.2 | Au119 14%, Au118 13%, Au117 12% |

The orbital that holds the hole, or part of it, spans 11.2 atoms and lies near the valence band's edge, so the hole has gone to the band. From this start the defect doesn't localise that carrier, so this isn't counted as a charge state of its own. The carrier is taken as free, which leaves out any weaker binding.

##### Charge −1

VASP printed this energy after each step of the relaxation, in eV, and then these last iterations.

```
   1 F= -.24310963E+04 E0= -.24310963E+04  d E =-.163704E-12
   1 F= -.24307535E+04 E0= -.24307535E+04  d E =-.243075E+04
   2 F= -.24314232E+04 E0= -.24314232E+04  d E =-.243142E+04
   3 F= -.24315007E+04 E0= -.24315007E+04  d E =-.243150E+04
   4 F= -.24315493E+04 E0= -.24315493E+04  d E =-.243155E+04
   5 F= -.24315630E+04 E0= -.24315630E+04  d E =-.243156E+04
   6 F= -.24315835E+04 E0= -.24315835E+04  d E =-.243158E+04
   7 F= -.24315913E+04 E0= -.24315913E+04  d E =-.243159E+04
   8 F= -.24316013E+04 E0= -.24316013E+04  d E =-.243160E+04
   9 F= -.24316043E+04 E0= -.24316043E+04  d E =-.243160E+04
  10 F= -.24316068E+04 E0= -.24316068E+04  d E =-.243161E+04
  11 F= -.24316071E+04 E0= -.24316071E+04  d E =-.243161E+04
  12 F= -.24316083E+04 E0= -.24316083E+04  d E =-.243161E+04
  13 F= -.24316082E+04 E0= -.24316082E+04  d E =-.243161E+04
  14 F= -.24316084E+04 E0= -.24316084E+04  d E =-.243161E+04
   1 F= -.24316086E+04 E0= -.24316086E+04  d E =-.896371E-23

       N       E                     dE             d eps       ncg     rms          rms(c)
...
DAV:   4    -0.243161120322E+04    0.61870E-02   -0.11117E-01  1168   0.757E-01    0.397E-01
DAV:   5    -0.243160965489E+04    0.15483E-02   -0.19992E-02  1160   0.265E-01    0.233E-01
DAV:   6    -0.243160902216E+04    0.63273E-03   -0.59710E-03   896   0.131E-01    0.123E-01
DAV:   7    -0.243160875847E+04    0.26369E-03   -0.67355E-04   608   0.724E-02    0.649E-02
DAV:   8    -0.243160851733E+04    0.24114E-03   -0.16188E-03   880   0.130E-01    0.406E-02
DAV:   9    -0.243160855531E+04   -0.37977E-04   -0.10124E-03   768   0.542E-02
   1 F= -.24316086E+04 E0= -.24316086E+04  d E =-.896371E-23

  free  energy   TOTEN  =     -2431.60855531 eV
  energy  without entropy=    -2431.60855531  energy(sigma->0) =    -2431.60855531
```

At this charge every ion could keep its nominal one. It started from the perfect crystal's positions, slightly shaken. In 16 steps F fell by 0.51 eV, E0 ended at −2431.6086 eV, and the largest force ended at 0.030 eV/Å. Its electrons are even in number, and this run had no unpaired spins. The relaxation and the second sampling of k took 23 min of wall time on 16 CPU cores.

Its atoms are O 1 to 72, K 73 to 80, Rb 81 to 87, Ta 88 to 111 and Au 112 to 119. These are the relaxed atoms nearest to the defect, and any others that moved far.

| Atom | From the defect (Å) | Offset x, y, z (Å) | Moved (Å) |
|---|---|---|---|
| O43 | 2.66 | −1.39 1.87 −1.28 | 0.10 |
| O6 | 2.73 | 0.63 −2.29 1.34 | 0.14 |
| O47 | 3.12 | −2.19 −1.78 −1.33 | 0.26 |
| O59 | 3.16 | 2.67 −0.26 1.67 | 0.25 |
| O38 | 3.16 | 1.56 −0.80 −2.63 | 0.23 |
| K77 | 3.25 | 0.73 −2.88 −1.32 | 0.28 |
| O32 | 3.29 | −1.31 2.68 1.38 | 0.17 |
| O60 | 3.50 | 0.86 3.38 −0.34 | 0.07 |
| K78 | 3.63 | 3.02 1.97 0.40 | 0.16 |
| O40 | 3.63 | 0.85 2.08 −2.86 | 0.04 |
| Ta92 | 3.64 | −2.72 2.42 0.03 | 0.06 |
| Rb85 | 3.65 | −1.68 0.02 −3.24 | 0.22 |
| K75 | 3.65 | −0.08 1.50 3.33 | 0.18 |
| Ta95 | 3.71 | 2.07 −1.68 2.58 | 0.10 |

VASP's levels round the last filled one were these, in eV.

```
 k-point     1 :       0.2300    0.2700    0.2920
  band No.  band energies     occupation
    440       0.0184      2.00000
    441       0.0700      2.00000
    442       0.5314      2.00000
    443       0.6196      2.00000
    444       0.8520      2.00000
    445       0.9068      2.00000
    446       3.3862      0.00000
    447       3.4453      0.00000
    448       3.5465      0.00000
    449       3.5845      0.00000
    450       3.6746      0.00000
    451       3.7070      0.00000
```

The mean potential at the atoms differs from the perfect cell's so that +0.054 eV is added to each, and the perfect cell's highest filled level, 0.980 eV, is taken away. The shares are from VASP's projections on the atoms.

| Band | Level (eV) | Filling | Atoms spanned | Largest shares |
|---|---|---|---|---|
| 445 | −0.02 | 1.00 | 6.5 | Au119 22%, Au118 21%, Au117 18% |
| 446 | 2.46 | 0.00 | 17.6 | Ta99 11%, Ta96 11%, Ta97 10% |

VASP's potentials at the atoms were these, in eV.

```
       1 -76.9847       2 -76.9403       3 -77.6570       4 -77.4488       5 -77.7871
       6 -77.2983       7 -77.0537       8 -77.6983       9 -77.4922      10 -77.4855
      11 -76.6814      12 -77.5513      13 -77.5555      14 -76.5980      15 -77.5511
      16 -77.4002      17 -77.0220      18 -77.7307      19 -77.7514      20 -77.3540
      21 -77.6546      22 -77.4365      23 -76.9240      24 -76.9612      25 -77.8370
      26 -77.9172      27 -77.6192      28 -77.9099      29 -77.4237      30 -77.0521
      31 -77.4321      32 -77.0647      33 -77.6352      34 -77.8888      35 -77.8963
      36 -77.7986      37 -76.8954      38 -76.8650      39 -77.6439      40 -77.3981
      41 -77.7294      42 -77.2995      43 -77.0329      44 -77.6767      45 -77.5457
      46 -77.4872      47 -76.6214      48 -77.5248      49 -77.5629      50 -76.7021
      51 -77.5086      52 -77.5116      53 -76.9972      54 -77.6657      55 -77.7307
      56 -77.2930      57 -77.6012      58 -77.4195      59 -76.8643      60 -77.0172
      61 -77.8220      62 -77.9054      63 -77.5847      64 -77.8531      65 -77.4427
      66 -77.1117      67 -77.4290      68 -77.0970      69 -77.5821      70 -77.8707
      71 -77.8915      72 -77.8333      73 -14.6331      74 -14.6329      75 -14.6004
      76 -14.6842      77 -14.5928      78 -14.5750      79 -14.7010      80 -14.6745
      81 -15.0533      82 -15.0471      83 -15.3783      84 -15.2945      85 -14.8712
      86 -15.0187      87 -15.2142      88 -47.6564      89 -48.0541      90 -47.9874
      91 -47.4422      92 -47.4001      93 -48.0010      94 -48.2593      95 -47.6185
      96 -48.3621      97 -48.2625      98 -47.9832      99 -48.3325     100 -47.7251
     101 -48.0452     102 -48.0501     103 -47.3987     104 -47.4844     105 -47.9650
     106 -48.2274     107 -47.7157     108 -48.2894     109 -48.2642     110 -47.9951
     111 -48.2927     112 -76.3807     113 -76.3735     114 -76.3959     115 -76.3551
     116 -76.3093     117 -76.2841     118 -76.3684     119 -76.3829
```

The point-charge model gives +0.119 eV for the images. Beyond 4.97 Å the 90 far atoms' potentials differ from the model's by +0.028 V, with a scatter of 0.026 V. So E_corr = 0.119 − (−1)(0.028) = +0.148 eV.

E_defect − E_perfect = −2431.6086 − (−2449.9307) = 18.322 eV.

With the second sampling of k the same atoms gave this.

```
   1 F= -.24315985E+04 E0= -.24315985E+04  d E =-.264378E-33
```

There the difference is −2431.5985 − (−2449.9197) = 18.321 eV. The error bar is √(0.001² + 0.026² + 0.001²), which is rounded to 0.03 eV.

Against the pure elements, with E_F = 0, E_f = 18.322 + (0.148) + (−13.638) + (−1)(0.577) = 4.25 ± 0.03 eV. It becomes 4.25 + (−2.97) = 1.28 eV when K-rich and 4.25 + (−3.06) = 1.20 eV when K-poor.

##### Its transition levels

Only charge −1 counts as a state of its own, so no level is found.

#### The Rb interstitial, from void 8

##### Charge +1

VASP printed this energy after each step of the relaxation, in eV, and then these last iterations.

```
   1 F= -.24664216E+04 E0= -.24664216E+04  d E =-.499345E-19
   1 F= -.24663700E+04 E0= -.24663700E+04  d E =-.246637E+04
   2 F= -.24665483E+04 E0= -.24665483E+04  d E =-.246655E+04
   3 F= -.24665669E+04 E0= -.24665669E+04  d E =-.246657E+04
   4 F= -.24666121E+04 E0= -.24666121E+04  d E =-.246661E+04
   5 F= -.24666177E+04 E0= -.24666177E+04  d E =-.246662E+04
   6 F= -.24666317E+04 E0= -.24666317E+04  d E =-.246663E+04
   7 F= -.24666336E+04 E0= -.24666336E+04  d E =-.246663E+04
   8 F= -.24666374E+04 E0= -.24666374E+04  d E =-.246664E+04
   9 F= -.24666389E+04 E0= -.24666389E+04  d E =-.246664E+04
  10 F= -.24666414E+04 E0= -.24666414E+04  d E =-.246664E+04
  11 F= -.24666422E+04 E0= -.24666422E+04  d E =-.246664E+04
  12 F= -.24666433E+04 E0= -.24666433E+04  d E =-.246664E+04
  13 F= -.24666437E+04 E0= -.24666437E+04  d E =-.246664E+04
  14 F= -.24666440E+04 E0= -.24666440E+04  d E =-.246664E+04
   1 F= -.24666440E+04 E0= -.24666440E+04  d E =-.929718E-32

       N       E                     dE             d eps       ncg     rms          rms(c)
DAV:   1    -0.246669247390E+04   -0.24667E+04   -0.23382E+00   968   0.296E+00    0.110E+00
DAV:   2    -0.246666358653E+04    0.28887E-01   -0.18873E-01   960   0.874E-01    0.723E-01
DAV:   3    -0.246664678402E+04    0.16803E-01   -0.37552E-02  1216   0.533E-01    0.385E-01
DAV:   4    -0.246664470316E+04    0.20809E-02   -0.36753E-02  1136   0.413E-01    0.234E-01
DAV:   5    -0.246664414706E+04    0.55610E-03   -0.61813E-03  1072   0.147E-01    0.135E-01
DAV:   6    -0.246664398090E+04    0.16615E-03   -0.16789E-03   840   0.700E-02
   1 F= -.24666440E+04 E0= -.24666440E+04  d E =-.929718E-32

  free  energy   TOTEN  =     -2466.64398090 eV
  energy  without entropy=    -2466.64398090  energy(sigma->0) =    -2466.64398090
```

At this charge every ion could keep its nominal one. It started from PET-MAD's structure, slightly shaken. In 16 steps F fell by 0.22 eV, E0 ended at −2466.6440 eV, and the largest force ended at 0.031 eV/Å. Its electrons are even in number, and this run had no unpaired spins. The relaxation and the second sampling of k took 20 min of wall time on 16 CPU cores.

Its atoms are O 1 to 72, K 73 to 80, Rb 81 to 89, Ta 90 to 113 and Au 114 to 121. These are the relaxed atoms nearest to the defect, and any others that moved far.

| Atom | From the defect (Å) | Offset x, y, z (Å) | Moved (Å) |
|---|---|---|---|
| Rb89 (the defect's) | 0.00 | 0.00 0.00 0.00 |  |
| O30 | 2.66 | −0.60 −1.99 1.65 | 0.13 |
| O26 | 2.71 | 0.38 −1.40 −2.29 | 0.10 |
| O31 | 2.86 | −2.33 1.53 −0.63 | 0.06 |
| O11 | 2.90 | 1.51 −0.17 2.47 | 0.31 |
| O28 | 2.90 | −0.19 1.50 −2.48 | 0.05 |
| O8 | 3.04 | 2.39 0.54 −1.81 | 0.06 |
| Rb82 | 3.06 | 2.28 1.91 0.75 | 0.58 |
| K76 | 3.14 | −2.99 −0.95 0.13 | 1.51 |
| O12 | 3.43 | −0.18 3.42 −0.19 | 0.05 |
| Ta98 | 3.43 | 0.93 0.07 −3.31 | 0.07 |
| Au116 | 3.55 | 1.15 −3.04 −1.42 | 0.06 |
| Ta93 | 3.58 | 0.91 −1.80 2.95 | 0.10 |
| Ta96 | 3.62 | −1.44 2.80 −1.80 | 0.03 |

These pairs are much closer than any of their kind in the perfect crystal: Rb–Rb at 3.06 Å.

VASP's levels round the last filled one were these, in eV.

```
 k-point     1 :       0.2300    0.2700    0.2920
  band No.  band energies     occupation
    446       0.1629      2.00000
    447       0.1809      2.00000
    448       0.6593      2.00000
    449       0.6873      2.00000
    450       0.9915      2.00000
    451       1.0227      2.00000
    452       3.4919      0.00000
    453       3.5407      0.00000
    454       3.6521      0.00000
    455       3.6911      0.00000
    456       3.7649      0.00000
    457       3.7955      0.00000
```

The mean potential at the atoms differs from the perfect cell's so that −0.035 eV is added to each, and the perfect cell's highest filled level, 0.980 eV, is taken away. The shares are from VASP's projections on the atoms.

| Band | Level (eV) | Filling | Atoms spanned | Largest shares |
|---|---|---|---|---|
| 451 | 0.01 | 1.00 | 10.1 | Au120 16%, Au121 15%, Au119 15% |
| 452 | 2.48 | 0.00 | 23.2 | Ta113 8%, Ta111 8%, Ta101 6% |

VASP's potentials at the atoms were these, in eV.

```
       1 -76.8605       2 -76.8115       3 -77.4797       4 -77.3019       5 -77.6597
       6 -77.2152       7 -76.9260       8 -77.5184       9 -77.4164      10 -77.4000
      11 -76.7267      12 -77.4194      13 -77.4863      14 -76.5549      15 -77.4713
      16 -77.3826      17 -76.9039      18 -77.5993      19 -77.6799      20 -77.2804
      21 -77.5486      22 -77.3182      23 -76.8110      24 -76.8843      25 -77.7747
      26 -77.7243      27 -77.5292      28 -77.6951      29 -77.2831      30 -77.1001
      31 -77.3048      32 -76.9975      33 -77.4752      34 -77.7406      35 -77.7797
      36 -77.7451      37 -76.8872      38 -76.9456      39 -77.5914      40 -77.4168
      41 -77.6300      42 -77.2605      43 -76.9933      44 -77.6078      45 -77.4932
      46 -77.3688      47 -76.5545      48 -77.4656      49 -77.4701      50 -76.6547
      51 -77.4249      52 -77.3916      53 -76.9621      54 -77.6088      55 -77.5930
      56 -77.2137      57 -77.5173      58 -77.3068      59 -76.8351      60 -76.8475
      61 -77.7420      62 -77.7965      63 -77.5100      64 -77.7481      65 -77.3051
      66 -77.0236      67 -77.3598      68 -76.9926      69 -77.4714      70 -77.8423
      71 -77.7347      72 -77.7804      73 -14.6196      74 -14.3630      75 -14.4488
      76 -15.0497      77 -14.6563      78 -14.6186      79 -14.3984      80 -14.4394
      81 -15.2182      82 -15.0158      83 -14.8116      84 -15.3374      85 -15.3590
      86 -14.8540      87 -14.9172      88 -15.0963      89 -15.5704      90 -47.7212
      91 -47.9745      92 -47.9020      93 -47.4764      94 -47.3150      95 -47.8305
      96 -48.1530      97 -47.5840      98 -48.1497      99 -48.1475     100 -47.8795
     101 -48.1860     102 -47.6135     103 -47.9400     104 -47.9563     105 -47.3439
     106 -47.3485     107 -47.9014     108 -48.1257     109 -47.5530     110 -48.1861
     111 -48.1735     112 -47.9011     113 -48.1469     114 -76.2607     115 -76.1684
     116 -76.2442     117 -76.2387     118 -76.2984     119 -76.1446     120 -76.2310
     121 -76.2494
```

The point-charge model gives +0.119 eV for the images. Beyond 4.97 Å the 90 far atoms' potentials differ from the model's by −0.011 V, with a scatter of 0.045 V. So E_corr = 0.119 − (+1)(−0.011) = +0.130 eV.

E_defect − E_perfect = −2466.6440 − (−2449.9307) = −16.713 eV.

With the second sampling of k the same atoms gave this.

```
   1 F= -.24666302E+04 E0= -.24666302E+04  d E =-.156574E-51
```

There the difference is −2466.6302 − (−2449.9197) = −16.710 eV. The error bar is √(0.003² + 0.045² + 0.000²), which is rounded to 0.05 eV.

Against the pure elements, with E_F = 0, E_f = −16.713 + (0.130) − (−13.638) + (+1)(0.577) = −2.37 ± 0.05 eV. It becomes −2.37 − (−2.97) = 0.61 eV when K-rich and −2.37 − (−3.06) = 0.69 eV when K-poor.

##### Charge 0

VASP printed this energy after each step of the relaxation, in eV, and then these last iterations.

```
   1 F= -.24624024E+04 E0= -.24624017E+04  d E =-.144896E-02  mag=     1.0013
   1 F= -.24625826E+04 E0= -.24625816E+04  d E =-.246258E+04  mag=     1.0000
   2 F= -.24630029E+04 E0= -.24630018E+04  d E =-.246300E+04  mag=     1.0000
   3 F= -.24629734E+04 E0= -.24629724E+04  d E =-.246297E+04  mag=     1.0000
   4 F= -.24631387E+04 E0= -.24631377E+04  d E =-.246314E+04  mag=     0.9999
   5 F= -.24631207E+04 E0= -.24631196E+04  d E =-.246312E+04  mag=     1.0000
   6 F= -.24631645E+04 E0= -.24631634E+04  d E =-.246316E+04  mag=     1.0000
   7 F= -.24631598E+04 E0= -.24631587E+04  d E =-.246316E+04  mag=     1.0000
   8 F= -.24631707E+04 E0= -.24631695E+04  d E =-.246317E+04  mag=     1.0000
   9 F= -.24631703E+04 E0= -.24631692E+04  d E =-.246317E+04  mag=     1.0000
  10 F= -.24631734E+04 E0= -.24631722E+04  d E =-.246317E+04  mag=     1.0000
  11 F= -.24631715E+04 E0= -.24631703E+04  d E =-.246317E+04  mag=     1.0000
  12 F= -.24631757E+04 E0= -.24631745E+04  d E =-.246318E+04  mag=     1.0000
  13 F= -.24631742E+04 E0= -.24631730E+04  d E =-.246317E+04  mag=     1.0000
  14 F= -.24631768E+04 E0= -.24631756E+04  d E =-.246318E+04  mag=     1.0000
  15 F= -.24631757E+04 E0= -.24631745E+04  d E =-.246318E+04  mag=     1.0000
  16 F= -.24631776E+04 E0= -.24631764E+04  d E =-.246318E+04  mag=     1.0000
   1 F= -.24631770E+04 E0= -.24631758E+04  d E =-.236106E-02  mag=     1.0000

       N       E                     dE             d eps       ncg     rms          rms(c)
...
DAV:   3    -0.246321353886E+04    0.61284E-01   -0.30881E-01  1960   0.108E+00    0.110E+00
DAV:   4    -0.246318010023E+04    0.33439E-01   -0.26109E-01  2344   0.112E+00    0.741E-01
DAV:   5    -0.246317901004E+04    0.10902E-02   -0.73156E-02  1968   0.503E-01    0.455E-01
DAV:   6    -0.246317762340E+04    0.13866E-02   -0.29603E-02  1920   0.281E-01    0.308E-01
DAV:   7    -0.246317708936E+04    0.53405E-03   -0.50861E-03  2008   0.146E-01    0.127E-01
DAV:   8    -0.246317699313E+04    0.96230E-04   -0.11252E-03  1216   0.886E-02
   1 F= -.24631770E+04 E0= -.24631758E+04  d E =-.236106E-02  mag=     1.0000

  free  energy   TOTEN  =     -2463.17699313 eV
  energy  without entropy=    -2463.17463207  energy(sigma->0) =    -2463.17581260
```

It started from PET-MAD's structure, with the bonds round one or two ions bent to hold the extra charge, slightly shaken. In 18 steps F fell by 0.77 eV, E0 ended at −2463.1758 eV, and the largest force ended at 0.049 eV/Å. The cell's moment is 1.00 μB. The relaxation and the second sampling of k took 54 min of wall time on 16 CPU cores.

Its atoms are O 1 to 72, K 73 to 80, Rb 81 to 89, Ta 90 to 113 and Au 114 to 121. These are the relaxed atoms nearest to the defect, and any others that moved far or hold much spin, with the moments that VASP found in their spheres.

| Atom | From the defect (Å) | Offset x, y, z (Å) | Moved (Å) | Moment (μB) |
|---|---|---|---|---|
| Rb89 (the defect's) | 0.00 | 0.00 0.00 0.00 |  | 0.00 |
| O30 | 2.66 | −0.60 −1.99 1.66 | 0.13 | 0.00 |
| O26 | 2.70 | 0.37 −1.40 −2.28 | 0.10 | 0.00 |
| O31 | 2.85 | −2.33 1.53 −0.61 | 0.06 | 0.00 |
| O11 | 2.90 | 1.50 −0.16 2.47 | 0.31 | 0.00 |
| O28 | 2.91 | −0.20 1.50 −2.48 | 0.06 | −0.01 |
| O8 | 3.04 | 2.38 0.54 −1.81 | 0.05 | 0.00 |
| Rb82 | 3.06 | 2.27 1.92 0.74 | 0.57 | 0.00 |
| K76 | 3.14 | −2.99 −0.95 0.14 | 1.51 | 0.00 |
| Ta98 | 3.43 | 0.93 0.07 −3.30 | 0.07 | 0.07 |
| O12 | 3.43 | −0.18 3.42 −0.18 | 0.06 | 0.00 |
| Au116 | 3.54 | 1.14 −3.04 −1.42 | 0.07 | 0.00 |
| Ta93 | 3.58 | 0.90 −1.80 2.95 | 0.10 | 0.00 |
| Ta96 | 3.61 | −1.43 2.80 −1.78 | 0.03 | 0.06 |

These pairs are much closer than any of their kind in the perfect crystal: Rb–Rb at 3.06 Å.

VASP's levels round the last filled one were these, in eV.

```
 spin component 1
 k-point     1 :       0.2300    0.2700    0.2920
  band No.  band energies     occupation
    447       0.1741      1.00000
    448       0.6498      1.00000
    449       0.6835      1.00000
    450       0.9773      1.00000
    451       1.0127      1.00000
    452       3.4430      0.96153
    453       3.4930      0.03847
    454       3.6402      0.00000
    455       3.6724      0.00000
    456       3.7715      0.00000
    457       3.8027      0.00000
    458       3.8415      0.00000
 spin component 2
 k-point     1 :       0.2300    0.2700    0.2920
  band No.  band energies     occupation
    446       0.1556      1.00000
    447       0.1789      1.00000
    448       0.6582      1.00000
    449       0.6898      1.00000
    450       0.9866      1.00000
    451       1.0210      1.00000
    452       3.5667      0.00000
    453       3.6173      0.00000
    454       3.7425      0.00000
    455       3.7804      0.00000
    456       3.8092      0.00000
    457       3.8502      0.00000
```

The mean potential at the atoms differs from the perfect cell's so that −0.060 eV is added to each, and the perfect cell's highest filled level, 0.980 eV, is taken away. The shares are from VASP's projections on the atoms.

| Spin | Band | Level (eV) | Filling | Atoms spanned | Largest shares |
|---|---|---|---|---|---|
| up | 452 | 2.40 | 0.96 | 22.4 | Ta101 8%, Ta113 8%, Ta98 7% |
| up | 453 | 2.45 | 0.04 | 20.4 | Ta113 11%, Ta101 8%, Ta111 8% |
| down | 451 | −0.02 | 1.00 | 9.1 | Au120 18%, Au121 17%, Au119 16% |
| down | 452 | 2.53 | 0.00 | 25.4 | Ta110 7%, Ta101 6%, Ta98 6% |

The orbital that holds the electron, or part of it, spans 22.4 atoms and lies near the conduction band's edge, so the electron has gone to the band. From this start the defect doesn't localise that carrier, so this isn't counted as a charge state of its own. The carrier is taken as free, which leaves out any weaker binding.

##### Its transition levels

Only charge +1 counts as a state of its own, so no level is found.

#### The Rb-on-K antisite, on site K1

##### Charge 0

VASP printed this energy after each step of the relaxation, in eV, and then these last iterations.

```
   1 F= -.24576380E+04 E0= -.24576380E+04  d E =-.372285E-32
   1 F= -.24575808E+04 E0= -.24575808E+04  d E =-.245758E+04
   2 F= -.24576897E+04 E0= -.24576897E+04  d E =-.245769E+04
   3 F= -.24576845E+04 E0= -.24576845E+04  d E =-.245768E+04
   4 F= -.24577006E+04 E0= -.24577006E+04  d E =-.245770E+04
   5 F= -.24576987E+04 E0= -.24576987E+04  d E =-.245770E+04
   6 F= -.24577030E+04 E0= -.24577030E+04  d E =-.245770E+04
   7 F= -.24577027E+04 E0= -.24577027E+04  d E =-.245770E+04
   8 F= -.24577037E+04 E0= -.24577037E+04  d E =-.245770E+04
   1 F= -.24577031E+04 E0= -.24577031E+04  d E =-.110257E-27

       N       E                     dE             d eps       ncg     rms          rms(c)
...
DAV:   4    -0.245770585194E+04    0.98493E-02   -0.96353E-02  1200   0.760E-01    0.347E-01
DAV:   5    -0.245770467880E+04    0.11731E-02   -0.19936E-02  1072   0.265E-01    0.233E-01
DAV:   6    -0.245770364390E+04    0.10349E-02   -0.67443E-03   888   0.149E-01    0.116E-01
DAV:   7    -0.245770334503E+04    0.29888E-03   -0.72977E-04   576   0.718E-02    0.670E-02
DAV:   8    -0.245770306312E+04    0.28191E-03   -0.19153E-03   880   0.148E-01    0.443E-02
DAV:   9    -0.245770312848E+04   -0.65356E-04   -0.10800E-03   760   0.571E-02
   1 F= -.24577031E+04 E0= -.24577031E+04  d E =-.110257E-27

  free  energy   TOTEN  =     -2457.70312848 eV
  energy  without entropy=    -2457.70312848  energy(sigma->0) =    -2457.70312848
```

At this charge every ion could keep its nominal one. It started from PET-MAD's structure, slightly shaken. In 10 steps F fell by 0.07 eV, E0 ended at −2457.7031 eV, and the largest force ended at 0.047 eV/Å. Its electrons are even in number, and this run had no unpaired spins. The relaxation and the second sampling of k took 28 min of wall time on 16 CPU cores.

Its atoms are O 1 to 72, K 73 to 79, Rb 80 to 88, Ta 89 to 112 and Au 113 to 120. These are the relaxed atoms nearest to the defect, and any others that moved far.

| Atom | From the defect (Å) | Offset x, y, z (Å) | Moved (Å) |
|---|---|---|---|
| Rb80 (the defect's) | 0.00 | 0.00 0.00 0.00 | 0.06 |
| O2 | 2.67 | 0.51 2.44 −0.96 | 0.13 |
| O15 | 2.81 | −0.10 −2.81 −0.02 | 0.06 |
| O1 | 2.81 | 2.28 −1.39 0.87 | 0.01 |
| O42 | 2.85 | −0.30 0.62 2.76 | 0.04 |
| O5 | 2.95 | −0.36 −1.38 −2.58 | 0.04 |
| O10 | 3.00 | −2.48 −1.53 −0.71 | 0.04 |
| O11 | 3.13 | −2.89 1.19 0.17 | 0.03 |
| O45 | 3.28 | −2.42 −0.99 1.98 | 0.02 |
| Ta90 | 3.43 | −1.33 −2.82 −1.43 | 0.03 |
| O52 | 3.48 | −0.05 −2.24 2.67 | 0.02 |
| Rb85 | 3.50 | −0.96 3.01 1.50 | 0.06 |
| Au113 | 3.66 | −1.24 0.28 −3.43 | 0.02 |
| Ta92 | 3.68 | −3.62 −0.42 0.48 | 0.02 |

VASP's levels round the last filled one were these, in eV.

```
 k-point     1 :       0.2300    0.2700    0.2920
  band No.  band energies     occupation
    443       0.1189      2.00000
    444       0.1491      2.00000
    445       0.6350      2.00000
    446       0.6727      2.00000
    447       0.9501      2.00000
    448       0.9927      2.00000
    449       3.4620      0.00000
    450       3.5060      0.00000
    451       3.6211      0.00000
    452       3.6472      0.00000
    453       3.7458      0.00000
    454       3.7825      0.00000
```

The mean potential at the atoms differs from the perfect cell's so that −0.007 eV is added to each, and the perfect cell's highest filled level, 0.980 eV, is taken away. The shares are from VASP's projections on the atoms.

| Band | Level (eV) | Filling | Atoms spanned | Largest shares |
|---|---|---|---|---|
| 448 | 0.01 | 1.00 | 7.7 | Au119 20%, Au120 20%, Au117 16% |
| 449 | 2.47 | 0.00 | 22.6 | Ta109 8%, Ta112 7%, Ta107 7% |

E_defect − E_perfect = −2457.7031 − (−2449.9307) = −7.772 eV.

With the second sampling of k the same atoms gave this.

```
   1 F= -.24576922E+04 E0= -.24576922E+04  d E =-.147297E-13
```

There the difference is −2457.6922 − (−2449.9197) = −7.773 eV. The error bar is √(0.000² + 0.001²), which is rounded to 0.01 eV.

Against the pure elements, with E_F = 0, E_f = −7.772 + (−5.710) − (−13.638) = 0.16 ± 0.01 eV. It becomes 0.16 + (−3.43) − (−2.97) = −0.30 eV when K-rich and 0.16 + (−3.60) − (−3.06) = −0.39 eV when K-poor.

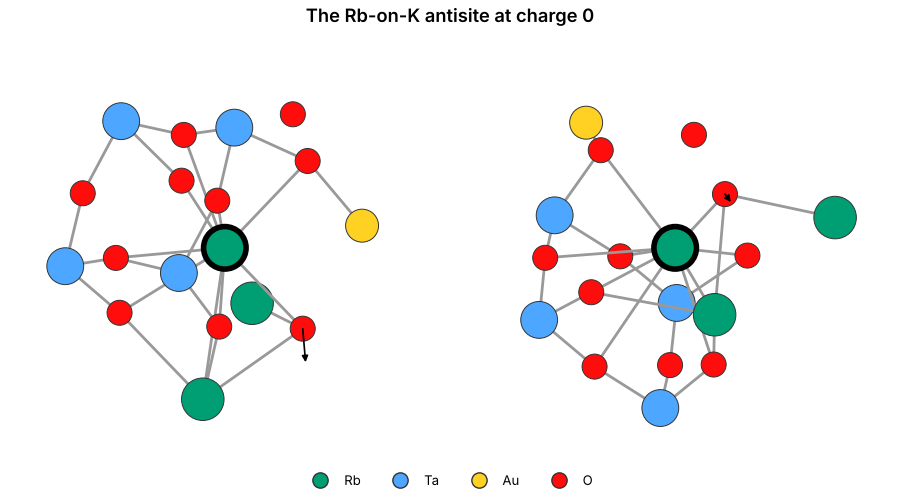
The relaxed atoms within 3.9 Å of the Rb-on-K antisite at charge 0, in two views. The defect's own atom has a thick black ring. An arrow starts at an atom's new place and shows the move that brought it there, 6 times enlarged, where that is over 0.1 Å.

##### Its transition levels

Only charge 0 counts as a state of its own, so no level is found.

#### The Rb-on-Ta antisite, on site Ta5

##### Charge −1

VASP printed this energy after each step of the relaxation, in eV, and then these last iterations.

```
   1 F= -.23907240E+04 E0= -.23907240E+04  d E =-.695184E-22  mag=     0.9980
   1 F= -.23972778E+04 E0= -.23972763E+04  d E =-.239728E+04  mag=     1.0027
   2 F= -.23993780E+04 E0= -.23993738E+04  d E =-.239938E+04  mag=     0.2048
   3 F= -.24006425E+04 E0= -.24006369E+04  d E =-.240064E+04  mag=    -0.0318
   4 F= -.24015358E+04 E0= -.24015342E+04  d E =-.240154E+04  mag=    -0.7374
   5 F= -.24020698E+04 E0= -.24020698E+04  d E =-.240207E+04  mag=    -0.9506
   6 F= -.24024313E+04 E0= -.24024313E+04  d E =-.240243E+04  mag=    -0.9999
   7 F= -.24026524E+04 E0= -.24026524E+04  d E =-.240265E+04  mag=    -1.0047
   8 F= -.24028652E+04 E0= -.24028652E+04  d E =-.240287E+04  mag=    -1.0033
   9 F= -.24029539E+04 E0= -.24029531E+04  d E =-.240295E+04  mag=    -0.9984
  10 F= -.24031483E+04 E0= -.24031474E+04  d E =-.240315E+04  mag=    -0.9995
  11 F= -.24031970E+04 E0= -.24031955E+04  d E =-.240320E+04  mag=    -0.9998
  12 F= -.24031715E+04 E0= -.24031702E+04  d E =-.240317E+04  mag=    -0.9973
  13 F= -.24033695E+04 E0= -.24033679E+04  d E =-.240337E+04  mag=    -0.9953
  14 F= -.24032855E+04 E0= -.24032834E+04  d E =-.240329E+04  mag=    -1.0004
  15 F= -.24034561E+04 E0= -.24034544E+04  d E =-.240346E+04  mag=    -0.9991
  16 F= -.24034699E+04 E0= -.24034680E+04  d E =-.240347E+04  mag=    -1.0006
  17 F= -.24034846E+04 E0= -.24034823E+04  d E =-.240348E+04  mag=    -0.9989
  18 F= -.24034970E+04 E0= -.24034951E+04  d E =-.240350E+04  mag=    -0.9994
  19 F= -.24035215E+04 E0= -.24035199E+04  d E =-.240352E+04  mag=    -0.9991
  20 F= -.24035292E+04 E0= -.24035269E+04  d E =-.240353E+04  mag=    -1.0005
  21 F= -.24035402E+04 E0= -.24035379E+04  d E =-.240354E+04  mag=    -1.0001
  22 F= -.24035443E+04 E0= -.24035422E+04  d E =-.240354E+04  mag=    -1.0008
  23 F= -.24035603E+04 E0= -.24035578E+04  d E =-.240356E+04  mag=    -1.0001
  24 F= -.24035641E+04 E0= -.24035614E+04  d E =-.240356E+04  mag=    -1.0000
  25 F= -.24035705E+04 E0= -.24035677E+04  d E =-.240357E+04  mag=    -0.9997
  26 F= -.24035723E+04 E0= -.24035696E+04  d E =-.240357E+04  mag=    -1.0004
  27 F= -.24035748E+04 E0= -.24035719E+04  d E =-.240357E+04  mag=    -0.9995
   1 F= -.24035748E+04 E0= -.24035717E+04  d E =-.605350E-02  mag=    -1.0003

       N       E                     dE             d eps       ncg     rms          rms(c)
...
DAV:   6    -0.240357571095E+04    0.40555E-02   -0.74428E-02  1928   0.383E-01    0.727E-01
DAV:   7    -0.240357653161E+04   -0.82066E-03   -0.31281E-02  1832   0.235E-01    0.114E+00
DAV:   8    -0.240357431770E+04    0.22139E-02   -0.15902E-02  1672   0.143E-01    0.294E-01
DAV:   9    -0.240357506315E+04   -0.74545E-03   -0.43960E-03  1352   0.995E-02    0.453E-01
DAV:  10    -0.240357460311E+04    0.46003E-03   -0.27166E-03  1584   0.987E-02    0.496E-02
DAV:  11    -0.240357477231E+04   -0.16920E-03   -0.63471E-04  1032   0.438E-02
   1 F= -.24035748E+04 E0= -.24035717E+04  d E =-.605350E-02  mag=    -1.0003

  free  energy   TOTEN  =     -2403.57477231 eV
  energy  without entropy=    -2403.56871881  energy(sigma->0) =    -2403.57174556
```

It started from the perfect crystal's positions, with the bonds round one or two ions bent to hold the extra charge, slightly shaken. In 29 steps F fell by 12.85 eV, E0 ended at −2403.5718 eV, and the largest force ended at 0.077 eV/Å. The cell's moment is −1.00 μB. The relaxation and the second sampling of k took 187 min of wall time on 16 CPU cores.

Its atoms are O 1 to 72, K 73 to 80, Rb 81 to 89, Ta 90 to 112 and Au 113 to 120. These are the relaxed atoms nearest to the defect, and any others that moved far or hold much spin, with the moments that VASP found in their spheres.

| Atom | From the defect (Å) | Offset x, y, z (Å) | Moved (Å) | Moment (μB) |
|---|---|---|---|---|
| Rb85 (the defect's) | 0.00 | 0.00 0.00 0.00 | 1.11 | 0.00 |
| O28 | 2.56 | 2.17 −1.33 0.28 | 0.66 | 0.00 |
| O25 | 2.71 | −0.58 1.69 2.03 | 0.30 | −0.01 |
| O31 | 2.79 | −0.44 −1.29 2.43 | 0.92 | −0.01 |
| O18 | 2.89 | 1.75 2.30 −0.12 | 0.11 | 0.00 |
| O21 | 2.97 | −0.24 2.17 −2.01 | 1.96 | 0.00 |
| O39 | 3.01 | −2.72 −0.05 1.30 | 0.11 | 0.00 |
| O22 | 3.11 | −0.25 −0.65 −3.03 | 0.40 | 0.00 |
| O72 | 3.27 | −2.68 −1.36 −1.27 | 0.10 | −0.03 |
| Ta108 | 3.30 | −1.42 0.86 −2.85 | 0.63 | 0.00 |
| O65 | 3.36 | −2.81 1.20 −1.39 | 0.23 | −0.01 |
| Ta90 | 3.45 | −1.61 −0.03 3.05 | 0.23 | 0.00 |
| O12 | 3.53 | 2.15 1.27 2.49 | 0.34 | 0.00 |
| Au120 | 3.54 | −1.84 −2.99 −0.49 | 0.10 | −0.16 |
| K76 | 3.87 | 0.93 −3.30 1.79 | 0.38 | 0.00 |
| O26 | 4.84 | 2.68 −4.04 −0.09 | 0.50 | 0.00 |
| O23 | 4.95 | −1.43 1.76 −4.40 | 0.99 | 0.00 |
| O38 | 5.05 | −2.60 −1.05 4.20 | 0.59 | −0.01 |
| Au117 | 5.29 | −3.88 −3.27 1.47 | 0.05 | −0.13 |
| Rb89 | 6.33 | 0.68 1.19 −6.18 | 0.38 | 0.00 |
| Rb86 | 6.80 | −4.01 2.06 −5.10 | 0.41 | 0.00 |
| Rb81 | 7.63 | 5.63 2.04 −4.72 | 0.32 | 0.00 |
| Au119 | 8.00 | −6.03 −5.16 1.03 | 0.14 | −0.14 |

VASP's levels round the last filled one were these, in eV.

```
 spin component 1
 k-point     1 :       0.2300    0.2700    0.2920
  band No.  band energies     occupation
    441      -0.0676      1.00000
    442      -0.0040      1.00000
    443       0.1721      1.00000
    444       0.2442      1.00000
    445       0.3766      1.00000
    446       0.6289      0.86779
    447       0.6604      0.13221
    448       0.9925      0.00000
    449       3.3814      0.00000
    450       3.5021      0.00000
    451       3.5623      0.00000
    452       3.6317      0.00000
 spin component 2
 k-point     1 :       0.2300    0.2700    0.2920
  band No.  band energies     occupation
    442      -0.0175      1.00000
    443       0.0841      1.00000
    444       0.1622      1.00000
    445       0.3414      1.00000
    446       0.3731      1.00000
    447       0.5341      1.00000
    448       0.9840      0.00000
    449       3.3652      0.00000
    450       3.4808      0.00000
    451       3.5584      0.00000
    452       3.6134      0.00000
    453       3.7844      0.00000
```

The mean potential at the atoms differs from the perfect cell's so that +0.043 eV is added to each, and the perfect cell's highest filled level, 0.980 eV, is taken away. The shares are from VASP's projections on the atoms.

| Spin | Band | Level (eV) | Filling | Atoms spanned | Largest shares |
|---|---|---|---|---|---|
| up | 446 | −0.31 | 0.87 | 5.6 | Au113 30%, Au115 28%, Au116 8% |
| up | 447 | −0.28 | 0.13 | 7.8 | Au120 21%, Au119 19%, Au117 17% |
| down | 447 | −0.40 | 1.00 | 4.8 | Au113 33%, Au115 30%, Au116 9% |
| down | 448 | 0.05 | 0.00 | 5 | Au114 38%, Au116 17%, O21 12% |

The orbital that holds the hole, or part of it, spans 7.8 atoms and lies near the valence band's edge, so the hole has gone to the band. From this start the defect doesn't localise that carrier, so this isn't counted as a charge state of its own. The carrier is taken as free, which leaves out any weaker binding.

##### Charge −2

VASP printed this energy after each step of the relaxation, in eV, and then these last iterations.

```
   1 F= -.23886182E+04 E0= -.23886182E+04  d E =-.592342E-08  mag=     0.0001
   1 F= -.23962850E+04 E0= -.23962850E+04  d E =-.239628E+04  mag=    -0.0006
   2 F= -.23986155E+04 E0= -.23986154E+04  d E =-.239862E+04  mag=    -0.0003
   3 F= -.23998669E+04 E0= -.23998637E+04  d E =-.239987E+04  mag=    -0.0278
   4 F= -.24009025E+04 E0= -.24008985E+04  d E =-.240090E+04  mag=    -1.5837
   5 F= -.24016767E+04 E0= -.24016703E+04  d E =-.240168E+04  mag=    -1.3301
   1 F= -.24020936E+04 E0= -.24020880E+04  d E =-.112826E-01  mag=    -1.0684
   1 F= -.24022797E+04 E0= -.24022740E+04  d E =-.112831E-01  mag=    -0.8329
   1 F= -.24023474E+04 E0= -.24023417E+04  d E =-.113679E-01  mag=    -0.3710
   1 F= -.24024826E+04 E0= -.24024776E+04  d E =-.100057E-01  mag=    -0.3743
   1 F= -.24023684E+04 E0= -.24023649E+04  d E =-.704118E-02  mag=     0.0002
   1 F= -.24026127E+04 E0= -.24026075E+04  d E =-.104517E-01  mag=    -0.3320
   1 F= -.24025358E+04 E0= -.24025316E+04  d E =-.842396E-02  mag=     0.0034
   1 F= -.24026723E+04 E0= -.24026678E+04  d E =-.896680E-02  mag=     0.0164
   1 F= -.24027574E+04 E0= -.24027562E+04  d E =-.237848E-02  mag=    -0.0194
   1 F= -.24027575E+04 E0= -.24027575E+04  d E =-.166695E-09  mag=     0.0000
   1 F= -.24027742E+04 E0= -.24027742E+04  d E =-.119951E-04  mag=    -0.0000
   1 F= -.24027245E+04 E0= -.24027229E+04  d E =-.316618E-02  mag=    -0.0000
   1 F= -.24028146E+04 E0= -.24028144E+04  d E =-.374001E-03  mag=    -0.0000
   1 F= -.24028053E+04 E0= -.24028053E+04  d E =-.101405E-13  mag=     0.0000
   1 F= -.24028376E+04 E0= -.24028376E+04  d E =-.193196E-06  mag=     0.0000
   1 F= -.24028183E+04 E0= -.24028183E+04  d E =-.392884E-06  mag=    -0.0000
   1 F= -.24028484E+04 E0= -.24028484E+04  d E =-.147109E-09  mag=     0.0000
   1 F= -.24028406E+04 E0= -.24028406E+04  d E =-.159237E-09  mag=    -0.0000
   1 F= -.24028567E+04 E0= -.24028567E+04  d E =-.862841E-10  mag=    -0.0000
   1 F= -.24028560E+04 E0= -.24028560E+04  d E =-.174673E-08  mag=     0.0000
   1 F= -.24028614E+04 E0= -.24028614E+04  d E =-.387556E-09  mag=     0.0000
   1 F= -.24028622E+04 E0= -.24028622E+04  d E =-.302478E-11  mag=     0.0000

       N       E                     dE             d eps       ncg     rms          rms(c)
...
DAV:   5    -0.240287257772E+04    0.31329E-02   -0.10214E-01  1888   0.600E-01    0.604E-01
DAV:   6    -0.240286685956E+04    0.57182E-02   -0.41500E-02  1904   0.349E-01    0.278E-01
DAV:   7    -0.240286489900E+04    0.19606E-02   -0.46586E-03  1968   0.189E-01    0.169E-01
DAV:   8    -0.240286300481E+04    0.18942E-02   -0.39782E-03  2048   0.230E-01    0.764E-02
DAV:   9    -0.240286232189E+04    0.68293E-03   -0.36992E-03  2016   0.190E-01    0.770E-02
DAV:  10    -0.240286224266E+04    0.79231E-04   -0.11169E-03  1424   0.718E-02
   1 F= -.24028622E+04 E0= -.24028622E+04  d E =-.302478E-11  mag=     0.0000

  free  energy   TOTEN  =     -2402.86224266 eV
  energy  without entropy=    -2402.86224266  energy(sigma->0) =    -2402.86224266
```

It started from the perfect crystal's positions, with the bonds round one or two ions bent to hold the extra charge, slightly shaken. In 28 steps F fell by 14.24 eV, E0 ended at −2402.8622 eV, and the largest force ended at 0.135 eV/Å. The cell's moment is 0.00 μB. The relaxation and the second sampling of k took 245 min of wall time on 16 CPU cores.

Its atoms are O 1 to 72, K 73 to 80, Rb 81 to 89, Ta 90 to 112 and Au 113 to 120. These are the relaxed atoms nearest to the defect, and any others that moved far or hold much spin, with the moments that VASP found in their spheres.

| Atom | From the defect (Å) | Offset x, y, z (Å) | Moved (Å) | Moment (μB) |
|---|---|---|---|---|
| Rb85 (the defect's) | 0.00 | 0.00 0.00 0.00 | 1.09 | 0.00 |
| O28 | 2.56 | 2.17 −1.34 0.26 | 0.67 | 0.00 |
| O25 | 2.70 | −0.60 1.68 2.02 | 0.30 | 0.00 |
| O31 | 2.81 | −0.43 −1.28 2.47 | 0.95 | 0.00 |
| O18 | 2.88 | 1.74 2.30 −0.14 | 0.12 | 0.00 |
| O21 | 2.96 | −0.25 2.16 −2.02 | 1.95 | 0.00 |
| O39 | 3.01 | −2.72 −0.05 1.28 | 0.12 | 0.00 |
| O22 | 3.13 | −0.28 −0.66 −3.05 | 0.40 | 0.00 |
| O72 | 3.26 | −2.68 −1.33 −1.31 | 0.06 | 0.00 |
| Ta108 | 3.32 | −1.45 0.86 −2.86 | 0.62 | 0.00 |
| O65 | 3.40 | −2.84 1.23 −1.42 | 0.22 | 0.00 |
| Ta90 | 3.45 | −1.63 −0.03 3.04 | 0.23 | 0.00 |
| O12 | 3.49 | 2.12 1.27 2.47 | 0.33 | 0.00 |
| Au120 | 3.49 | −1.78 −2.95 −0.55 | 0.04 | 0.00 |
| K76 | 3.85 | 0.89 −3.31 1.76 | 0.37 | 0.00 |
| Au114 | 3.99 | 0.82 3.73 −1.15 | 0.17 | 0.00 |
| O26 | 4.84 | 2.65 −4.05 −0.12 | 0.51 | 0.00 |
| O23 | 4.96 | −1.43 1.78 −4.40 | 0.97 | 0.00 |
| O38 | 5.05 | −2.62 −1.04 4.20 | 0.61 | 0.00 |
| Rb89 | 6.34 | 0.65 1.18 −6.20 | 0.36 | 0.00 |
| Rb86 | 6.84 | −4.01 2.07 −5.14 | 0.40 | 0.00 |
| Rb81 | 7.61 | 5.61 2.03 −4.73 | 0.34 | 0.00 |

VASP's levels round the last filled one were these, in eV. The second spin's were the same.

```
 spin component 1
 k-point     1 :       0.2300    0.2700    0.2920
  band No.  band energies     occupation
    442       0.0433      1.00000
    443       0.1583      1.00000
    444       0.3919      1.00000
    445       0.4595      1.00000
    446       0.6204      1.00000
    447       0.7811      1.00000
    448       0.9769      0.00000
    449       3.3830      0.00000
    450       3.5248      0.00000
    451       3.5708      0.00000
    452       3.6695      0.00000
    453       3.7666      0.00000
```

The mean potential at the atoms differs from the perfect cell's so that +0.031 eV is added to each, and the perfect cell's highest filled level, 0.980 eV, is taken away. The shares are from VASP's projections on the atoms.

| Band | Level (eV) | Filling | Atoms spanned | Largest shares |
|---|---|---|---|---|
| 447 | −0.17 | 1.00 | 5.8 | Au120 23%, Au119 22%, Au117 21% |
| 448 | 0.03 | 0.00 | 4.9 | Au114 38%, Au116 17%, O21 12% |

The orbital that holds the hole, or part of it, spans 4.9 atoms and lies near the valence band's edge, so the hole has gone to the band. From this start the defect doesn't localise that carrier, so this isn't counted as a charge state of its own. The carrier is taken as free, which leaves out any weaker binding.

##### Charge −3

VASP printed this energy after each step of the relaxation, in eV, and then these last iterations.

```
   1 F= -.23858383E+04 E0= -.23858370E+04  d E =-.258621E-02  mag=     0.9991
   1 F= -.23956393E+04 E0= -.23956393E+04  d E =-.239564E+04  mag=     1.0000
   2 F= -.23981925E+04 E0= -.23981925E+04  d E =-.239819E+04  mag=     1.0000
   3 F= -.23993583E+04 E0= -.23993583E+04  d E =-.239936E+04  mag=     1.0000
   4 F= -.24004029E+04 E0= -.24004029E+04  d E =-.240040E+04  mag=     1.0000
   5 F= -.24009795E+04 E0= -.24009795E+04  d E =-.240098E+04  mag=     1.0000
   6 F= -.24012122E+04 E0= -.24012122E+04  d E =-.240121E+04  mag=     1.0000
   7 F= -.24012120E+04 E0= -.24012120E+04  d E =-.240121E+04  mag=     1.0000
   8 F= -.24014121E+04 E0= -.24014121E+04  d E =-.240141E+04  mag=     1.0000
   9 F= -.24015130E+04 E0= -.24015130E+04  d E =-.240151E+04  mag=     1.0000
  10 F= -.24016643E+04 E0= -.24016643E+04  d E =-.240166E+04  mag=     1.0000
  11 F= -.24016506E+04 E0= -.24016506E+04  d E =-.240165E+04  mag=     1.0000
  12 F= -.24017932E+04 E0= -.24017932E+04  d E =-.240179E+04  mag=     1.0000
  13 F= -.24015518E+04 E0= -.24015518E+04  d E =-.240155E+04  mag=     1.0000
  14 F= -.24018542E+04 E0= -.24018542E+04  d E =-.240185E+04  mag=     1.0000
  15 F= -.24018710E+04 E0= -.24018710E+04  d E =-.240187E+04  mag=     1.0000
  16 F= -.24019512E+04 E0= -.24019512E+04  d E =-.240195E+04  mag=     1.0000
  17 F= -.24019185E+04 E0= -.24019185E+04  d E =-.240192E+04  mag=     1.0000
  18 F= -.24019859E+04 E0= -.24019859E+04  d E =-.240199E+04  mag=     1.0000
  19 F= -.24019941E+04 E0= -.24019941E+04  d E =-.240199E+04  mag=     1.0000
  20 F= -.24020098E+04 E0= -.24020098E+04  d E =-.240201E+04  mag=     1.0000
  21 F= -.24020154E+04 E0= -.24020154E+04  d E =-.240202E+04  mag=     1.0000
  22 F= -.24020268E+04 E0= -.24020268E+04  d E =-.240203E+04  mag=     1.0000
  23 F= -.24020305E+04 E0= -.24020305E+04  d E =-.240203E+04  mag=     1.0000
  24 F= -.24020378E+04 E0= -.24020378E+04  d E =-.240204E+04  mag=     1.0000
  25 F= -.24020380E+04 E0= -.24020380E+04  d E =-.240204E+04  mag=     1.0000
  26 F= -.24020411E+04 E0= -.24020411E+04  d E =-.240204E+04  mag=     1.0000
  27 F= -.24020409E+04 E0= -.24020409E+04  d E =-.240204E+04  mag=     1.0000
  28 F= -.24020426E+04 E0= -.24020426E+04  d E =-.240204E+04  mag=     1.0000
   1 F= -.24020417E+04 E0= -.24020417E+04  d E =-.535600E-49  mag=     1.0000

       N       E                     dE             d eps       ncg     rms          rms(c)
...
DAV:   5    -0.240204819589E+04    0.35958E-02   -0.42716E-02  2152   0.399E-01    0.342E-01
DAV:   6    -0.240204501593E+04    0.31800E-02   -0.89928E-03  1888   0.190E-01    0.188E-01
DAV:   7    -0.240204319594E+04    0.18200E-02   -0.19433E-03  1736   0.149E-01    0.103E-01
DAV:   8    -0.240204165470E+04    0.15412E-02   -0.46401E-03  2304   0.270E-01    0.566E-02
DAV:   9    -0.240204170429E+04   -0.49593E-04   -0.39801E-03  1832   0.137E-01    0.920E-02
DAV:  10    -0.240204165393E+04    0.50364E-04   -0.51569E-04  1072   0.437E-02
   1 F= -.24020417E+04 E0= -.24020417E+04  d E =-.535600E-49  mag=     1.0000

  free  energy   TOTEN  =     -2402.04165393 eV
  energy  without entropy=    -2402.04165393  energy(sigma->0) =    -2402.04165393
```

It has 1 hole more than the nominal charges would give. It started from the perfect crystal's positions, with the bonds round one or two ions bent to hold the extra charge, slightly shaken. In 30 steps F fell by 16.20 eV, E0 ended at −2402.0417 eV, and the largest force ended at 0.092 eV/Å. The cell's moment is 1.00 μB. The relaxation and the second sampling of k took 148 min of wall time on 16 CPU cores.

Its atoms are O 1 to 72, K 73 to 80, Rb 81 to 89, Ta 90 to 112 and Au 113 to 120. These are the relaxed atoms nearest to the defect, and any others that moved far or hold much spin, with the moments that VASP found in their spheres.

| Atom | From the defect (Å) | Offset x, y, z (Å) | Moved (Å) | Moment (μB) |
|---|---|---|---|---|
| Rb85 (the defect's) | 0.00 | 0.00 0.00 0.00 | 1.11 | 0.00 |
| O28 | 2.56 | 2.18 −1.30 0.31 | 0.67 | 0.00 |
| O25 | 2.71 | −0.60 1.69 2.03 | 0.30 | 0.00 |
| O31 | 2.81 | −0.45 −1.29 2.46 | 0.94 | 0.00 |
| O21 | 2.84 | −0.33 1.98 −2.01 | 1.80 | 0.13 |
| O18 | 2.92 | 1.77 2.32 −0.11 | 0.15 | 0.06 |
| O39 | 3.00 | −2.72 −0.03 1.27 | 0.13 | 0.00 |
| O22 | 3.15 | −0.34 −0.75 −3.04 | 0.27 | 0.00 |
| O72 | 3.28 | −2.70 −1.32 −1.32 | 0.04 | 0.00 |
| Ta108 | 3.33 | −1.49 0.79 −2.88 | 0.58 | 0.02 |
| Ta90 | 3.44 | −1.64 −0.02 3.03 | 0.21 | 0.00 |
| Au120 | 3.49 | −1.80 −2.94 −0.55 | 0.03 | 0.00 |
| O65 | 3.50 | −2.94 1.21 −1.47 | 0.18 | 0.00 |
| O12 | 3.54 | 2.14 1.30 2.51 | 0.36 | 0.00 |
| K76 | 3.85 | 0.90 −3.30 1.77 | 0.38 | 0.00 |
| Au114 | 4.02 | 0.81 3.78 −1.11 | 0.15 | 0.41 |
| O26 | 4.82 | 2.69 −4.00 −0.08 | 0.49 | 0.00 |
| O23 | 4.96 | −1.43 1.68 −4.44 | 1.03 | 0.00 |
| O38 | 5.05 | −2.63 −1.02 4.19 | 0.59 | 0.00 |
| Rb89 | 6.35 | 0.68 1.21 −6.20 | 0.40 | 0.00 |
| Au116 | 6.36 | 2.87 5.64 −0.60 | 0.16 | 0.15 |
| Rb86 | 6.82 | −4.00 2.08 −5.11 | 0.39 | 0.00 |
| Rb81 | 7.63 | 5.62 2.09 −4.72 | 0.31 | 0.00 |

VASP's levels round the last filled one were these, in eV.

```
 spin component 1
 k-point     1 :       0.2300    0.2700    0.2920
  band No.  band energies     occupation
    443       0.1353      1.00000
    444       0.3886      1.00000
    445       0.4155      1.00000
    446       0.6604      1.00000
    447       0.7234      1.00000
    448       0.7558      1.00000
    449       3.3669      0.00000
    450       3.5427      0.00000
    451       3.6029      0.00000
    452       3.6619      0.00000
    453       3.7454      0.00000
    454       3.8323      0.00000
 spin component 2
 k-point     1 :       0.2300    0.2700    0.2920
  band No.  band energies     occupation
    442       0.0788      1.00000
    443       0.1870      1.00000
    444       0.3930      1.00000
    445       0.4163      1.00000
    446       0.7237      1.00000
    447       0.7580      1.00000
    448       1.4207      0.00000
    449       3.3675      0.00000
    450       3.5430      0.00000
    451       3.6144      0.00000
    452       3.6632      0.00000
    453       3.7476      0.00000
```

The mean potential at the atoms differs from the perfect cell's so that +0.006 eV is added to each, and the perfect cell's highest filled level, 0.980 eV, is taken away. The shares are from VASP's projections on the atoms.

| Spin | Band | Level (eV) | Filling | Atoms spanned | Largest shares |
|---|---|---|---|---|---|
| up | 448 | −0.22 | 1.00 | 7.9 | Au114 21%, Au116 20%, Au115 16% |
| up | 449 | 2.39 | 0.00 | 8.1 | Ta109 25%, Ta107 18%, Ta96 12% |
| down | 447 | −0.22 | 1.00 | 5.1 | Au113 35%, Au115 24%, Au116 12% |
| down | 448 | 0.45 | 0.00 | 4.1 | Au114 44%, Au116 17%, O21 11% |

VASP's potentials at the atoms were these, in eV.

```
       1 -77.0135       2 -76.9881       3 -77.7395       4 -77.4874       5 -77.4315
       6 -77.3875       7 -77.0884       8 -77.6794       9 -77.6550      10 -77.0926
      11 -76.7114      12 -76.9512      13 -77.6076      14 -76.7605      15 -77.0965
      16 -77.5589      17 -77.0454      18 -77.2247      19 -77.5589      20 -76.9802
      21 -76.8027      22 -77.5589      23 -76.7777      24 -76.9151      25 -77.1344
      26 -77.5217      27 -77.5535      28 -76.4904      29 -77.5235      30 -77.0541
      31 -75.9214      32 -77.1439      33 -77.2662      34 -77.8118      35 -77.2593
      36 -77.8355      37 -76.8999      38 -76.1726      39 -77.5577      40 -76.9512
      41 -77.7480      42 -77.1993      43 -77.0852      44 -77.6717      45 -77.4223
      46 -77.6103      47 -76.7512      48 -77.7269      49 -77.5974      50 -76.7942
      51 -77.6410      52 -77.4088      53 -76.9651      54 -77.8159      55 -77.7338
      56 -77.4083      57 -77.7527      58 -77.5152      59 -77.0475      60 -77.0156
      61 -77.9701      62 -78.0023      63 -77.5855      64 -77.9900      65 -77.3948
      66 -77.1649      67 -77.5169      68 -77.0753      69 -77.6530      70 -77.8707
      71 -78.0288      72 -77.7264      73 -14.6072      74 -14.7248      75 -14.9227
      76 -14.2095      77 -14.8396      78 -14.6080      79 -14.8631      80 -14.7165
      81 -15.2656      82 -15.0993      83 -15.1377      84 -15.3526      85 -14.4959
      86 -15.1724      87 -14.9811      88 -15.2583      89 -15.3574      90 -46.8939
      91 -47.7547      92 -48.0682      93 -47.4290      94 -47.5393      95 -48.1448
      96 -47.8233      97 -47.5224      98 -48.2757      99 -47.9534     100 -47.9815
     101 -47.7677     102 -48.1442     103 -47.9150     104 -47.5395     105 -47.4475
     106 -48.0124     107 -48.3699     108 -47.5041     109 -48.4007     110 -48.3187
     111 -47.6708     112 -48.3936     113 -76.5106     114 -77.4462     115 -76.2367
     116 -76.9628     117 -76.4984     118 -76.5512     119 -76.5829     120 -76.5835
```

The point-charge model gives +1.074 eV for the images. Beyond 4.97 Å the 86 far atoms' potentials differ from the model's by −0.022 V, with a scatter of 0.167 V. So E_corr = 1.074 − (−3)(−0.022) = +1.010 eV.

E_defect − E_perfect = −2402.0417 − (−2449.9307) = 47.889 eV.

With the second sampling of k the same atoms gave this.

```
   1 F= -.24020196E+04 E0= -.24020196E+04  d E =-.100714E-17  mag=     1.0000
```

There the difference is −2402.0196 − (−2449.9197) = 47.900 eV. The error bar is √(0.011² + 0.501² + 0.003²), which is rounded to 0.50 eV.

Against the pure elements, with E_F = 0, E_f = 47.889 + (1.010) − (−13.638) + (−48.415) + (−3)(0.577) = 12.39 ± 0.50 eV. It becomes 12.39 − (−2.97) + (−10.39) = 4.97 eV when K-rich and 12.39 − (−3.06) + (−10.31) = 5.14 eV when K-poor.

##### Charge −4

VASP printed this energy after each step of the relaxation, in eV, and then these last iterations.

```
   1 F= -.23824877E+04 E0= -.23824778E+04  d E =-.198420E-01
   1 F= -.23933865E+04 E0= -.23933865E+04  d E =-.239339E+04
   2 F= -.23972831E+04 E0= -.23972831E+04  d E =-.239728E+04
   3 F= -.23986830E+04 E0= -.23986830E+04  d E =-.239868E+04
   4 F= -.23993768E+04 E0= -.23993768E+04  d E =-.239938E+04
   5 F= -.23996450E+04 E0= -.23996450E+04  d E =-.239965E+04
   6 F= -.23998737E+04 E0= -.23998737E+04  d E =-.239987E+04
   7 F= -.23998087E+04 E0= -.23998087E+04  d E =-.239981E+04
   8 F= -.24001700E+04 E0= -.24001700E+04  d E =-.240017E+04
   9 F= -.24002689E+04 E0= -.24002689E+04  d E =-.240027E+04
  10 F= -.24003687E+04 E0= -.24003687E+04  d E =-.240037E+04
  11 F= -.24003547E+04 E0= -.24003547E+04  d E =-.240035E+04
  12 F= -.24004816E+04 E0= -.24004816E+04  d E =-.240048E+04
  13 F= -.24004965E+04 E0= -.24004965E+04  d E =-.240050E+04
  14 F= -.24005798E+04 E0= -.24005798E+04  d E =-.240058E+04
  15 F= -.24005217E+04 E0= -.24005217E+04  d E =-.240052E+04
  16 F= -.24006149E+04 E0= -.24006149E+04  d E =-.240061E+04
  17 F= -.24006044E+04 E0= -.24006044E+04  d E =-.240060E+04
  18 F= -.24006397E+04 E0= -.24006397E+04  d E =-.240064E+04
  19 F= -.24006285E+04 E0= -.24006285E+04  d E =-.240063E+04
  20 F= -.24006632E+04 E0= -.24006632E+04  d E =-.240066E+04
  21 F= -.24006507E+04 E0= -.24006507E+04  d E =-.240065E+04
  22 F= -.24006745E+04 E0= -.24006745E+04  d E =-.240067E+04
  23 F= -.24006563E+04 E0= -.24006563E+04  d E =-.240066E+04
  24 F= -.24006841E+04 E0= -.24006841E+04  d E =-.240068E+04
  25 F= -.24006111E+04 E0= -.24006111E+04  d E =-.240061E+04
  26 F= -.24006915E+04 E0= -.24006915E+04  d E =-.240069E+04
  27 F= -.24006914E+04 E0= -.24006914E+04  d E =-.240069E+04
  28 F= -.24006906E+04 E0= -.24006906E+04  d E =-.240069E+04
  29 F= -.24006931E+04 E0= -.24006931E+04  d E =-.240069E+04
  30 F= -.24006878E+04 E0= -.24006878E+04  d E =-.240069E+04
  31 F= -.24006926E+04 E0= -.24006926E+04  d E =-.240069E+04
  32 F= -.24006622E+04 E0= -.24006622E+04  d E =-.240066E+04
  33 F= -.24006985E+04 E0= -.24006985E+04  d E =-.240070E+04
  34 F= -.24006867E+04 E0= -.24006867E+04  d E =-.240069E+04
  35 F= -.24006958E+04 E0= -.24006958E+04  d E =-.240070E+04
  36 F= -.24006739E+04 E0= -.24006739E+04  d E =-.240067E+04
   1 F= -.24006963E+04 E0= -.24006963E+04  d E =-.577976E-18

       N       E                     dE             d eps       ncg     rms          rms(c)
DAV:   1    -0.240069624818E+04   -0.24007E+04   -0.44990E-04   496   0.375E-02    0.268E-02
DAV:   2    -0.240069625883E+04   -0.10648E-04   -0.97386E-05   496   0.148E-02    0.155E-02
DAV:   3    -0.240069626206E+04   -0.32304E-05   -0.38530E-05   472   0.754E-03
   1 F= -.24006963E+04 E0= -.24006963E+04  d E =-.577976E-18

  free  energy   TOTEN  =     -2400.69626206 eV
  energy  without entropy=    -2400.69626206  energy(sigma->0) =    -2400.69626206
```

At this charge every ion could keep its nominal one. It started from the perfect crystal's positions, slightly shaken. In 38 steps F fell by 18.21 eV, E0 ended at −2400.6963 eV, and the largest force ended at 0.118 eV/Å. Its electrons are even in number, and this run had no unpaired spins. The relaxation and the second sampling of k took 103 min of wall time on 16 CPU cores.

Its atoms are O 1 to 72, K 73 to 80, Rb 81 to 89, Ta 90 to 112 and Au 113 to 120. These are the relaxed atoms nearest to the defect, and any others that moved far.

| Atom | From the defect (Å) | Offset x, y, z (Å) | Moved (Å) |
|---|---|---|---|
| Rb85 (the defect's) | 0.00 | 0.00 0.00 0.00 | 1.07 |
| O28 | 2.55 | 2.19 −1.26 0.32 | 0.76 |
| O21 | 2.67 | −0.47 1.74 −1.97 | 1.49 |
| O25 | 2.70 | −0.67 1.73 1.96 | 0.31 |
| O31 | 2.81 | −0.58 −1.29 2.43 | 1.04 |
| O18 | 2.99 | 1.76 2.41 −0.19 | 0.20 |
| O39 | 3.02 | −2.78 0.04 1.17 | 0.14 |
| O22 | 3.27 | −0.48 −0.85 −3.12 | 0.09 |
| O72 | 3.33 | −2.75 −1.22 −1.43 | 0.03 |
| Ta108 | 3.42 | −1.62 0.72 −2.92 | 0.48 |
| Ta90 | 3.42 | −1.71 0.04 2.96 | 0.22 |
| O12 | 3.49 | 2.10 1.36 2.43 | 0.36 |
| Au120 | 3.49 | −1.88 −2.87 −0.65 | 0.04 |
| Au115 | 3.62 | −1.38 3.23 0.86 | 0.33 |
| K76 | 3.76 | 0.86 −3.25 1.69 | 0.42 |
| O26 | 4.75 | 2.67 −3.93 −0.15 | 0.51 |
| O23 | 4.99 | −1.47 1.69 −4.46 | 0.99 |
| O38 | 5.05 | −2.74 −0.91 4.14 | 0.66 |
| Rb89 | 6.39 | 0.61 1.27 −6.23 | 0.37 |
| Rb86 | 6.90 | −4.01 2.17 −5.18 | 0.34 |
| Rb81 | 7.61 | 5.52 2.17 −4.76 | 0.35 |

VASP's levels round the last filled one were these, in eV.

```
 k-point     1 :       0.2300    0.2700    0.2920
  band No.  band energies     occupation
    443       0.3474      2.00000
    444       0.3858      2.00000
    445       0.4255      2.00000
    446       0.6525      2.00000
    447       0.8714      2.00000
    448       1.3055      2.00000
    449       3.3331      0.00000
    450       3.5005      0.00000
    451       3.6181      0.00000
    452       3.6548      0.00000
    453       3.7191      0.00000
    454       3.7894      0.00000
```

The mean potential at the atoms differs from the perfect cell's so that −0.011 eV is added to each, and the perfect cell's highest filled level, 0.980 eV, is taken away. The shares are from VASP's projections on the atoms.

| Band | Level (eV) | Filling | Atoms spanned | Largest shares |
|---|---|---|---|---|
| 448 | 0.32 | 1.00 | 3.7 | Au114 48%, Au116 18%, O21 7% |
| 449 | 2.34 | 0.00 | 8.1 | Ta109 25%, Ta107 18%, Ta96 11% |

VASP's potentials at the atoms were these, in eV.

```
       1 -77.0022       2 -77.0169       3 -77.7119       4 -77.4810       5 -77.4219
       6 -77.3449       7 -77.0482       8 -77.6524       9 -77.6491      10 -77.0870
      11 -76.7245      12 -76.8859      13 -77.5619      14 -76.8166      15 -77.1072
      16 -77.5634      17 -77.0470      18 -77.0107      19 -77.5282      20 -77.0122
      21 -76.1235      22 -77.4408      23 -76.5096      24 -76.8439      25 -77.1721
      26 -77.5277      27 -77.5845      28 -76.4902      29 -77.4879      30 -77.1215
      31 -76.0133      32 -77.1954      33 -77.1776      34 -77.7428      35 -77.0497
      36 -77.7596      37 -76.9654      38 -76.2343      39 -77.5545      40 -77.0173
      41 -77.8317      42 -77.1082      43 -77.1450      44 -77.7541      45 -77.4484
      46 -77.6478      47 -76.7829      48 -77.7763      49 -77.6518      50 -76.8024
      51 -77.7016      52 -77.4118      53 -77.0185      54 -77.8848      55 -77.7717
      56 -77.4485      57 -77.7763      58 -77.5474      59 -77.0355      60 -77.0725
      61 -78.0464      62 -78.0618      63 -77.6637      64 -78.0531      65 -77.3435
      66 -77.1766      67 -77.5547      68 -77.0897      69 -77.7219      70 -77.9442
      71 -78.0826      72 -77.8242      73 -14.6110      74 -14.8593      75 -14.8899
      76 -14.3246      77 -14.9655      78 -14.6066      79 -14.8815      80 -14.6661
      81 -15.3676      82 -15.1208      83 -15.0786      84 -15.4605      85 -14.3625
      86 -15.1301      87 -15.1036      88 -15.3519      89 -15.4093      90 -47.0013
      91 -47.7791      92 -48.0736      93 -47.4344      94 -47.5845      95 -48.0590
      96 -47.8303      97 -47.5776      98 -48.2550      99 -47.8717     100 -47.8162
     101 -47.7782     102 -48.1976     103 -47.8969     104 -47.5881     105 -47.4928
     106 -48.0556     107 -48.4088     108 -47.0798     109 -48.4376     110 -48.3388
     111 -47.7265     112 -48.4574     113 -76.2970     114 -75.9276     115 -76.1114
     116 -76.2074     117 -76.5921     118 -76.6174     119 -76.6544     120 -76.6270
```

The point-charge model gives +1.910 eV for the images. Beyond 4.97 Å the 88 far atoms' potentials differ from the model's by −0.048 V, with a scatter of 0.179 V. So E_corr = 1.910 − (−4)(−0.048) = +1.719 eV.

E_defect − E_perfect = −2400.6963 − (−2449.9307) = 49.234 eV.

With the second sampling of k the same atoms gave this.

```
   1 F= -.24006753E+04 E0= -.24006753E+04  d E =-.641052E-42
```

There the difference is −2400.6753 − (−2449.9197) = 49.244 eV. The error bar is √(0.010² + 0.715² + 0.008²), which is rounded to 0.72 eV.

Against the pure elements, with E_F = 0, E_f = 49.234 + (1.719) − (−13.638) + (−48.415) + (−4)(0.577) = 13.87 ± 0.72 eV. It becomes 13.87 − (−2.97) + (−10.39) = 6.45 eV when K-rich and 13.87 − (−3.06) + (−10.31) = 6.62 eV when K-poor.

##### Its transition levels

Its lowest states cross where E_F = (13.87 − (12.39))/1 = 1.48 eV, from −3 to −4.

#### The Rb-on-Au antisite, on site Au1

##### Charge 0

VASP printed this energy after each step of the relaxation, in eV, and then these last iterations.

```
   1 F= -.24159598E+04 E0= -.24159598E+04  d E =-.713781E-50
   1 F= -.24159046E+04 E0= -.24159046E+04  d E =-.241590E+04
   2 F= -.24160654E+04 E0= -.24160654E+04  d E =-.241607E+04
   3 F= -.24160923E+04 E0= -.24160923E+04  d E =-.241609E+04
   4 F= -.24161286E+04 E0= -.24161286E+04  d E =-.241613E+04
   5 F= -.24161321E+04 E0= -.24161321E+04  d E =-.241613E+04
   6 F= -.24161434E+04 E0= -.24161434E+04  d E =-.241614E+04
   7 F= -.24161448E+04 E0= -.24161448E+04  d E =-.241614E+04
   8 F= -.24161483E+04 E0= -.24161483E+04  d E =-.241615E+04
   9 F= -.24161483E+04 E0= -.24161483E+04  d E =-.241615E+04
  10 F= -.24161497E+04 E0= -.24161497E+04  d E =-.241615E+04
  11 F= -.24161490E+04 E0= -.24161490E+04  d E =-.241615E+04
  12 F= -.24161497E+04 E0= -.24161497E+04  d E =-.241615E+04
   1 F= -.24161494E+04 E0= -.24161494E+04  d E =-.391781E-31

       N       E                     dE             d eps       ncg     rms          rms(c)
...
DAV:   4    -0.241615324378E+04    0.12550E-01   -0.15265E-01  1208   0.992E-01    0.450E-01
DAV:   5    -0.241615188423E+04    0.13595E-02   -0.31083E-02  1056   0.313E-01    0.324E-01
DAV:   6    -0.241615010909E+04    0.17751E-02   -0.16549E-02   952   0.216E-01    0.149E-01
DAV:   7    -0.241614976545E+04    0.34364E-03   -0.22246E-03   928   0.109E-01    0.878E-02
DAV:   8    -0.241614932982E+04    0.43563E-03   -0.28423E-03  1032   0.168E-01    0.518E-02
DAV:   9    -0.241614942364E+04   -0.93817E-04   -0.15639E-03   848   0.736E-02
   1 F= -.24161494E+04 E0= -.24161494E+04  d E =-.391781E-31

  free  energy   TOTEN  =     -2416.14942364 eV
  energy  without entropy=    -2416.14942364  energy(sigma->0) =    -2416.14942364
```

At this charge every ion could keep its nominal one. It started from PET-MAD's structure, slightly shaken. In 14 steps F fell by 0.19 eV, E0 ended at −2416.1494 eV, and the largest force ended at 0.044 eV/Å. Its electrons are even in number, and this run had no unpaired spins. The relaxation and the second sampling of k took 31 min of wall time on 16 CPU cores.

Its atoms are O 1 to 72, K 73 to 80, Rb 81 to 89, Ta 90 to 113 and Au 114 to 120. These are the relaxed atoms nearest to the defect, and any others that moved far.

| Atom | From the defect (Å) | Offset x, y, z (Å) | Moved (Å) |
|---|---|---|---|
| Rb85 (the defect's) | 0.00 | 0.00 0.00 0.00 | 0.93 |
| O5 | 2.52 | 1.11 −2.26 0.24 | 0.31 |
| O8 | 2.58 | −1.11 1.47 −1.81 | 0.39 |
| O2 | 2.85 | 1.86 1.50 1.55 | 0.13 |
| O11 | 3.04 | −1.50 0.41 2.61 | 0.21 |
| Rb82 | 3.13 | −1.70 2.48 0.85 | 0.30 |
| O10 | 3.17 | −1.16 −2.28 1.86 | 0.07 |
| O3 | 3.19 | 1.11 2.82 −0.99 | 0.04 |
| K73 | 3.25 | 1.35 −0.88 2.82 | 0.26 |
| Au115 | 3.43 | −2.16 −2.34 −1.28 | 0.04 |
| Au116 | 3.51 | 2.13 0.02 −2.78 | 0.11 |
| O26 | 3.64 | −2.90 −0.66 −2.09 | 0.10 |
| Au114 | 3.77 | −0.04 −1.91 −3.25 | 0.12 |
| Ta91 | 3.79 | 0.00 −3.60 1.20 | 0.10 |

These pairs are much closer than any of their kind in the perfect crystal: Rb–Rb at 3.13 Å.

VASP's levels round the last filled one were these, in eV.

```
 k-point     1 :       0.2300    0.2700    0.2920
  band No.  band energies     occupation
    441      -0.0759      2.00000
    442      -0.0615      2.00000
    443       0.0631      2.00000
    444       0.5987      2.00000
    445       0.7823      2.00000
    446       0.8949      2.00000
    447       3.4167      0.00000
    448       3.5175      0.00000
    449       3.5732      0.00000
    450       3.6291      0.00000
    451       3.6983      0.00000
    452       3.7525      0.00000
```

The mean potential at the atoms differs from the perfect cell's so that +0.053 eV is added to each, and the perfect cell's highest filled level, 0.980 eV, is taken away. The shares are from VASP's projections on the atoms.

| Band | Level (eV) | Filling | Atoms spanned | Largest shares |
|---|---|---|---|---|
| 446 | −0.03 | 1.00 | 5.8 | Au120 24%, Au119 23%, Au118 18% |
| 447 | 2.49 | 0.00 | 12.8 | Ta110 14%, Ta113 14%, Ta108 11% |

E_defect − E_perfect = −2416.1494 − (−2449.9307) = 33.781 eV.

With the second sampling of k the same atoms gave this.

```
   1 F= -.24161400E+04 E0= -.24161400E+04  d E =-.673062E-29
```

There the difference is −2416.1400 − (−2449.9197) = 33.780 eV. The error bar is √(0.002² + 0.001²), which is rounded to 0.01 eV.

Against the pure elements, with E_F = 0, E_f = 33.781 − (−13.638) + (−50.383) = −2.96 ± 0.01 eV. It becomes −2.96 − (−2.97) + (0.06) = 0.07 eV when K-rich and −2.96 − (−3.06) + (0.06) = 0.15 eV when K-poor.

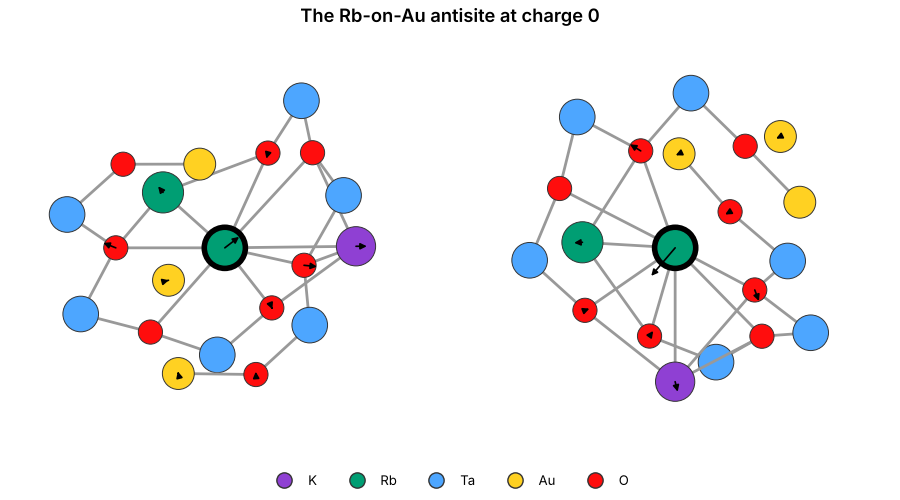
The relaxed atoms within 4.0 Å of the Rb-on-Au antisite at charge 0, in two views. The defect's own atom has a thick black ring. An arrow starts at an atom's new place and shows the move that brought it there, at true scale, where that is over 0.1 Å.

##### Its transition levels

Only charge 0 counts as a state of its own, so no level is found.

#### The Ta vacancy, on site Ta3

##### Charge −3

VASP printed this energy after each step of the relaxation, in eV, and then these last iterations.

```
   1 F= -.23776593E+04 E0= -.23776538E+04  d E =-.109665E-01  mag=     1.1851
   1 F= -.23795375E+04 E0= -.23795320E+04  d E =-.237954E+04  mag=     0.7979
   2 F= -.23776286E+04 E0= -.23776229E+04  d E =-.237763E+04  mag=     1.0667
   3 F= -.23816727E+04 E0= -.23816676E+04  d E =-.238167E+04  mag=     1.3783
   4 F= -.23817010E+04 E0= -.23816956E+04  d E =-.238170E+04  mag=     1.3526
   5 F= -.23817786E+04 E0= -.23817727E+04  d E =-.238178E+04  mag=     1.5274
   6 F= -.23794315E+04 E0= -.23794268E+04  d E =-.237943E+04  mag=     2.0000
   7 F= -.23821253E+04 E0= -.23821209E+04  d E =-.238213E+04  mag=     2.0000
   8 F= -.23822099E+04 E0= -.23822056E+04  d E =-.238221E+04  mag=     2.0000
   9 F= -.23821605E+04 E0= -.23821565E+04  d E =-.238216E+04  mag=     2.0000
  10 F= -.23820892E+04 E0= -.23820839E+04  d E =-.238209E+04  mag=     2.0000
  11 F= -.23823089E+04 E0= -.23823046E+04  d E =-.238231E+04  mag=     2.0000
  12 F= -.23823003E+04 E0= -.23822958E+04  d E =-.238230E+04  mag=     2.0000
  13 F= -.23823714E+04 E0= -.23823668E+04  d E =-.238237E+04  mag=     2.0000
  14 F= -.23823039E+04 E0= -.23822989E+04  d E =-.238230E+04  mag=     2.0000
  15 F= -.23823919E+04 E0= -.23823871E+04  d E =-.238239E+04  mag=     2.0000
  16 F= -.23823561E+04 E0= -.23823514E+04  d E =-.238236E+04  mag=     2.0000
  17 F= -.23824051E+04 E0= -.23824005E+04  d E =-.238241E+04  mag=     2.0000
  18 F= -.23824294E+04 E0= -.23824248E+04  d E =-.238243E+04  mag=     2.0000
  19 F= -.23824161E+04 E0= -.23824113E+04  d E =-.238242E+04  mag=     2.0000
  20 F= -.23823979E+04 E0= -.23823933E+04  d E =-.238240E+04  mag=     2.0000
  21 F= -.23802670E+04 E0= -.23802629E+04  d E =-.238027E+04  mag=     2.0000
  22 F= -.23823108E+04 E0= -.23823061E+04  d E =-.238231E+04  mag=     2.0000
  23 F= -.23824349E+04 E0= -.23824302E+04  d E =-.238243E+04  mag=     2.0000
  24 F= -.23824182E+04 E0= -.23824135E+04  d E =-.238242E+04  mag=     2.0000
  25 F= -.23822894E+04 E0= -.23822849E+04  d E =-.238229E+04  mag=     2.0000
   1 F= -.23823003E+04 E0= -.23822952E+04  d E =-.101936E-01  mag=     2.0000
   1 F= -.23824428E+04 E0= -.23824382E+04  d E =-.919411E-02  mag=     2.0000
   1 F= -.23824338E+04 E0= -.23824281E+04  d E =-.113482E-01  mag=    -0.7137
   1 F= -.23823136E+04 E0= -.23823078E+04  d E =-.238231E+04  mag=    -0.6307
   2 F= -.23824741E+04 E0= -.23824684E+04  d E =-.238247E+04  mag=    -0.6638
   3 F= -.23824620E+04 E0= -.23824560E+04  d E =-.238246E+04  mag=    -0.6447
   4 F= -.23822675E+04 E0= -.23822615E+04  d E =-.238227E+04  mag=    -0.4883
   5 F= -.23812126E+04 E0= -.23812069E+04  d E =-.238121E+04  mag=    -0.3763
   6 F= -.23821768E+04 E0= -.23821714E+04  d E =-.238218E+04  mag=    -0.4975
   7 F= -.23823714E+04 E0= -.23823656E+04  d E =-.238237E+04  mag=    -0.5182
   8 F= -.23821302E+04 E0= -.23821245E+04  d E =-.238213E+04  mag=    -0.4488
   9 F= -.23810572E+04 E0= -.23810519E+04  d E =-.238106E+04  mag=    -0.4354
  10 F= -.23805808E+04 E0= -.23805761E+04  d E =-.238058E+04  mag=    -0.4677
  11 F= -.23817692E+04 E0= -.23817644E+04  d E =-.238177E+04  mag=    -0.4334
  12 F= -.23814156E+04 E0= -.23814112E+04  d E =-.238142E+04  mag=    -0.4366
   1 F= -.23817931E+04 E0= -.23817886E+04  d E =-.902065E-02  mag=    -0.4175
   1 F= -.23824863E+04 E0= -.23824804E+04  d E =-.119036E-01  mag=    -0.6865

       N       E                     dE             d eps       ncg     rms          rms(c)
...
DAV:   3    -0.238252634395E+04   -0.20479E-01   -0.55227E-03  1256   0.112E-01    0.232E+00
DAV:   4    -0.238249228275E+04    0.34061E-01   -0.99554E-03  1208   0.117E-01    0.232E+00
DAV:   5    -0.238248595750E+04    0.63252E-02   -0.29566E-02  1368   0.170E-01    0.279E+00
DAV:   6    -0.238247804112E+04    0.79164E-02   -0.14502E-03  1072   0.500E-02    0.493E-01
DAV:   7    -0.238248772870E+04   -0.96876E-02   -0.78046E-03  1088   0.726E-02    0.113E+00
DAV:   8    -0.238248633687E+04    0.13918E-02   -0.86945E-04  1000   0.322E-02
   1 F= -.23824863E+04 E0= -.23824804E+04  d E =-.119036E-01  mag=    -0.6865

  free  energy   TOTEN  =     -2382.48633687 eV
  energy  without entropy=    -2382.47443326  energy(sigma->0) =    -2382.48038506
```

It has 2 holes more than the nominal charges would give. It started from the perfect crystal's positions, with the bonds round one or two ions bent to hold the extra charge, slightly shaken. In 43 steps F fell by 4.83 eV, E0 ended at −2382.4804 eV, and the largest force ended at 0.218 eV/Å. The cell's moment is −0.67 μB. The last 15 of those steps, a run of their own, and the second sampling of k took 316 min of wall time on 16 CPU cores.

Its atoms are O 1 to 72, K 73 to 80, Rb 81 to 88, Ta 89 to 111 and Au 112 to 119. These are the relaxed atoms nearest to the defect, and any others that moved far or hold much spin, with the moments that VASP found in their spheres.

| Atom | From the defect (Å) | Offset x, y, z (Å) | Moved (Å) | Moment (μB) |
|---|---|---|---|---|
| O45 | 2.02 | 1.23 −0.57 1.49 | 0.04 | −0.01 |
| O10 | 2.13 | 1.16 −0.95 −1.52 | 0.36 | 0.01 |
| O11 | 2.20 | 0.78 2.05 0.10 | 0.61 | −1.00 |
| O53 | 2.26 | −1.45 0.59 1.63 | 0.31 | −0.01 |
| O30 | 2.29 | −1.73 −0.23 −1.48 | 0.31 | 0.00 |
| O60 | 2.59 | −1.28 −2.12 0.74 | 0.21 | 0.00 |
| Ta110 | 3.09 | −2.29 −1.85 −0.93 | 0.16 | 0.00 |
| K73 | 3.09 | 3.03 0.52 −0.35 | 0.59 | 0.00 |
| Ta105 | 3.17 | −2.27 −0.94 2.00 | 0.13 | 0.00 |
| Rb84 | 3.21 | −2.25 2.28 −0.21 | 0.54 | 0.00 |
| Ta102 | 3.72 | 2.32 −0.50 2.86 | 0.12 | 0.00 |
| K78 | 3.73 | 1.09 −3.27 1.41 | 0.07 | 0.00 |
| Ta90 | 3.73 | 2.26 −2.25 −1.93 | 0.16 | 0.00 |
| O37 | 3.78 | −3.61 −1.03 0.45 | 0.10 | 0.00 |
| Rb85 | 4.77 | 2.87 3.66 1.06 | 0.33 | 0.00 |

VASP's levels round the last filled one were these, in eV.

```
 spin component 1
 k-point     1 :       0.2300    0.2700    0.2920
  band No.  band energies     occupation
    439       0.2271      1.00000
    440       0.2499      1.00000
    441       0.3139      1.00000
    442       0.5068      1.00000
    443       0.6114      1.00000
    444       0.6884      0.66298
    445       2.6080      0.00000
    446       3.2219      0.00000
    447       3.3977      0.00000
    448       3.4725      0.00000
    449       3.5262      0.00000
    450       3.5621      0.00000
 spin component 2
 k-point     1 :       0.2300    0.2700    0.2920
  band No.  band energies     occupation
    439      -0.0028      1.00000
    440       0.0202      1.00000
    441       0.1595      1.00000
    442       0.3281      1.00000
    443       0.3529      1.00000
    444       0.6704      0.95481
    445       0.6986      0.38222
    446       3.2277      0.00000
    447       3.3996      0.00000
    448       3.4778      0.00000
    449       3.5381      0.00000
    450       3.5667      0.00000
```

The mean potential at the atoms differs from the perfect cell's so that +0.061 eV is added to each, and the perfect cell's highest filled level, 0.980 eV, is taken away. The shares are from VASP's projections on the atoms.

| Spin | Band | Level (eV) | Filling | Atoms spanned | Largest shares |
|---|---|---|---|---|---|
| up | 444 | −0.23 | 0.66 | 1.4 | O11 84%, Rb82 4%, O53 3% |
| up | 445 | 1.69 | 0.00 | 1.4 | O11 85%, Rb82 4%, Rb85 3% |
| up | 446 | 2.30 | 0.00 | 11.1 | Ta99 19%, Ta97 13%, Ta96 12% |
| down | 444 | −0.25 | 0.95 | 10.1 | Au119 17%, Au118 16%, Au116 13% |
| down | 445 | −0.22 | 0.38 | 10.5 | Au115 17%, Au114 16%, Au112 13% |
| down | 446 | 2.31 | 0.00 | 11.1 | Ta99 18%, Ta97 13%, Ta96 12% |

Some of these orbitals are only partly filled, so a further distortion or another spin state could lower the energy.

VASP's potentials at the atoms were these, in eV.

```
       1 -77.2218       2 -77.1493       3 -77.8305       4 -77.6291       5 -77.9260
       6 -77.4398       7 -77.1349       8 -77.8716       9 -77.6845      10 -76.4004
      11 -76.6132      12 -77.5960      13 -77.7589      14 -76.2272      15 -77.3490
      16 -77.4435      17 -77.1940      18 -77.8510      19 -77.9746      20 -77.1882
      21 -77.6793      22 -77.5872      23 -77.0445      24 -77.1580      25 -77.9967
      26 -78.1286      27 -77.8245      28 -78.0803      29 -77.5514      30 -75.8608
      31 -77.4778      32 -76.2609      33 -77.8313      34 -78.1107      35 -78.0712
      36 -78.0888      37 -76.6293      38 -76.9334      39 -77.6717      40 -77.0945
      41 -77.7981      42 -77.2826      43 -76.2486      44 -77.7564      45 -76.4161
      46 -77.5739      47 -76.8752      48 -77.7014      49 -77.6444      50 -76.7355
      51 -77.4302      52 -77.2615      53 -76.0203      54 -77.7673      55 -77.7145
      56 -77.4547      57 -77.8014      58 -76.9901      59 -76.8843      60 -76.5501
      61 -77.9126      62 -77.9901      63 -77.5565      64 -77.9690      65 -77.4767
      66 -77.2888      67 -77.5373      68 -77.1630      69 -77.2883      70 -77.8384
      71 -77.8752      72 -77.7330      73 -14.3347      74 -14.8550      75 -14.7423
      76 -14.6116      77 -14.7700      78 -14.5728      79 -15.0277      80 -14.9769
      81 -15.3790      82 -15.5337      83 -15.2212      84 -14.8836      85 -15.5792
      86 -15.0615      87 -15.0123      88 -15.6038      89 -47.6242      90 -47.3728
      91 -48.0888      92 -46.8426      93 -48.1595      94 -48.3586      95 -47.5945
      96 -48.5136      97 -48.4152      98 -48.2011      99 -48.4758     100 -47.9393
     101 -48.0622     102 -47.2717     103 -47.6331     104 -47.4718     105 -47.1133
     106 -48.3603     107 -47.8234     108 -48.3590     109 -48.2900     110 -47.0881
     111 -48.1496     112 -76.9080     113 -76.8701     114 -76.8571     115 -76.9702
     116 -76.6600     117 -76.6386     118 -76.7433     119 -76.6860
```

The point-charge model gives +1.074 eV for the images. Beyond 4.97 Å the 86 far atoms' potentials differ from the model's by +0.055 V, with a scatter of 0.211 V. So E_corr = 1.074 − (−3)(0.055) = +1.239 eV.

E_defect − E_perfect = −2382.4804 − (−2449.9307) = 67.450 eV.

With the second sampling of k the same atoms gave this.

```
   1 F= -.23824844E+04 E0= -.23824793E+04  d E =-.101361E-01  mag=    -0.6649
```

There the difference is −2382.4793 − (−2449.9197) = 67.440 eV. The error bar is √(0.010² + 0.633² + 0.044²), which is rounded to 0.64 eV.

Against the pure elements, with E_F = 0, E_f = 67.450 + (1.239) + (−48.415) + (−3)(0.577) = 18.54 ± 0.64 eV. It becomes 18.54 + (−10.39) = 8.15 eV when K-rich and 18.54 + (−10.31) = 8.23 eV when K-poor.

##### Charge −4

VASP printed this energy after each step of the relaxation, in eV, and then these last iterations.

```
   1 F= -.23752348E+04 E0= -.23752335E+04  d E =-.278469E-02  mag=     1.0009
   1 F= -.23804414E+04 E0= -.23804414E+04  d E =-.238044E+04  mag=     1.0000
   2 F= -.23809602E+04 E0= -.23809602E+04  d E =-.238096E+04  mag=     1.0345
   3 F= -.23811996E+04 E0= -.23811996E+04  d E =-.238120E+04  mag=     1.0017
   4 F= -.23812368E+04 E0= -.23812368E+04  d E =-.238124E+04  mag=     0.9970
   5 F= -.23813694E+04 E0= -.23813694E+04  d E =-.238137E+04  mag=     1.0000
   6 F= -.23813472E+04 E0= -.23813472E+04  d E =-.238135E+04  mag=     0.9984
   7 F= -.23816020E+04 E0= -.23816020E+04  d E =-.238160E+04  mag=     0.9999
   8 F= -.23816838E+04 E0= -.23816838E+04  d E =-.238168E+04  mag=     0.9998
   9 F= -.23817060E+04 E0= -.23817060E+04  d E =-.238171E+04  mag=     0.9999
  10 F= -.23817467E+04 E0= -.23817467E+04  d E =-.238175E+04  mag=     1.0001
  11 F= -.23817608E+04 E0= -.23817608E+04  d E =-.238176E+04  mag=     1.0003
  12 F= -.23817999E+04 E0= -.23817999E+04  d E =-.238180E+04  mag=     1.0006
  13 F= -.23818008E+04 E0= -.23818008E+04  d E =-.238180E+04  mag=     0.9999
  14 F= -.23818322E+04 E0= -.23818322E+04  d E =-.238183E+04  mag=     1.0000
  15 F= -.23818336E+04 E0= -.23818336E+04  d E =-.238183E+04  mag=     1.0000
  16 F= -.23818471E+04 E0= -.23818471E+04  d E =-.238185E+04  mag=     1.0000
  17 F= -.23818464E+04 E0= -.23818464E+04  d E =-.238185E+04  mag=     1.0000
  18 F= -.23818519E+04 E0= -.23818519E+04  d E =-.238185E+04  mag=     1.0001
  19 F= -.23818504E+04 E0= -.23818504E+04  d E =-.238185E+04  mag=     0.9999
  20 F= -.23818529E+04 E0= -.23818529E+04  d E =-.238185E+04  mag=     1.0000
   1 F= -.23818519E+04 E0= -.23818519E+04  d E =-.212308E-45  mag=     1.0000

       N       E                     dE             d eps       ncg     rms          rms(c)
...
DAV:   3    -0.238184899490E+04    0.24455E+00   -0.68441E-01  2072   0.165E+00    0.798E-01
DAV:   4    -0.238185621111E+04   -0.72162E-02   -0.20509E-01  1936   0.711E-01    0.575E-01
DAV:   5    -0.238185385485E+04    0.23563E-02   -0.35664E-02  1904   0.340E-01    0.293E-01
DAV:   6    -0.238185306792E+04    0.78693E-03   -0.37803E-03  2032   0.142E-01    0.179E-01
DAV:   7    -0.238185214344E+04    0.92447E-03   -0.25138E-03  1960   0.155E-01    0.665E-02
DAV:   8    -0.238185192064E+04    0.22281E-03   -0.14131E-03  1584   0.918E-02
   1 F= -.23818519E+04 E0= -.23818519E+04  d E =-.212308E-45  mag=     1.0000

  free  energy   TOTEN  =     -2381.85192064 eV
  energy  without entropy=    -2381.85192064  energy(sigma->0) =    -2381.85192064
```

It has 1 hole more than the nominal charges would give. It started from the perfect crystal's positions, with the bonds round one or two ions bent to hold the extra charge, slightly shaken. In 22 steps F fell by 6.62 eV, E0 ended at −2381.8519 eV, and the largest force ended at 0.154 eV/Å. The cell's moment is 1.00 μB. The relaxation and the second sampling of k took 148 min of wall time on 16 CPU cores.

Its atoms are O 1 to 72, K 73 to 80, Rb 81 to 88, Ta 89 to 111 and Au 112 to 119. These are the relaxed atoms nearest to the defect, and any others that moved far or hold much spin, with the moments that VASP found in their spheres.

| Atom | From the defect (Å) | Offset x, y, z (Å) | Moved (Å) | Moment (μB) |
|---|---|---|---|---|
| O45 | 2.05 | 1.21 −0.57 1.55 | 0.08 | 0.00 |
| O10 | 2.11 | 1.08 −0.98 −1.53 | 0.36 | 0.00 |
| O30 | 2.30 | −1.79 −0.23 −1.43 | 0.34 | 0.00 |
| O53 | 2.30 | −1.50 0.56 1.65 | 0.36 | 0.00 |
| O11 | 2.56 | 0.76 2.43 0.32 | 1.06 | 0.75 |
| O60 | 2.62 | −1.30 −2.15 0.76 | 0.25 | 0.00 |
| K73 | 2.78 | 2.67 0.68 −0.32 | 0.99 | 0.01 |
| Ta110 | 3.11 | −2.30 −1.88 −0.91 | 0.16 | 0.00 |
| Rb84 | 3.18 | −2.17 2.32 −0.19 | 0.59 | −0.01 |
| Ta105 | 3.21 | −2.29 −0.98 2.03 | 0.10 | 0.00 |
| Ta90 | 3.70 | 2.25 −2.22 −1.93 | 0.21 | 0.00 |
| K78 | 3.72 | 1.07 −3.26 1.43 | 0.09 | 0.00 |
| Ta102 | 3.76 | 2.33 −0.47 2.91 | 0.13 | 0.00 |
| O37 | 3.82 | −3.63 −1.09 0.48 | 0.16 | 0.00 |
| Rb87 | 4.03 | −0.42 2.55 3.09 | 0.51 | 0.00 |
| O15 | 4.04 | 3.46 −2.04 −0.46 | 0.34 | 0.00 |
| O50 | 4.78 | −1.06 4.48 1.29 | 0.42 | 0.01 |
| O58 | 4.81 | −3.73 −0.04 3.02 | 0.36 | 0.00 |
| Rb85 | 4.93 | 2.99 3.79 1.00 | 0.50 | 0.00 |

VASP's levels round the last filled one were these, in eV.

```
 spin component 1
 k-point     1 :       0.2300    0.2700    0.2920
  band No.  band energies     occupation
    440       0.2203      1.00000
    441       0.3394      1.00000
    442       0.3620      1.00000
    443       0.4419      1.00000
    444       0.6447      1.00000
    445       0.7688      1.00000
    446       3.2193      0.00000
    447       3.3716      0.00000
    448       3.4615      0.00000
    449       3.5483      0.00000
    450       3.5627      0.00000
    451       3.6547      0.00000
 spin component 2
 k-point     1 :       0.2300    0.2700    0.2920
  band No.  band energies     occupation
    439       0.3445      1.00000
    440       0.4415      1.00000
    441       0.6445      1.00000
    442       0.7684      1.00000
    443       0.8355      1.00000
    444       0.9513      1.00000
    445       3.1100      0.00000
    446       3.2240      0.00000
    447       3.3742      0.00000
    448       3.4620      0.00000
    449       3.5483      0.00000
    450       3.5633      0.00000
```

The mean potential at the atoms differs from the perfect cell's so that +0.049 eV is added to each, and the perfect cell's highest filled level, 0.980 eV, is taken away. The shares are from VASP's projections on the atoms.

| Spin | Band | Level (eV) | Filling | Atoms spanned | Largest shares |
|---|---|---|---|---|---|
| up | 445 | −0.16 | 1.00 | 6 | Au115 26%, Au114 21%, Au112 17% |
| up | 446 | 2.29 | 0.00 | 11.3 | Ta99 17%, Ta96 14%, Ta97 12% |
| down | 444 | 0.02 | 1.00 | 1.4 | O11 83%, K73 4%, Rb85 3% |
| down | 445 | 2.18 | 0.00 | 1.6 | O11 78%, K73 4%, Rb85 3% |
| down | 446 | 2.29 | 0.00 | 11.8 | Ta99 17%, Ta96 12%, Ta97 12% |

VASP's potentials at the atoms were these, in eV.

```
       1 -77.2035       2 -77.1741       3 -77.8533       4 -77.6448       5 -77.8727
       6 -77.4296       7 -77.1920       8 -77.8911       9 -77.6944      10 -76.4773
      11 -75.3168      12 -77.5336      13 -77.7127      14 -76.2197      15 -77.4000
      16 -77.4629      17 -77.2215      18 -77.7957      19 -77.9436      20 -77.1877
      21 -77.6929      22 -77.6291      23 -77.1074      24 -77.1810      25 -77.9329
      26 -78.1200      27 -77.8580      28 -78.0576      29 -77.5282      30 -75.9047
      31 -77.4761      32 -76.2682      33 -77.8518      34 -78.0731      35 -78.0097
      36 -78.0384      37 -76.6799      38 -76.9207      39 -77.6980      40 -77.1268
      41 -77.8581      42 -77.2951      43 -76.2923      44 -77.7670      45 -76.4514
      46 -77.6182      47 -76.9251      48 -77.7324      49 -77.6795      50 -76.7046
      51 -77.4652      52 -77.2762      53 -76.1043      54 -77.7583      55 -77.7441
      56 -77.5013      57 -77.7957      58 -76.9864      59 -76.8488      60 -76.5942
      61 -77.9570      62 -78.0066      63 -77.5780      64 -77.9975      65 -77.4864
      66 -77.3179      67 -77.5345      68 -77.1888      69 -77.3494      70 -77.8609
      71 -77.8855      72 -77.7509      73 -14.2909      74 -14.9139      75 -14.7274
      76 -14.6476      77 -14.8012      78 -14.5356      79 -15.1592      80 -14.9955
      81 -15.4006      82 -15.4998      83 -15.2786      84 -14.7767      85 -15.5262
      86 -15.1485      87 -14.9856      88 -15.6975      89 -47.6447      90 -47.3861
      91 -48.0986      92 -46.9047      93 -48.2113      94 -48.3396      95 -47.6109
      96 -48.5218      97 -48.4215      98 -48.2570      99 -48.4418     100 -47.9701
     101 -48.0867     102 -47.3025     103 -47.6800     104 -47.4916     105 -47.1490
     106 -48.3833     107 -47.8763     108 -48.4008     109 -48.3113     110 -47.1454
     111 -48.1780     112 -76.5661     113 -76.5683     114 -76.4958     115 -76.5221
     116 -76.5867     117 -76.5290     118 -76.6387     119 -76.5857
```

The point-charge model gives +1.910 eV for the images. Beyond 4.97 Å the 86 far atoms' potentials differ from the model's by +0.021 V, with a scatter of 0.196 V. So E_corr = 1.910 − (−4)(0.021) = +1.996 eV.

E_defect − E_perfect = −2381.8519 − (−2449.9307) = 68.079 eV.

With the second sampling of k the same atoms gave this.

```
   1 F= -.23818374E+04 E0= -.23818374E+04  d E =-.325983E-16  mag=     1.0000
```

There the difference is −2381.8374 − (−2449.9197) = 68.082 eV. The error bar is √(0.004² + 0.786² + 0.003²), which is rounded to 0.79 eV.

Against the pure elements, with E_F = 0, E_f = 68.079 + (1.996) + (−48.415) + (−4)(0.577) = 19.35 ± 0.79 eV. It becomes 19.35 + (−10.39) = 8.96 eV when K-rich and 19.35 + (−10.31) = 9.04 eV when K-poor.

##### Charge −5

VASP printed this energy after each step of the relaxation, in eV, and then these last iterations.

```
   1 F= -.23714939E+04 E0= -.23714862E+04  d E =-.154191E-01
   1 F= -.23767410E+04 E0= -.23767355E+04  d E =-.237674E+04
   2 F= -.23774696E+04 E0= -.23774677E+04  d E =-.237747E+04
   3 F= -.23778621E+04 E0= -.23778608E+04  d E =-.237786E+04
   4 F= -.23781174E+04 E0= -.23781167E+04  d E =-.237812E+04
   5 F= -.23782318E+04 E0= -.23782317E+04  d E =-.237823E+04
   6 F= -.23783459E+04 E0= -.23783459E+04  d E =-.237835E+04
   7 F= -.23783607E+04 E0= -.23783607E+04  d E =-.237836E+04
   8 F= -.23784154E+04 E0= -.23784154E+04  d E =-.237842E+04
   9 F= -.23784882E+04 E0= -.23784882E+04  d E =-.237849E+04
  10 F= -.23785563E+04 E0= -.23785563E+04  d E =-.237856E+04
  11 F= -.23784948E+04 E0= -.23784948E+04  d E =-.237849E+04
  12 F= -.23786361E+04 E0= -.23786361E+04  d E =-.237864E+04
  13 F= -.23786669E+04 E0= -.23786669E+04  d E =-.237867E+04
  14 F= -.23787170E+04 E0= -.23787170E+04  d E =-.237872E+04
  15 F= -.23787480E+04 E0= -.23787480E+04  d E =-.237875E+04
  16 F= -.23787748E+04 E0= -.23787748E+04  d E =-.237877E+04
  17 F= -.23787675E+04 E0= -.23787675E+04  d E =-.237877E+04
  18 F= -.23787946E+04 E0= -.23787946E+04  d E =-.237879E+04
  19 F= -.23787549E+04 E0= -.23787549E+04  d E =-.237875E+04
  20 F= -.23788191E+04 E0= -.23788191E+04  d E =-.237882E+04
  21 F= -.23788190E+04 E0= -.23788190E+04  d E =-.237882E+04
  22 F= -.23788293E+04 E0= -.23788293E+04  d E =-.237883E+04
  23 F= -.23788030E+04 E0= -.23788030E+04  d E =-.237880E+04
  24 F= -.23788336E+04 E0= -.23788336E+04  d E =-.237883E+04
  25 F= -.23788305E+04 E0= -.23788305E+04  d E =-.237883E+04
  26 F= -.23788353E+04 E0= -.23788353E+04  d E =-.237884E+04
  27 F= -.23788294E+04 E0= -.23788294E+04  d E =-.237883E+04
  28 F= -.23788345E+04 E0= -.23788345E+04  d E =-.237883E+04
  29 F= -.23787588E+04 E0= -.23787588E+04  d E =-.237876E+04
  30 F= -.23788359E+04 E0= -.23788359E+04  d E =-.237884E+04
  31 F= -.23788301E+04 E0= -.23788301E+04  d E =-.237883E+04
   1 F= -.23788308E+04 E0= -.23788308E+04  d E =-.119258E-14

       N       E                     dE             d eps       ncg     rms          rms(c)
DAV:   1    -0.237883076402E+04   -0.23788E+04   -0.38187E-05   496   0.651E-03    0.666E-03
DAV:   2    -0.237883076547E+04   -0.14493E-05   -0.86507E-06   472   0.345E-03    0.679E-03
DAV:   3    -0.237883076576E+04   -0.29120E-06   -0.31060E-06   472   0.168E-03
   1 F= -.23788308E+04 E0= -.23788308E+04  d E =-.119258E-14

  free  energy   TOTEN  =     -2378.83076576 eV
  energy  without entropy=    -2378.83076576  energy(sigma->0) =    -2378.83076576
```

At this charge every ion could keep its nominal one. It started from the perfect crystal's positions, slightly shaken. In 33 steps F fell by 7.34 eV, E0 ended at −2378.8308 eV, and the largest force ended at 0.157 eV/Å. Its electrons are even in number, and this run had no unpaired spins. The relaxation and the second sampling of k took 113 min of wall time on 16 CPU cores.

Its atoms are O 1 to 72, K 73 to 80, Rb 81 to 88, Ta 89 to 111 and Au 112 to 119. These are the relaxed atoms nearest to the defect, and any others that moved far.

| Atom | From the defect (Å) | Offset x, y, z (Å) | Moved (Å) |
|---|---|---|---|
| O45 | 2.11 | 1.19 −0.62 1.63 | 0.15 |
| O10 | 2.12 | 1.04 −1.00 −1.55 | 0.37 |
| O30 | 2.31 | −1.81 −0.26 −1.42 | 0.36 |
| O53 | 2.36 | −1.57 0.60 1.66 | 0.41 |
| K73 | 2.59 | 2.46 0.76 −0.27 | 1.22 |
| O60 | 2.63 | −1.32 −2.14 0.78 | 0.26 |
| O11 | 2.81 | 0.88 2.67 0.21 | 1.21 |
| Rb84 | 3.01 | −1.82 2.38 −0.30 | 0.95 |
| Ta110 | 3.12 | −2.31 −1.91 −0.89 | 0.16 |
| Ta105 | 3.23 | −2.32 −0.95 2.04 | 0.09 |
| Ta90 | 3.70 | 2.27 −2.21 −1.92 | 0.22 |
| K78 | 3.73 | 1.02 −3.29 1.43 | 0.12 |
| Rb87 | 3.74 | −0.04 2.51 2.77 | 0.99 |
| Ta102 | 3.81 | 2.36 −0.51 2.95 | 0.09 |
| O15 | 4.01 | 3.43 −2.03 −0.43 | 0.36 |
| O52 | 4.68 | 3.74 −1.60 2.30 | 0.33 |
| O58 | 4.84 | −3.77 −0.06 3.05 | 0.40 |
| O50 | 4.92 | −1.20 4.56 1.40 | 0.59 |
| Rb85 | 4.98 | 3.03 3.85 0.89 | 0.58 |
| O32 | 5.17 | −3.42 −3.02 2.43 | 0.31 |
| Rb88 | 6.80 | 6.45 2.15 0.09 | 0.36 |

VASP's levels round the last filled one were these, in eV.

```
 k-point     1 :       0.2300    0.2700    0.2920
  band No.  band energies     occupation
    440       0.3920      2.00000
    441       0.5595      2.00000
    442       0.7170      2.00000
    443       2.7251      2.00000
    444       2.8193      2.00000
    445       2.9394      2.00000
    446       3.1928      0.00000
    447       3.3487      0.00000
    448       3.3976      0.00000
    449       3.4951      0.00000
    450       3.5044      0.00000
    451       3.6112      0.00000
```

The mean potential at the atoms differs from the perfect cell's so that +0.053 eV is added to each, and the perfect cell's highest filled level, 0.980 eV, is taken away. The shares are from VASP's projections on the atoms.

| Band | Level (eV) | Filling | Atoms spanned | Largest shares |
|---|---|---|---|---|
| 443 | 1.80 | 1.00 | 1.7 | O11 75%, Rb82 8%, Rb85 7% |
| 444 | 1.89 | 1.00 | 1.7 | O11 75%, Rb85 7%, K73 7% |
| 445 | 2.01 | 1.00 | 1.6 | O11 79%, Rb82 5%, K73 4% |
| 446 | 2.27 | 0.00 | 11.1 | Ta99 19%, Ta97 13%, Ta96 11% |

VASP's potentials at the atoms were these, in eV.

```
       1 -77.1846       2 -77.1698       3 -77.9139       4 -77.6274       5 -77.9489
       6 -77.4813       7 -77.2282       8 -77.9423       9 -77.7541      10 -76.4919
      11 -72.4571      12 -77.5780      13 -77.7632      14 -76.3059      15 -77.4145
      16 -77.5309      17 -77.2561      18 -77.8403      19 -78.0020      20 -77.2416
      21 -77.7179      22 -77.6723      23 -77.1474      24 -77.2053      25 -77.9473
      26 -78.1626      27 -77.8400      28 -78.0943      29 -77.5994      30 -75.9610
      31 -77.5191      32 -76.3607      33 -77.8604      34 -78.1325      35 -78.0642
      36 -78.1041      37 -76.7727      38 -76.9628      39 -77.7491      40 -77.1923
      41 -77.9548      42 -77.3081      43 -76.3957      44 -77.8148      45 -76.5069
      46 -77.6684      47 -76.9687      48 -77.7727      49 -77.7424      50 -76.6909
      51 -77.5367      52 -77.3385      53 -76.2173      54 -77.8606      55 -77.8272
      56 -77.5627      57 -77.8678      58 -77.0399      59 -76.8572      60 -76.7024
      61 -78.0135      62 -78.0836      63 -77.6688      64 -78.0805      65 -77.5427
      66 -77.3198      67 -77.5573      68 -77.2028      69 -77.4158      70 -77.9379
      71 -77.9623      72 -77.8309      73 -13.6025      74 -14.9763      75 -14.8256
      76 -14.7455      77 -14.8623      78 -14.4943      79 -15.2624      80 -15.0380
      81 -15.4580      82 -14.8216      83 -15.3519      84 -14.4634      85 -14.9018
      86 -15.2704      87 -14.5813      88 -15.7477      89 -47.6953      90 -47.4246
      91 -48.1612      92 -47.0077      93 -48.2229      94 -48.3769      95 -47.6658
      96 -48.5270      97 -48.4816      98 -48.1922      99 -48.4883     100 -47.9705
     101 -48.1476     102 -47.3544     103 -47.7319     104 -47.5106     105 -47.2518
     106 -48.4543     107 -47.8901     108 -48.4876     109 -48.3656     110 -47.2289
     111 -48.2648     112 -76.6039     113 -76.6407     114 -76.5537     115 -76.5947
     116 -76.6893     117 -76.5686     118 -76.7327     119 -76.7127
```

O11, 2.8 Å away, lies 3.8 V from the far atoms' median. So the alignment leaves out O7 and Rb85.

The point-charge model gives +2.985 eV for the images. Beyond 4.97 Å the 85 remaining far atoms' potentials differ from the model's by +0.036 V, with a scatter of 0.191 V. So E_corr = 2.985 − (−5)(0.036) = +3.164 eV.

E_defect − E_perfect = −2378.8308 − (−2449.9307) = 71.100 eV.

With the second sampling of k the same atoms gave this.

```
   1 F= -.23788138E+04 E0= -.23788138E+04  d E =-.113539E-12
```

There the difference is −2378.8138 − (−2449.9197) = 71.106 eV. The error bar is √(0.006² + 0.954² + 0.011²), which is rounded to 0.96 eV.

Against the pure elements, with E_F = 0, E_f = 71.100 + (3.164) + (−48.415) + (−5)(0.577) = 22.96 ± 0.96 eV. It becomes 22.96 + (−10.39) = 12.57 eV when K-rich and 22.96 + (−10.31) = 12.65 eV when K-poor.

##### Its transition levels

Its lowest states cross where E_F = (19.35 − (18.54))/1 = 0.81 eV, from −3 to −4. This leaves out charge −2, for which no run reached a usable energy, and which could add a level or replace one.

#### The Ta interstitial, from void 1

##### Charge +5

VASP printed this energy after each step of the relaxation, in eV, and then these last iterations.

```
   1 F= -.25057617E+04 E0= -.25057526E+04  d E =-.183372E-01
   1 F= -.25066676E+04 E0= -.25066570E+04  d E =-.250667E+04
   2 F= -.25075605E+04 E0= -.25075605E+04  d E =-.250756E+04
   3 F= -.25080160E+04 E0= -.25080160E+04  d E =-.250802E+04
   4 F= -.25082768E+04 E0= -.25082768E+04  d E =-.250828E+04
   5 F= -.25084216E+04 E0= -.25084216E+04  d E =-.250842E+04
   6 F= -.25082503E+04 E0= -.25082503E+04  d E =-.250825E+04
   7 F= -.25085461E+04 E0= -.25085461E+04  d E =-.250855E+04
   8 F= -.25085366E+04 E0= -.25085366E+04  d E =-.250854E+04
   9 F= -.25086869E+04 E0= -.25086869E+04  d E =-.250869E+04
  10 F= -.25087114E+04 E0= -.25087114E+04  d E =-.250871E+04
  11 F= -.25088082E+04 E0= -.25088082E+04  d E =-.250881E+04
  12 F= -.25087917E+04 E0= -.25087917E+04  d E =-.250879E+04
  13 F= -.25088433E+04 E0= -.25088433E+04  d E =-.250884E+04
  14 F= -.25088299E+04 E0= -.25088299E+04  d E =-.250883E+04
  15 F= -.25088681E+04 E0= -.25088681E+04  d E =-.250887E+04
  16 F= -.25088588E+04 E0= -.25088588E+04  d E =-.250886E+04
  17 F= -.25088749E+04 E0= -.25088749E+04  d E =-.250887E+04
  18 F= -.25088734E+04 E0= -.25088734E+04  d E =-.250887E+04
  19 F= -.25088772E+04 E0= -.25088772E+04  d E =-.250888E+04
   1 F= -.25088765E+04 E0= -.25088765E+04  d E =-.103106E-31

       N       E                     dE             d eps       ncg     rms          rms(c)
...
DAV:   4    -0.250888233317E+04    0.20309E-01   -0.28927E-01  1176   0.122E+00    0.634E-01
DAV:   5    -0.250887909871E+04    0.32345E-02   -0.53245E-02  1152   0.425E-01    0.403E-01
DAV:   6    -0.250887720969E+04    0.18890E-02   -0.21642E-02   960   0.242E-01    0.192E-01
DAV:   7    -0.250887683324E+04    0.37645E-03   -0.18219E-03   960   0.995E-02    0.119E-01
DAV:   8    -0.250887644963E+04    0.38361E-03   -0.31694E-03  1048   0.161E-01    0.632E-02
DAV:   9    -0.250887652010E+04   -0.70470E-04   -0.14180E-03   840   0.687E-02
   1 F= -.25088765E+04 E0= -.25088765E+04  d E =-.103106E-31

  free  energy   TOTEN  =     -2508.87652010 eV
  energy  without entropy=    -2508.87652010  energy(sigma->0) =    -2508.87652010
```

At this charge every ion could keep its nominal one. It started from PET-MAD's structure, slightly shaken. In 21 steps F fell by 3.11 eV, E0 ended at −2508.8765 eV, and the largest force ended at 0.054 eV/Å. Its electrons are even in number, and this run had no unpaired spins. The relaxation and the second sampling of k took 97 min of wall time on 16 CPU cores.

Its atoms are O 1 to 72, K 73 to 80, Rb 81 to 88, Ta 89 to 113 and Au 114 to 121. These are the relaxed atoms nearest to the defect, and any others that moved far.

| Atom | From the defect (Å) | Offset x, y, z (Å) | Moved (Å) |
|---|---|---|---|
| Ta113 (the defect's) | 0.00 | 0.00 0.00 0.00 |  |
| O30 | 1.86 | −1.55 −0.58 0.85 | 0.59 |
| O11 | 1.91 | 0.25 1.10 1.54 | 1.05 |
| O10 | 1.95 | 0.98 −1.29 1.10 | 0.48 |
| O26 | 2.02 | −0.58 0.24 −1.92 | 0.56 |
| Au116 | 2.61 | 0.20 −1.77 −1.91 | 0.36 |
| Au114 | 2.76 | 2.48 0.46 −1.14 | 0.09 |
| Ta92 | 2.91 | −0.05 −0.46 2.88 | 0.24 |
| O8 | 3.22 | 1.51 2.01 −2.03 | 0.10 |
| O5 | 3.53 | 3.31 −1.20 −0.31 | 0.04 |
| O25 | 3.56 | 1.09 −3.26 −0.94 | 0.13 |
| Rb82 | 3.62 | 1.10 3.42 0.40 | 0.42 |
| Ta90 | 3.72 | 2.41 −2.73 0.79 | 0.12 |
| O40 | 3.76 | −1.23 −3.46 0.79 | 0.07 |
| Ta111 | 3.81 | −2.56 −2.37 1.54 | 0.30 |
| K76 | 3.85 | −3.80 0.58 −0.27 | 1.32 |
| O60 | 3.89 | −1.01 −2.08 3.13 | 0.32 |
| O45 | 4.29 | 1.37 −0.62 4.02 | 0.35 |

These pairs are much closer than any of their kind in the perfect crystal: Au–Ta at 2.61 Å and Au–Ta at 2.76 Å.

VASP's levels round the last filled one were these, in eV.

```
 k-point     1 :       0.2300    0.2700    0.2920
  band No.  band energies     occupation
    446       0.1612      2.00000
    447       0.2066      2.00000
    448       0.4329      2.00000
    449       0.6065      2.00000
    450       0.9259      2.00000
    451       1.2548      2.00000
    452       2.6403      0.00000
    453       2.9647      0.00000
    454       3.2105      0.00000
    455       3.4262      0.00000
    456       3.5648      0.00000
    457       3.6646      0.00000
```

The mean potential at the atoms differs from the perfect cell's so that −0.026 eV is added to each, and the perfect cell's highest filled level, 0.980 eV, is taken away. The shares are from VASP's projections on the atoms.

| Band | Level (eV) | Filling | Atoms spanned | Largest shares |
|---|---|---|---|---|
| 451 | 0.25 | 1.00 | 5.6 | Au120 25%, Au121 22%, Au119 18% |
| 452 | 1.63 | 0.00 | 3 | Ta113 56%, Au116 12%, Ta92 5% |
| 453 | 1.96 | 0.00 | 3.1 | Ta113 56%, Au116 9%, O30 5% |
| 454 | 2.20 | 0.00 | 5 | Ta113 41%, Ta92 11%, Ta97 8% |

VASP's potentials at the atoms were these, in eV.

```
       1 -76.7111       2 -76.5659       3 -77.4377       4 -77.0946       5 -77.7574
       6 -77.1242       7 -76.8015       8 -77.6774       9 -77.2902      10 -78.6404
      11 -78.2857      12 -77.8177      13 -77.7139      14 -76.7326      15 -77.5906
      16 -77.4749      17 -76.7461      18 -77.5118      19 -77.7160      20 -77.3107
      21 -77.4799      22 -77.1036      23 -76.6145      24 -76.6499      25 -77.8875
      26 -78.6831      27 -77.5208      28 -77.7594      29 -77.3062      30 -78.5484
      31 -77.1703      32 -77.3240      33 -77.3301      34 -77.6722      35 -77.8732
      36 -77.7164      37 -77.1061      38 -76.6874      39 -77.4447      40 -77.3282
      41 -77.4387      42 -77.1174      43 -77.3997      44 -77.4392      45 -78.4095
      46 -77.2217      47 -76.3266      48 -77.2292      49 -77.3383      50 -76.3960
      51 -77.3694      52 -77.4141      53 -77.9340      54 -77.5148      55 -77.4962
      56 -77.0156      57 -77.3210      58 -77.6686      59 -76.6682      60 -77.9593
      61 -77.5100      62 -77.6252      63 -77.4638      64 -77.5668      65 -77.1765
      66 -76.8538      67 -77.1630      68 -76.8387      69 -77.6242      70 -77.7225
      71 -77.5865      72 -77.9701      73 -14.3200      74 -14.1080      75 -14.2450
      76 -14.4222      77 -14.3107      78 -14.3648      79 -14.3158      80 -14.1535
      81 -14.8310      82 -14.5715      83 -14.4892      84 -14.9156      85 -15.1127
      86 -14.6263      87 -14.5223      88 -14.8114      89 -47.5213      90 -48.1180
      91 -47.8885      92 -48.5804      93 -47.4451      94 -47.7281      95 -47.9939
      96 -47.4513      97 -48.5467      98 -48.0611      99 -47.6728     100 -48.1323
     101 -47.3321     102 -47.8286     103 -48.0955     104 -47.0975     105 -47.1458
     106 -48.1015     107 -47.9179     108 -47.3599     109 -48.0550     110 -48.0271
     111 -47.9663     112 -47.9740     113 -49.1944     114 -77.4222     115 -76.4645
     116 -77.5436     117 -76.4218     118 -75.9510     119 -75.9016     120 -75.9474
     121 -76.0393
```

The point-charge model gives +2.985 eV for the images. Beyond 4.97 Å the 88 far atoms' potentials differ from the model's by +0.015 V, with a scatter of 0.188 V. So E_corr = 2.985 − (+5)(0.015) = +2.908 eV.

E_defect − E_perfect = −2508.8765 − (−2449.9307) = −58.946 eV.

With the second sampling of k the same atoms gave this.

```
   1 F= -.25088551E+04 E0= -.25088551E+04  d E =-.143654E-31
```

There the difference is −2508.8551 − (−2449.9197) = −58.935 eV. The error bar is √(0.010² + 0.940² + 0.002²), which is rounded to 0.94 eV.

Against the pure elements, with E_F = 0, E_f = −58.946 + (2.908) − (−48.415) + (+5)(0.577) = −4.74 ± 0.94 eV. It becomes −4.74 − (−10.39) = 5.66 eV when K-rich and −4.74 − (−10.31) = 5.57 eV when K-poor.

##### Charge +4

VASP printed this energy after each step of the relaxation, in eV, and then these last iterations.

```
   1 F= -.25046532E+04 E0= -.25046491E+04  d E =-.834280E-02  mag=    -0.6834
   1 F= -.25055655E+04 E0= -.25055599E+04  d E =-.250557E+04  mag=    -0.0537
   2 F= -.25063104E+04 E0= -.25063103E+04  d E =-.250631E+04  mag=     0.8206
   3 F= -.25062150E+04 E0= -.25062150E+04  d E =-.250621E+04  mag=     0.9292
   4 F= -.25066908E+04 E0= -.25066908E+04  d E =-.250669E+04  mag=     1.0032
   5 F= -.25067894E+04 E0= -.25067894E+04  d E =-.250679E+04  mag=     1.0021
   6 F= -.25067936E+04 E0= -.25067936E+04  d E =-.250679E+04  mag=     1.0002
   7 F= -.25068791E+04 E0= -.25068791E+04  d E =-.250688E+04  mag=     1.0002
   8 F= -.25068590E+04 E0= -.25068590E+04  d E =-.250686E+04  mag=     0.9990
   9 F= -.25069152E+04 E0= -.25069152E+04  d E =-.250692E+04  mag=     1.0008
  10 F= -.25069007E+04 E0= -.25069007E+04  d E =-.250690E+04  mag=     1.0005
  11 F= -.25069265E+04 E0= -.25069265E+04  d E =-.250693E+04  mag=     1.0004
  12 F= -.25069199E+04 E0= -.25069199E+04  d E =-.250692E+04  mag=     0.9997
  13 F= -.25069317E+04 E0= -.25069317E+04  d E =-.250693E+04  mag=     1.0004
  14 F= -.25069277E+04 E0= -.25069277E+04  d E =-.250693E+04  mag=     0.9991
  15 F= -.25069335E+04 E0= -.25069335E+04  d E =-.250693E+04  mag=     0.9997
  16 F= -.25069325E+04 E0= -.25069325E+04  d E =-.250693E+04  mag=     1.0001
  17 F= -.25069342E+04 E0= -.25069342E+04  d E =-.250693E+04  mag=     1.0002
   1 F= -.25069339E+04 E0= -.25069339E+04  d E =-.198937E-38  mag=     1.0000

       N       E                     dE             d eps       ncg     rms          rms(c)
...
DAV:   4    -0.250693727499E+04    0.80374E-02   -0.74268E-02  2384   0.682E-01    0.324E-01
DAV:   5    -0.250693597291E+04    0.13021E-02   -0.14937E-02  2032   0.227E-01    0.236E-01
DAV:   6    -0.250693467445E+04    0.12985E-02   -0.71988E-03  1800   0.152E-01    0.116E-01
DAV:   7    -0.250693421909E+04    0.45536E-03   -0.11592E-03  1496   0.931E-02    0.693E-02
DAV:   8    -0.250693385467E+04    0.36443E-03   -0.21030E-03  1872   0.139E-01    0.484E-02
DAV:   9    -0.250693390466E+04   -0.49998E-04   -0.14092E-03  1592   0.697E-02
   1 F= -.25069339E+04 E0= -.25069339E+04  d E =-.198937E-38  mag=     1.0000

  free  energy   TOTEN  =     -2506.93390466 eV
  energy  without entropy=    -2506.93390466  energy(sigma->0) =    -2506.93390466
```

It has 1 electron more than the nominal charges would give. It started from PET-MAD's structure, with the bonds round one or two ions bent to hold the extra charge, slightly shaken. In 19 steps F fell by 2.28 eV, E0 ended at −2506.9339 eV, and the largest force ended at 0.055 eV/Å. The cell's moment is 1.00 μB. The relaxation and the second sampling of k took 137 min of wall time on 16 CPU cores.

Its atoms are O 1 to 72, K 73 to 80, Rb 81 to 88, Ta 89 to 113 and Au 114 to 121. These are the relaxed atoms nearest to the defect, and any others that moved far or hold much spin, with the moments that VASP found in their spheres.

| Atom | From the defect (Å) | Offset x, y, z (Å) | Moved (Å) | Moment (μB) |
|---|---|---|---|---|
| Ta113 (the defect's) | 0.00 | 0.00 0.00 0.00 |  | 0.08 |
| O30 | 1.88 | −1.48 −0.60 0.98 | 0.62 | 0.00 |
| O26 | 1.88 | −0.64 0.93 −1.50 | 1.13 | 0.02 |
| O11 | 1.96 | 0.33 1.06 1.62 | 1.13 | 0.02 |
| O10 | 2.09 | 1.07 −1.29 1.25 | 0.43 | 0.00 |
| Au116 | 2.66 | 0.17 −1.80 −1.96 | 0.57 | 0.29 |
| Au114 | 2.78 | 2.54 0.55 −1.00 | 0.08 | 0.01 |
| Ta92 | 2.96 | 0.07 −0.45 2.92 | 0.28 | 0.00 |
| O8 | 3.32 | 1.65 2.12 −1.94 | 0.12 | 0.00 |
| O25 | 3.48 | 1.23 −3.18 −0.71 | 0.12 | 0.13 |
| O5 | 3.56 | 3.38 −1.10 −0.15 | 0.06 | 0.00 |
| K76 | 3.65 | −3.59 0.64 −0.21 | 1.19 | 0.00 |
| Rb82 | 3.66 | 1.12 3.44 0.53 | 0.33 | 0.00 |
| Ta97 | 3.69 | 0.06 1.71 −3.27 | 0.14 | 0.00 |
| Ta111 | 3.80 | −2.48 −2.35 1.67 | 0.34 | 0.00 |
| O45 | 4.41 | 1.46 −0.59 4.12 | 0.32 | 0.00 |

These pairs are much closer than any of their kind in the perfect crystal: Au–Ta at 2.66 Å and Au–Ta at 2.78 Å.

VASP's levels round the last filled one were these, in eV.

```
 spin component 1
 k-point     1 :       0.2300    0.2700    0.2920
  band No.  band energies     occupation
    447       0.1558      1.00000
    448       0.3791      1.00000
    449       0.4381      1.00000
    450       0.8712      1.00000
    451       1.2015      1.00000
    452       1.3057      1.00000
    453       3.1107      0.00000
    454       3.2708      0.00000
    455       3.3396      0.00000
    456       3.5761      0.00000
    457       3.6208      0.00000
    458       3.7029      0.00000
 spin component 2
 k-point     1 :       0.2300    0.2700    0.2920
  band No.  band energies     occupation
    446       0.1193      1.00000
    447       0.1573      1.00000
    448       0.3802      1.00000
    449       0.6768      1.00000
    450       0.8715      1.00000
    451       1.2027      1.00000
    452       2.0999      0.00000
    453       3.1787      0.00000
    454       3.3428      0.00000
    455       3.4211      0.00000
    456       3.5940      0.00000
    457       3.6362      0.00000
```

The mean potential at the atoms differs from the perfect cell's so that −0.043 eV is added to each, and the perfect cell's highest filled level, 0.980 eV, is taken away. The shares are from VASP's projections on the atoms.

| Spin | Band | Level (eV) | Filling | Atoms spanned | Largest shares |
|---|---|---|---|---|---|
| up | 451 | 0.18 | 1.00 | 5.7 | Au120 24%, Au121 22%, Au119 18% |
| up | 452 | 0.28 | 1.00 | 6 | Au116 33%, Au115 17%, Ta113 9% |
| up | 453 | 2.09 | 0.00 | 2.6 | Ta113 61%, Ta92 7%, Au116 6% |
| up | 454 | 2.25 | 0.00 | 4.9 | Ta113 42%, Ta97 14%, Au116 6% |
| up | 455 | 2.32 | 0.00 | 8.7 | Ta113 28%, Au114 11%, Ta97 10% |
| down | 451 | 0.18 | 1.00 | 5.6 | Au120 24%, Au121 23%, Au119 18% |
| down | 452 | 1.08 | 0.00 | 5 | Au116 40%, Ta113 13%, O25 12% |
| down | 453 | 2.16 | 0.00 | 2.7 | Ta113 60%, Ta92 8%, Au116 5% |
| down | 454 | 2.32 | 0.00 | 7.6 | Ta113 32%, Au114 13%, Ta92 6% |

VASP's potentials at the atoms were these, in eV.

```
       1 -76.7059       2 -76.6145       3 -77.4241       4 -77.1282       5 -77.6285
       6 -77.1034       7 -76.8395       8 -77.6698       9 -77.3188      10 -78.0360
      11 -77.8748      12 -77.6831      13 -77.5838      14 -76.7182      15 -77.4343
      16 -77.4489      17 -76.7839      18 -77.4424      19 -77.6555      20 -77.2089
      21 -77.4885      22 -77.1643      23 -76.6585      24 -76.6908      25 -77.5563
      26 -78.1927      27 -77.4510      28 -77.6814      29 -77.3096      30 -78.3337
      31 -77.0994      32 -77.2836      33 -77.3425      34 -77.6553      35 -77.8339
      36 -77.6876      37 -77.0851      38 -76.6848      39 -77.4515      40 -77.3314
      41 -77.4735      42 -77.1623      43 -77.3425      44 -77.4903      45 -78.3253
      46 -77.2618      47 -76.3916      48 -77.2713      49 -77.3733      50 -76.4347
      51 -77.3895      52 -77.4215      53 -77.7450      54 -77.5328      55 -77.5104
      56 -77.0573      57 -77.3498      58 -77.6488      59 -76.6942      60 -77.8031
      61 -77.5477      62 -77.6780      63 -77.4995      64 -77.6060      65 -77.2169
      66 -76.8994      67 -77.1995      68 -76.8661      69 -77.6132      70 -77.7303
      71 -77.6285      72 -77.9653      73 -14.3452      74 -14.1674      75 -14.3159
      76 -14.3525      77 -14.3648      78 -14.4028      79 -14.2428      80 -14.2476
      81 -14.9457      82 -14.6109      83 -14.4789      84 -14.9280      85 -15.1810
      86 -14.7370      87 -14.6194      88 -14.8859      89 -47.5563      90 -47.9934
      91 -47.8892      92 -48.4564      93 -47.4574      94 -47.8160      95 -47.9491
      96 -47.4900      97 -48.5888      98 -48.0476      99 -47.7157     100 -48.1145
     101 -47.3794     102 -47.8746     103 -48.1346     104 -47.1556     105 -47.1834
     106 -48.1227     107 -47.9681     108 -47.4112     109 -48.1064     110 -48.0545
     111 -47.9775     112 -48.0001     113 -48.6844     114 -77.3682     115 -76.5162
     116 -76.6498     117 -76.4346     118 -76.0165     119 -75.9653     120 -76.0249
     121 -76.0936
```

The point-charge model gives +1.910 eV for the images. Beyond 4.97 Å the 86 far atoms' potentials differ from the model's by +0.007 V, with a scatter of 0.160 V. So E_corr = 1.910 − (+4)(0.007) = +1.881 eV.

E_defect − E_perfect = −2506.9339 − (−2449.9307) = −57.003 eV.

With the second sampling of k the same atoms gave this.

```
   1 F= -.25069283E+04 E0= -.25069283E+04  d E =-.461838E-24  mag=     1.0000
```

There the difference is −2506.9283 − (−2449.9197) = −57.009 eV. The error bar is √(0.005² + 0.642² + 0.001²), which is rounded to 0.64 eV.

Against the pure elements, with E_F = 0, E_f = −57.003 + (1.881) − (−48.415) + (+4)(0.577) = −4.40 ± 0.64 eV. It becomes −4.40 − (−10.39) = 5.99 eV when K-rich and −4.40 − (−10.31) = 5.91 eV when K-poor.

##### Charge +3

VASP printed this energy after each step of the relaxation, in eV, and then these last iterations.

```
   1 F= -.25025902E+04 E0= -.25025902E+04  d E =-.743927E-13  mag=     0.0000
   1 F= -.25046222E+04 E0= -.25046222E+04  d E =-.250462E+04  mag=     0.0000
   2 F= -.25045244E+04 E0= -.25045244E+04  d E =-.250452E+04  mag=     0.0000
   3 F= -.25050304E+04 E0= -.25050304E+04  d E =-.250503E+04  mag=     0.0000
   4 F= -.25049879E+04 E0= -.25049879E+04  d E =-.250499E+04  mag=     0.0000
   5 F= -.25052332E+04 E0= -.25052332E+04  d E =-.250523E+04  mag=    -0.0000
   6 F= -.25051552E+04 E0= -.25051552E+04  d E =-.250516E+04  mag=     0.0000
   7 F= -.25052929E+04 E0= -.25052929E+04  d E =-.250529E+04  mag=    -0.0000
   8 F= -.25052686E+04 E0= -.25052686E+04  d E =-.250527E+04  mag=     0.0000
   9 F= -.25053112E+04 E0= -.25053112E+04  d E =-.250531E+04  mag=     0.0000
  10 F= -.25053067E+04 E0= -.25053067E+04  d E =-.250531E+04  mag=     0.0000
  11 F= -.25053188E+04 E0= -.25053188E+04  d E =-.250532E+04  mag=    -0.0000
  12 F= -.25053132E+04 E0= -.25053132E+04  d E =-.250531E+04  mag=     0.0000
  13 F= -.25053211E+04 E0= -.25053211E+04  d E =-.250532E+04  mag=    -0.0000
  14 F= -.25053192E+04 E0= -.25053192E+04  d E =-.250532E+04  mag=    -0.0000
  15 F= -.25053225E+04 E0= -.25053225E+04  d E =-.250532E+04  mag=    -0.0000
  16 F= -.25053219E+04 E0= -.25053219E+04  d E =-.250532E+04  mag=     0.0000
  17 F= -.25053228E+04 E0= -.25053228E+04  d E =-.250532E+04  mag=     0.0000
   1 F= -.25053225E+04 E0= -.25053225E+04  d E =-.633198E-37  mag=    -0.0000

       N       E                     dE             d eps       ncg     rms          rms(c)
...
DAV:   3    -0.250532785740E+04    0.12651E-01   -0.25267E-02  2416   0.451E-01    0.395E-01
DAV:   4    -0.250532400939E+04    0.38480E-02   -0.37848E-02  2448   0.480E-01    0.234E-01
DAV:   5    -0.250532351921E+04    0.49018E-03   -0.80391E-03  2016   0.161E-01    0.164E-01
DAV:   6    -0.250532299982E+04    0.51939E-03   -0.31002E-03  1744   0.937E-02    0.781E-02
DAV:   7    -0.250532273565E+04    0.26417E-03   -0.30081E-04  1072   0.587E-02    0.460E-02
DAV:   8    -0.250532252240E+04    0.21326E-03   -0.71295E-04  1296   0.899E-02
   1 F= -.25053225E+04 E0= -.25053225E+04  d E =-.633198E-37  mag=    -0.0000

  free  energy   TOTEN  =     -2505.32252240 eV
  energy  without entropy=    -2505.32252240  energy(sigma->0) =    -2505.32252240
```

It has 2 electrons more than the nominal charges would give. It started from PET-MAD's structure, with the bonds round one or two ions bent to hold the extra charge, slightly shaken. In 19 steps F fell by 2.73 eV, E0 ended at −2505.3225 eV, and the largest force ended at 0.036 eV/Å. The cell's moment is 0.00 μB. The relaxation and the second sampling of k took 72 min of wall time on 16 CPU cores.

Its atoms are O 1 to 72, K 73 to 80, Rb 81 to 88, Ta 89 to 113 and Au 114 to 121. These are the relaxed atoms nearest to the defect, and any others that moved far or hold much spin, with the moments that VASP found in their spheres.

| Atom | From the defect (Å) | Offset x, y, z (Å) | Moved (Å) | Moment (μB) |
|---|---|---|---|---|
| Ta113 (the defect's) | 0.00 | 0.00 0.00 0.00 |  | 0.00 |
| O26 | 1.83 | −0.70 1.15 −1.25 | 1.62 | 0.00 |
| O30 | 1.88 | −1.44 −0.65 1.02 | 0.49 | 0.00 |
| O11 | 1.99 | 0.47 0.95 1.68 | 0.97 | 0.00 |
| O10 | 2.18 | 1.11 −1.42 1.22 | 0.41 | 0.00 |
| Au116 | 2.59 | 0.33 −1.44 −2.12 | 0.56 | 0.00 |
| Au114 | 2.82 | 2.59 0.40 −1.05 | 0.09 | 0.00 |
| Ta92 | 2.94 | 0.13 −0.60 2.88 | 0.29 | 0.00 |
| O8 | 3.27 | 1.70 1.95 −2.00 | 0.12 | 0.00 |
| Rb82 | 3.54 | 1.15 3.31 0.45 | 0.33 | 0.00 |
| Ta97 | 3.54 | 0.08 1.48 −3.21 | 0.24 | 0.00 |
| K76 | 3.58 | −3.52 0.54 −0.29 | 1.17 | 0.00 |
| O25 | 3.61 | 1.30 −3.26 −0.83 | 0.09 | 0.00 |
| O5 | 3.68 | 3.46 −1.24 −0.21 | 0.07 | 0.00 |
| Ta111 | 3.79 | −2.41 −2.45 1.61 | 0.31 | 0.00 |
| O27 | 4.90 | −1.10 1.02 −4.66 | 0.31 | 0.00 |

These pairs are much closer than any of their kind in the perfect crystal: Au–Ta at 2.59 Å and Au–Ta at 2.82 Å.

VASP's levels round the last filled one were these, in eV. The second spin's were the same.

```
 spin component 1
 k-point     1 :       0.2300    0.2700    0.2920
  band No.  band energies     occupation
    447       0.1465      1.00000
    448       0.3141      1.00000
    449       0.4284      1.00000
    450       0.8015      1.00000
    451       1.1373      1.00000
    452       1.2488      1.00000
    453       3.2780      0.00000
    454       3.3986      0.00000
    455       3.5672      0.00000
    456       3.6141      0.00000
    457       3.6511      0.00000
    458       3.6932      0.00000
```

The mean potential at the atoms differs from the perfect cell's so that −0.055 eV is added to each, and the perfect cell's highest filled level, 0.980 eV, is taken away. The shares are from VASP's projections on the atoms.

| Band | Level (eV) | Filling | Atoms spanned | Largest shares |
|---|---|---|---|---|
| 451 | 0.10 | 1.00 | 5.7 | Au120 24%, Au121 23%, Au119 18% |
| 452 | 0.21 | 1.00 | 6.6 | Au116 27%, Au115 23%, Au117 9% |
| 453 | 2.24 | 0.00 | 3.7 | Ta113 50%, Ta92 10%, Au116 6% |
| 454 | 2.36 | 0.00 | 9.1 | Ta113 28%, Au114 14%, Ta97 6% |

VASP's potentials at the atoms were these, in eV.

```
       1 -76.6556       2 -76.6413       3 -77.3833       4 -77.1231       5 -77.6062
       6 -77.0391       7 -76.8675       8 -77.7239       9 -77.3289      10 -77.8142
      11 -77.7392      12 -77.5384      13 -77.4037      14 -76.7245      15 -77.2355
      16 -77.4165      17 -76.7907      18 -77.3867      19 -77.4541      20 -77.1561
      21 -77.4144      22 -77.1693      23 -76.6708      24 -76.7108      25 -76.9725
      26 -77.9583      27 -77.3871      28 -77.3578      29 -77.3236      30 -78.3180
      31 -77.0345      32 -77.2785      33 -77.3165      34 -77.6292      35 -77.7707
      36 -77.6537      37 -77.0820      38 -76.6112      39 -77.4525      40 -77.3300
      41 -77.5147      42 -77.1333      43 -77.3477      44 -77.5136      45 -78.3150
      46 -77.3036      47 -76.4522      48 -77.3170      49 -77.3984      50 -76.4626
      51 -77.4282      52 -77.4431      53 -77.6898      54 -77.5739      55 -77.5388
      56 -77.0722      57 -77.3758      58 -77.6622      59 -76.7238      60 -77.7414
      61 -77.5901      62 -77.7164      63 -77.5237      64 -77.6442      65 -77.1985
      66 -76.9367      67 -77.2238      68 -76.8457      69 -77.6575      70 -77.7792
      71 -77.6946      72 -78.0209      73 -14.3798      74 -14.1998      75 -14.3774
      76 -14.3754      77 -14.5106      78 -14.4835      79 -14.1670      80 -14.3200
      81 -15.0625      82 -14.6311      83 -14.4753      84 -15.0649      85 -15.2197
      86 -14.8484      87 -14.7264      88 -14.9358      89 -47.5258      90 -47.9487
      91 -47.8483      92 -48.3854      93 -47.4729      94 -47.8619      95 -47.8794
      96 -47.5208      97 -48.6166      98 -48.0473      99 -47.7324     100 -48.0930
     101 -47.4123     102 -47.9049     103 -48.1294     104 -47.2008     105 -47.2343
     106 -48.1377     107 -48.0067     108 -47.4252     109 -48.1423     110 -48.0384
     111 -48.0010     112 -48.0525     113 -48.3619     114 -77.2061     115 -76.3637
     116 -76.3540     117 -76.3633     118 -76.0856     119 -76.0466     120 -76.0953
     121 -76.1708
```

The point-charge model gives +1.074 eV for the images. Beyond 4.97 Å the 88 far atoms' potentials differ from the model's by −0.019 V, with a scatter of 0.152 V. So E_corr = 1.074 − (+3)(−0.019) = +1.131 eV.

E_defect − E_perfect = −2505.3225 − (−2449.9307) = −55.392 eV.

With the second sampling of k the same atoms gave this.

```
   1 F= -.25053262E+04 E0= -.25053262E+04  d E =-.133604E-14  mag=    -0.0000
```

There the difference is −2505.3262 − (−2449.9197) = −55.407 eV. The error bar is √(0.015² + 0.457² + 0.001²), which is rounded to 0.46 eV.

Against the pure elements, with E_F = 0, E_f = −55.392 + (1.131) − (−48.415) + (+3)(0.577) = −4.11 ± 0.46 eV. It becomes −4.11 − (−10.39) = 6.28 eV when K-rich and −4.11 − (−10.31) = 6.19 eV when K-poor.

##### Its transition levels

Its lowest states cross where E_F = (−4.11 − (−4.74))/2 = 0.31 eV, from +5 to +3.

#### The Ta-on-K antisite, on site K2

##### Charge +4

VASP printed this energy after each step of the relaxation, in eV, and then these last iterations.

```
   1 F= -.24880463E+04 E0= -.24880368E+04  d E =-.190699E-01
   1 F= -.24926140E+04 E0= -.24926126E+04  d E =-.249261E+04
   2 F= -.24951007E+04 E0= -.24951007E+04  d E =-.249510E+04
   3 F= -.24959517E+04 E0= -.24959517E+04  d E =-.249595E+04
   4 F= -.24964892E+04 E0= -.24964892E+04  d E =-.249649E+04
   5 F= -.24974539E+04 E0= -.24974539E+04  d E =-.249745E+04
   6 F= -.24982105E+04 E0= -.24982105E+04  d E =-.249821E+04
   7 F= -.24984292E+04 E0= -.24984292E+04  d E =-.249843E+04
   8 F= -.24988697E+04 E0= -.24988697E+04  d E =-.249887E+04
   9 F= -.24983343E+04 E0= -.24983343E+04  d E =-.249833E+04
  10 F= -.24990680E+04 E0= -.24990680E+04  d E =-.249907E+04
  11 F= -.24991921E+04 E0= -.24991921E+04  d E =-.249919E+04
  12 F= -.24992740E+04 E0= -.24992740E+04  d E =-.249927E+04
  13 F= -.24992383E+04 E0= -.24992383E+04  d E =-.249924E+04
  14 F= -.24993973E+04 E0= -.24993973E+04  d E =-.249940E+04
  15 F= -.24994845E+04 E0= -.24994845E+04  d E =-.249948E+04
  16 F= -.24995108E+04 E0= -.24995108E+04  d E =-.249951E+04
  17 F= -.24995415E+04 E0= -.24995415E+04  d E =-.249954E+04
  18 F= -.24995615E+04 E0= -.24995615E+04  d E =-.249956E+04
  19 F= -.24995800E+04 E0= -.24995800E+04  d E =-.249958E+04
  20 F= -.24995950E+04 E0= -.24995950E+04  d E =-.249959E+04
  21 F= -.24995675E+04 E0= -.24995675E+04  d E =-.249957E+04
  22 F= -.24996121E+04 E0= -.24996121E+04  d E =-.249961E+04
  23 F= -.24996024E+04 E0= -.24996024E+04  d E =-.249960E+04
  24 F= -.24996369E+04 E0= -.24996369E+04  d E =-.249964E+04
  25 F= -.24995656E+04 E0= -.24995656E+04  d E =-.249957E+04
  26 F= -.24996463E+04 E0= -.24996463E+04  d E =-.249965E+04
  27 F= -.24996605E+04 E0= -.24996605E+04  d E =-.249966E+04
  28 F= -.24996721E+04 E0= -.24996721E+04  d E =-.249967E+04
  29 F= -.24996722E+04 E0= -.24996722E+04  d E =-.249967E+04
  30 F= -.24996868E+04 E0= -.24996868E+04  d E =-.249969E+04
  31 F= -.24995592E+04 E0= -.24995592E+04  d E =-.249956E+04
  32 F= -.24996992E+04 E0= -.24996992E+04  d E =-.249970E+04
  33 F= -.24996694E+04 E0= -.24996694E+04  d E =-.249967E+04
  34 F= -.24997053E+04 E0= -.24997053E+04  d E =-.249971E+04
  35 F= -.24996993E+04 E0= -.24996993E+04  d E =-.249970E+04
  36 F= -.24997108E+04 E0= -.24997108E+04  d E =-.249971E+04
  37 F= -.24997084E+04 E0= -.24997084E+04  d E =-.249971E+04
  38 F= -.24997108E+04 E0= -.24997108E+04  d E =-.249971E+04
  39 F= -.24996976E+04 E0= -.24996976E+04  d E =-.249970E+04
  40 F= -.24997120E+04 E0= -.24997120E+04  d E =-.249971E+04
  41 F= -.24996191E+04 E0= -.24996191E+04  d E =-.249962E+04
  42 F= -.24997125E+04 E0= -.24997125E+04  d E =-.249971E+04
  43 F= -.24997078E+04 E0= -.24997078E+04  d E =-.249971E+04
   1 F= -.24997086E+04 E0= -.24997086E+04  d E =-.715364E-14

       N       E                     dE             d eps       ncg     rms          rms(c)
DAV:   1    -0.249970860181E+04   -0.24997E+04   -0.22622E-05   472   0.641E-03    0.316E-03
DAV:   2    -0.249970860237E+04   -0.56594E-06   -0.52341E-06   472   0.289E-03    0.291E-03
DAV:   3    -0.249970860239E+04   -0.21377E-07   -0.19329E-06   472   0.155E-03
   1 F= -.24997086E+04 E0= -.24997086E+04  d E =-.715364E-14

  free  energy   TOTEN  =     -2499.70860239 eV
  energy  without entropy=    -2499.70860239  energy(sigma->0) =    -2499.70860239
```

At this charge every ion could keep its nominal one. It started from the perfect crystal's positions, slightly shaken. In 45 steps F fell by 11.66 eV, E0 ended at −2499.7086 eV, and the largest force ended at 0.155 eV/Å. Its electrons are even in number, and this run had no unpaired spins. The relaxation and the second sampling of k took 186 min of wall time on 16 CPU cores.

Its atoms are O 1 to 72, K 73 to 79, Rb 80 to 87, Ta 88 to 112 and Au 113 to 120. These are the relaxed atoms nearest to the defect, and any others that moved far.

| Atom | From the defect (Å) | Offset x, y, z (Å) | Moved (Å) |
|---|---|---|---|
| Ta88 (the defect's) | 0.00 | 0.00 0.00 0.00 | 0.56 |
| O29 | 1.78 | 0.63 −1.62 −0.34 | 1.51 |
| O35 | 1.98 | −1.46 −0.18 1.34 | 0.60 |
| O32 | 2.00 | −0.94 0.37 −1.72 | 0.36 |
| O62 | 2.07 | 1.35 0.62 1.44 | 0.56 |
| O63 | 2.07 | 1.04 1.63 −0.74 | 0.36 |
| Au116 | 3.14 | −2.51 1.61 0.99 | 0.08 |
| Ta106 | 3.28 | 0.07 2.21 −2.43 | 0.12 |
| Ta109 | 3.36 | 2.33 2.30 0.75 | 0.05 |
| Au119 | 3.52 | 2.38 −0.85 2.46 | 0.22 |
| O34 | 3.70 | −1.16 −2.94 1.93 | 0.15 |
| O58 | 3.77 | −1.06 3.37 −1.30 | 0.26 |
| K79 | 3.77 | −0.19 1.41 3.49 | 0.09 |
| Ta100 | 3.90 | −2.27 −1.57 2.77 | 0.14 |
| Rb82 | 4.14 | −2.75 −2.90 −1.10 | 0.50 |
| O59 | 4.67 | 3.30 −2.64 −1.99 | 0.46 |
| Ta98 | 4.79 | −0.10 −4.51 1.60 | 0.37 |
| O57 | 4.89 | 3.35 −3.47 0.85 | 0.32 |
| Rb83 | 7.17 | 4.65 −3.10 −4.49 | 0.30 |

VASP's levels round the last filled one were these, in eV.

```
 k-point     1 :       0.2300    0.2700    0.2920
  band No.  band energies     occupation
    443       0.0681      2.00000
    444       0.2921      2.00000
    445       0.5825      2.00000
    446       0.7873      2.00000
    447       0.8305      2.00000
    448       1.0920      2.00000
    449       3.1575      0.00000
    450       3.3517      0.00000
    451       3.4578      0.00000
    452       3.5169      0.00000
    453       3.6068      0.00000
    454       3.6238      0.00000
```

The mean potential at the atoms differs from the perfect cell's so that +0.020 eV is added to each, and the perfect cell's highest filled level, 0.980 eV, is taken away. The shares are from VASP's projections on the atoms.

| Band | Level (eV) | Filling | Atoms spanned | Largest shares |
|---|---|---|---|---|
| 448 | 0.13 | 1.00 | 5.3 | Au119 26%, Au118 24%, Au120 22% |
| 449 | 2.20 | 0.00 | 7.3 | Ta100 30%, Au116 15%, Ta98 13% |

VASP's potentials at the atoms were these, in eV.

```
       1 -76.8194       2 -76.6927       3 -77.7088       4 -77.2482       5 -77.7977
       6 -77.5067       7 -76.8645       8 -78.6168       9 -77.5959      10 -77.5633
      11 -76.6875      12 -77.7591      13 -77.6318      14 -76.6715      15 -77.4014
      16 -77.4952      17 -76.8180      18 -77.6771      19 -77.7756      20 -77.2054
      21 -77.5729      22 -77.2649      23 -76.7720      24 -76.7671      25 -77.7152
      26 -77.7228      27 -77.6559      28 -77.7174      29 -77.5110      30 -77.1041
      31 -77.2505      32 -77.6972      33 -77.5593      34 -77.9291      35 -78.7615
      36 -78.2777      37 -77.3266      38 -76.8068      39 -77.6203      40 -77.4801
      41 -77.6489      42 -77.1844      43 -77.0941      44 -78.2209      45 -77.4344
      46 -77.3486      47 -76.3980      48 -77.4104      49 -77.7792      50 -76.5222
      51 -77.5044      52 -77.4621      53 -77.3507      54 -77.5673      55 -77.7327
      56 -77.1725      57 -77.6245      58 -77.8369      59 -76.8491      60 -77.1093
      61 -77.5651      62 -78.2849      63 -78.1615      64 -77.8966      65 -77.4677
      66 -76.8779      67 -77.3307      68 -76.8550      69 -77.5856      70 -77.7142
      71 -77.6901      72 -77.8006      73 -14.3267      74 -14.2227      75 -14.4010
      76 -14.4258      77 -14.4178      78 -14.2892      79 -14.4936      80 -14.8514
      81 -14.7873      82 -14.5579      83 -14.9215      84 -14.8972      85 -14.6769
      86 -14.7471      87 -14.7913      88 -48.3728      89 -47.6201      90 -48.0151
      91 -48.0244      92 -47.4854      93 -47.5790      94 -47.7779      95 -48.1410
      96 -47.6747      97 -48.1470      98 -48.4251      99 -47.8246     100 -48.7634
     101 -47.4272     102 -47.9247     103 -47.9519     104 -47.2383     105 -47.2225
     106 -48.1085     107 -48.2715     108 -47.5144     109 -48.8923     110 -48.2849
     111 -47.9978     112 -48.1616     113 -76.4901     114 -76.2396     115 -76.1333
     116 -76.6657     117 -76.1655     118 -76.0863     119 -75.9958     120 -76.1226
```

The point-charge model gives +1.910 eV for the images. Beyond 4.97 Å the 83 far atoms' potentials differ from the model's by +0.095 V, with a scatter of 0.185 V. So E_corr = 1.910 − (+4)(0.095) = +1.530 eV.

E_defect − E_perfect = −2499.7086 − (−2449.9307) = −49.778 eV.

With the second sampling of k the same atoms gave this.

```
   1 F= -.24996977E+04 E0= -.24996977E+04  d E =-.723661E-13
```

There the difference is −2499.6977 − (−2449.9197) = −49.778 eV. The error bar is √(0.000² + 0.740² + 0.010²), which is rounded to 0.74 eV.

Against the pure elements, with E_F = 0, E_f = −49.778 + (1.530) + (−5.710) − (−48.415) + (+4)(0.577) = −3.23 ± 0.74 eV. It becomes −3.23 + (−3.43) − (−10.39) = 3.73 eV when K-rich and −3.23 + (−3.60) − (−10.31) = 3.47 eV when K-poor.

##### Charge +3

VASP printed this energy after each step of the relaxation, in eV, and then these last iterations.

```
   1 F= -.24870030E+04 E0= -.24870030E+04  d E =-.450157E-04  mag=     2.9996
   1 F= -.24904370E+04 E0= -.24904321E+04  d E =-.249044E+04  mag=     2.4149
   2 F= -.24925250E+04 E0= -.24925250E+04  d E =-.249253E+04  mag=     1.0000
   3 F= -.24937975E+04 E0= -.24937975E+04  d E =-.249380E+04  mag=     1.0000
   4 F= -.24943003E+04 E0= -.24943003E+04  d E =-.249430E+04  mag=     1.0000
   5 F= -.24949757E+04 E0= -.24949757E+04  d E =-.249498E+04  mag=     1.0000
   6 F= -.24942843E+04 E0= -.24942843E+04  d E =-.249428E+04  mag=     1.0000
   7 F= -.24955120E+04 E0= -.24955120E+04  d E =-.249551E+04  mag=     1.0000
   8 F= -.24958558E+04 E0= -.24958558E+04  d E =-.249586E+04  mag=     1.0000
   9 F= -.24960232E+04 E0= -.24960232E+04  d E =-.249602E+04  mag=     1.0000
  10 F= -.24957023E+04 E0= -.24957023E+04  d E =-.249570E+04  mag=     1.0000
  11 F= -.24964477E+04 E0= -.24964477E+04  d E =-.249645E+04  mag=     1.0000
  12 F= -.24964284E+04 E0= -.24964284E+04  d E =-.249643E+04  mag=     1.0000
  13 F= -.24965816E+04 E0= -.24965816E+04  d E =-.249658E+04  mag=     1.0000
  14 F= -.24966060E+04 E0= -.24966060E+04  d E =-.249661E+04  mag=     1.0000
  15 F= -.24967083E+04 E0= -.24967083E+04  d E =-.249671E+04  mag=     1.0000
  16 F= -.24967167E+04 E0= -.24967167E+04  d E =-.249672E+04  mag=     1.0000
  17 F= -.24968076E+04 E0= -.24968076E+04  d E =-.249681E+04  mag=     1.0000
  18 F= -.24967939E+04 E0= -.24967939E+04  d E =-.249679E+04  mag=     1.0000
  19 F= -.24968490E+04 E0= -.24968490E+04  d E =-.249685E+04  mag=     1.0000
  20 F= -.24968137E+04 E0= -.24968137E+04  d E =-.249681E+04  mag=     1.0000
  21 F= -.24968781E+04 E0= -.24968781E+04  d E =-.249688E+04  mag=     1.0000
  22 F= -.24968740E+04 E0= -.24968740E+04  d E =-.249687E+04  mag=     1.0000
  23 F= -.24969143E+04 E0= -.24969143E+04  d E =-.249691E+04  mag=     1.0000
  24 F= -.24968812E+04 E0= -.24968812E+04  d E =-.249688E+04  mag=     1.0000
  25 F= -.24969300E+04 E0= -.24969300E+04  d E =-.249693E+04  mag=     1.0000
  26 F= -.24969543E+04 E0= -.24969543E+04  d E =-.249695E+04  mag=     1.0000
  27 F= -.24969806E+04 E0= -.24969806E+04  d E =-.249698E+04  mag=     1.0000
  28 F= -.24969958E+04 E0= -.24969958E+04  d E =-.249700E+04  mag=     1.0000
  29 F= -.24969999E+04 E0= -.24969999E+04  d E =-.249700E+04  mag=     1.0000
  30 F= -.24970164E+04 E0= -.24970164E+04  d E =-.249702E+04  mag=     1.0000
  31 F= -.24969780E+04 E0= -.24969780E+04  d E =-.249698E+04  mag=     1.0000
  32 F= -.24970310E+04 E0= -.24970310E+04  d E =-.249703E+04  mag=     1.0000
  33 F= -.24970417E+04 E0= -.24970417E+04  d E =-.249704E+04  mag=     1.0000
  34 F= -.24970413E+04 E0= -.24970413E+04  d E =-.249704E+04  mag=     1.0000
  35 F= -.24970539E+04 E0= -.24970539E+04  d E =-.249705E+04  mag=     1.0000
  36 F= -.24970328E+04 E0= -.24970328E+04  d E =-.249703E+04  mag=     1.0000
  37 F= -.24970644E+04 E0= -.24970644E+04  d E =-.249706E+04  mag=     1.0000
  38 F= -.24970593E+04 E0= -.24970593E+04  d E =-.249706E+04  mag=     1.0000
  39 F= -.24970719E+04 E0= -.24970719E+04  d E =-.249707E+04  mag=     1.0000
  40 F= -.24970481E+04 E0= -.24970481E+04  d E =-.249705E+04  mag=     1.0000
  41 F= -.24970782E+04 E0= -.24970782E+04  d E =-.249708E+04  mag=     1.0000
  42 F= -.24970782E+04 E0= -.24970782E+04  d E =-.249708E+04  mag=     1.0000
  43 F= -.24970849E+04 E0= -.24970849E+04  d E =-.249708E+04  mag=     1.0000
  44 F= -.24970762E+04 E0= -.24970762E+04  d E =-.249708E+04  mag=     1.0000
  45 F= -.24970928E+04 E0= -.24970928E+04  d E =-.249709E+04  mag=     1.0000
  46 F= -.24969290E+04 E0= -.24969290E+04  d E =-.249693E+04  mag=     1.0000
  47 F= -.24970963E+04 E0= -.24970963E+04  d E =-.249710E+04  mag=     1.0000
  48 F= -.24970803E+04 E0= -.24970803E+04  d E =-.249708E+04  mag=     1.0000
  49 F= -.24971008E+04 E0= -.24971008E+04  d E =-.249710E+04  mag=     1.0000
  50 F= -.24971048E+04 E0= -.24971048E+04  d E =-.249710E+04  mag=     1.0000
  51 F= -.24971187E+04 E0= -.24971187E+04  d E =-.249712E+04  mag=     1.0000
  52 F= -.24971090E+04 E0= -.24971090E+04  d E =-.249711E+04  mag=     1.0000
  53 F= -.24971180E+04 E0= -.24971180E+04  d E =-.249712E+04  mag=     1.0000
  54 F= -.24970968E+04 E0= -.24970968E+04  d E =-.249710E+04  mag=     1.0000
  55 F= -.24971475E+04 E0= -.24971475E+04  d E =-.249715E+04  mag=     1.0000
  56 F= -.24971429E+04 E0= -.24971429E+04  d E =-.249714E+04  mag=     1.0000
  57 F= -.24971559E+04 E0= -.24971559E+04  d E =-.249716E+04  mag=     1.0000
  58 F= -.24971360E+04 E0= -.24971360E+04  d E =-.249714E+04  mag=     1.0000
  59 F= -.24971532E+04 E0= -.24971532E+04  d E =-.249715E+04  mag=     1.0000
   1 F= -.24971537E+04 E0= -.24971537E+04  d E =-.555475E-50  mag=     1.0000

       N       E                     dE             d eps       ncg     rms          rms(c)
DAV:   1    -0.249715367986E+04   -0.24972E+04   -0.91581E-06   976   0.537E-03    0.441E-03
DAV:   2    -0.249715368010E+04   -0.23743E-06   -0.23723E-06   976   0.214E-03    0.289E-03
DAV:   3    -0.249715368016E+04   -0.58222E-07   -0.77793E-07   976   0.102E-03
   1 F= -.24971537E+04 E0= -.24971537E+04  d E =-.555475E-50  mag=     1.0000

  free  energy   TOTEN  =     -2497.15368016 eV
  energy  without entropy=    -2497.15368016  energy(sigma->0) =    -2497.15368016
```

It has 1 electron more than the nominal charges would give. It started from the perfect crystal's positions, with the bonds round one or two ions bent to hold the extra charge, slightly shaken. In 61 steps F fell by 10.15 eV, E0 ended at −2497.1537 eV, and the largest force ended at 0.173 eV/Å. The relaxation hadn't ended, with about 0.13 eV still to gain, so the energy is an upper bound. The cell's moment is 1.00 μB. The relaxation and the second sampling of k took 221 min of wall time on 16 CPU cores.

Its atoms are O 1 to 72, K 73 to 79, Rb 80 to 87, Ta 88 to 112 and Au 113 to 120. These are the relaxed atoms nearest to the defect, and any others that moved far or hold much spin, with the moments that VASP found in their spheres.

| Atom | From the defect (Å) | Offset x, y, z (Å) | Moved (Å) | Moment (μB) |
|---|---|---|---|---|
| Ta88 (the defect's) | 0.00 | 0.00 0.00 0.00 | 0.40 | 0.00 |
| O29 | 1.81 | 0.83 −1.55 −0.45 | 1.50 | 0.00 |
| O35 | 1.88 | −1.30 −0.49 1.26 | 1.14 | 0.08 |
| O32 | 2.00 | −1.08 0.49 −1.61 | 0.40 | 0.00 |
| O62 | 2.07 | 1.25 0.75 1.47 | 0.55 | 0.00 |
| O63 | 2.12 | 0.84 1.84 −0.64 | 0.33 | 0.00 |
| Ta106 | 3.33 | −0.22 2.45 −2.24 | 0.04 | 0.00 |
| Ta109 | 3.38 | 2.13 2.49 0.83 | 0.04 | 0.00 |
| Au119 | 3.46 | 2.21 −0.69 2.56 | 0.18 | 0.00 |
| Au116 | 3.63 | −2.86 1.50 1.65 | 0.61 | 0.25 |
| O55 | 3.80 | 3.53 1.39 −0.20 | 0.05 | 0.00 |
| Rb80 | 3.87 | 0.37 −1.83 −3.39 | 0.30 | 0.00 |
| O34 | 3.87 | −1.50 −2.84 2.16 | 0.10 | 0.00 |
| K79 | 3.90 | −0.24 1.63 3.54 | 0.23 | 0.02 |
| Rb82 | 4.27 | −3.11 −2.77 −0.97 | 0.36 | 0.00 |
| O59 | 4.42 | 3.13 −2.43 −1.96 | 0.51 | 0.00 |
| Ta98 | 4.65 | −0.39 −4.30 1.72 | 0.38 | 0.00 |
| O36 | 4.91 | 0.95 −4.80 0.40 | 0.55 | 0.01 |
| Au113 | 6.12 | −5.04 1.32 3.21 | 0.15 | 0.14 |
| Rb83 | 6.91 | 4.44 −2.93 −4.41 | 0.33 | 0.00 |

VASP's levels round the last filled one were these, in eV.

```
 spin component 1
 k-point     1 :       0.2300    0.2700    0.2920
  band No.  band energies     occupation
    444       0.2298      1.00000
    445       0.3656      1.00000
    446       0.6067      1.00000
    447       0.7237      1.00000
    448       1.0379      1.00000
    449       1.7472      1.00000
    450       3.3001      0.00000
    451       3.4383      0.00000
    452       3.4727      0.00000
    453       3.5385      0.00000
    454       3.6260      0.00000
    455       3.6715      0.00000
 spin component 2
 k-point     1 :       0.2300    0.2700    0.2920
  band No.  band energies     occupation
    443       0.0227      1.00000
    444       0.2318      1.00000
    445       0.4768      1.00000
    446       0.7212      1.00000
    447       0.7656      1.00000
    448       1.0393      1.00000
    449       2.2618      0.00000
    450       3.3041      0.00000
    451       3.4429      0.00000
    452       3.5097      0.00000
    453       3.5419      0.00000
    454       3.6300      0.00000
```

The mean potential at the atoms differs from the perfect cell's so that −0.001 eV is added to each, and the perfect cell's highest filled level, 0.980 eV, is taken away. The shares are from VASP's projections on the atoms.

| Spin | Band | Level (eV) | Filling | Atoms spanned | Largest shares |
|---|---|---|---|---|---|
| up | 449 | 0.77 | 1.00 | 5.9 | Au116 33%, Au113 18%, Au114 10% |
| up | 450 | 2.32 | 0.00 | 7.3 | Ta109 32%, Ta107 11%, Ta112 8% |
| down | 448 | 0.06 | 1.00 | 5.2 | Au118 26%, Au119 25%, Au120 22% |
| down | 449 | 1.28 | 0.00 | 5.7 | Au116 34%, Au113 20%, Au114 9% |
| down | 450 | 2.32 | 0.00 | 7.1 | Ta109 33%, Ta107 12%, Ta112 8% |

VASP's potentials at the atoms were these, in eV.

```
       1 -76.8749       2 -76.6960       3 -77.5638       4 -77.2682       5 -77.7149
       6 -77.2754       7 -76.9105       8 -78.3248       9 -77.4277      10 -77.4598
      11 -76.6606      12 -77.4070      13 -77.4721      14 -76.7201      15 -77.4027
      16 -77.3883      17 -76.8682      18 -77.6585      19 -77.6237      20 -77.1939
      21 -77.4610      22 -77.2857      23 -76.7973      24 -76.7674      25 -77.6671
      26 -77.6932      27 -77.6216      28 -77.6768      29 -77.5794      30 -77.0911
      31 -77.2865      32 -77.6553      33 -77.5073      34 -77.6232      35 -78.1495
      36 -77.5501      37 -77.3078      38 -76.8136      39 -77.6799      40 -77.4895
      41 -77.6601      42 -77.1881      43 -77.0996      44 -78.2229      45 -77.4486
      46 -77.3619      47 -76.4494      48 -77.4206      49 -77.8850      50 -76.5702
      51 -77.5696      52 -77.4999      53 -77.3623      54 -77.5630      55 -77.7221
      56 -77.1878      57 -77.5454      58 -77.6485      59 -76.6976      60 -76.9606
      61 -77.6528      62 -78.3287      63 -78.1298      64 -77.9215      65 -77.5100
      66 -76.8899      67 -77.3297      68 -76.9196      69 -77.5481      70 -77.7533
      71 -77.7506      72 -77.8415      73 -14.3934      74 -14.2560      75 -14.4662
      76 -14.3293      77 -14.4398      78 -14.3857      79 -14.4929      80 -14.8495
      81 -14.8052      82 -14.5522      83 -14.9298      84 -14.9989      85 -14.7936
      86 -14.8174      87 -14.8658      88 -48.3443      89 -47.6508      90 -47.9434
      91 -48.0223      92 -47.4911      93 -47.6486      94 -47.8110      95 -48.1268
      96 -47.7543      97 -48.0935      98 -48.0908      99 -47.8836     100 -48.7162
     101 -47.4800     102 -47.9797     103 -47.9628     104 -47.2828     105 -47.2585
     106 -48.1244     107 -48.2856     108 -47.5545     109 -48.8919     110 -48.3356
     111 -48.0101     112 -48.1915     113 -76.7373     114 -76.3327     115 -76.2952
     116 -75.9374     117 -76.2166     118 -76.1354     119 -76.1146     120 -76.2107
```

The point-charge model gives +1.074 eV for the images. Beyond 4.97 Å the 84 far atoms' potentials differ from the model's by +0.066 V, with a scatter of 0.155 V. So E_corr = 1.074 − (+3)(0.066) = +0.875 eV.

E_defect − E_perfect = −2497.1537 − (−2449.9307) = −47.223 eV.

With the second sampling of k the same atoms gave this.

```
   1 F= -.24971494E+04 E0= -.24971494E+04  d E =-.269220E-42  mag=     1.0000
```

There the difference is −2497.1494 − (−2449.9197) = −47.230 eV. The error bar is √(0.007² + 0.466² + 0.132²), which is rounded to 0.49 eV.

Against the pure elements, with E_F = 0, E_f = −47.223 + (0.875) + (−5.710) − (−48.415) + (+3)(0.577) = −1.91 ± 0.49 eV. It becomes −1.91 + (−3.43) − (−10.39) = 5.05 eV when K-rich and −1.91 + (−3.60) − (−10.31) = 4.80 eV when K-poor.

##### Charge +2

VASP printed this energy after each step of the relaxation, in eV, and then these last iterations.

```
   1 F= -.24848618E+04 E0= -.24848615E+04  d E =-.565544E-03  mag=     1.9998
   1 F= -.24894298E+04 E0= -.24894298E+04  d E =-.248943E+04  mag=     1.9946
   2 F= -.24915830E+04 E0= -.24915830E+04  d E =-.249158E+04  mag=     1.9963
   3 F= -.24922090E+04 E0= -.24922090E+04  d E =-.249221E+04  mag=     1.9999
   4 F= -.24926133E+04 E0= -.24926133E+04  d E =-.249261E+04  mag=     2.0003
   5 F= -.24926855E+04 E0= -.24926855E+04  d E =-.249269E+04  mag=     1.9989
   6 F= -.24926151E+04 E0= -.24926151E+04  d E =-.249262E+04  mag=     2.0003
   7 F= -.24930519E+04 E0= -.24930519E+04  d E =-.249305E+04  mag=     1.9997
   8 F= -.24936174E+04 E0= -.24936174E+04  d E =-.249362E+04  mag=     2.0006
   9 F= -.24936893E+04 E0= -.24936893E+04  d E =-.249369E+04  mag=     2.0006
  10 F= -.24937721E+04 E0= -.24937721E+04  d E =-.249377E+04  mag=     1.9998
  11 F= -.24938361E+04 E0= -.24938361E+04  d E =-.249384E+04  mag=     2.0000
  12 F= -.24937973E+04 E0= -.24937973E+04  d E =-.249380E+04  mag=     1.9999
  13 F= -.24939688E+04 E0= -.24939688E+04  d E =-.249397E+04  mag=     2.0001
  14 F= -.24939853E+04 E0= -.24939853E+04  d E =-.249399E+04  mag=     2.0000
  15 F= -.24940232E+04 E0= -.24940232E+04  d E =-.249402E+04  mag=     1.9999
  16 F= -.24940252E+04 E0= -.24940252E+04  d E =-.249403E+04  mag=     2.0000
  17 F= -.24940413E+04 E0= -.24940413E+04  d E =-.249404E+04  mag=     1.9999
  18 F= -.24940427E+04 E0= -.24940427E+04  d E =-.249404E+04  mag=     1.9998
  19 F= -.24940477E+04 E0= -.24940477E+04  d E =-.249405E+04  mag=     1.9999
  20 F= -.24940486E+04 E0= -.24940486E+04  d E =-.249405E+04  mag=     2.0000
   1 F= -.24940506E+04 E0= -.24940506E+04  d E =-.136563E-46  mag=     2.0000

       N       E                     dE             d eps       ncg     rms          rms(c)
...
DAV:   4    -0.249405498950E+04    0.12312E-01   -0.11017E-01  2400   0.764E-01    0.425E-01
DAV:   5    -0.249405273057E+04    0.22589E-02   -0.24144E-02  2176   0.283E-01    0.264E-01
DAV:   6    -0.249405150498E+04    0.12256E-02   -0.58509E-03  1888   0.144E-01    0.143E-01
DAV:   7    -0.249405088392E+04    0.62105E-03   -0.93736E-04  1296   0.107E-01    0.827E-02
DAV:   8    -0.249405054617E+04    0.33775E-03   -0.30025E-03  2120   0.158E-01    0.558E-02
DAV:   9    -0.249405056888E+04   -0.22710E-04   -0.11744E-03  1576   0.664E-02
   1 F= -.24940506E+04 E0= -.24940506E+04  d E =-.136563E-46  mag=     2.0000

  free  energy   TOTEN  =     -2494.05056888 eV
  energy  without entropy=    -2494.05056888  energy(sigma->0) =    -2494.05056888
```

It has 2 electrons more than the nominal charges would give. It started from the perfect crystal's positions, with the bonds round one or two ions bent to hold the extra charge, slightly shaken. In 22 steps F fell by 9.19 eV, E0 ended at −2494.0506 eV, and the largest force ended at 0.060 eV/Å. The cell's moment is 2.00 μB. The relaxation and the second sampling of k took 118 min of wall time on 16 CPU cores.

Its atoms are O 1 to 72, K 73 to 79, Rb 80 to 87, Ta 88 to 112 and Au 113 to 120. These are the relaxed atoms nearest to the defect, and any others that moved far or hold much spin, with the moments that VASP found in their spheres.

| Atom | From the defect (Å) | Offset x, y, z (Å) | Moved (Å) | Moment (μB) |
|---|---|---|---|---|
| Ta88 (the defect's) | 0.00 | 0.00 0.00 0.00 | 0.94 | 1.08 |
| O35 | 1.97 | −1.26 −0.65 1.38 | 0.55 | 0.01 |
| O63 | 2.04 | 1.19 1.43 −0.83 | 0.24 | 0.00 |
| O32 | 2.07 | −0.74 0.09 −1.93 | 0.22 | 0.02 |
| O62 | 2.12 | 1.59 0.30 1.38 | 0.49 | 0.00 |
| Au116 | 2.75 | −2.33 1.18 0.86 | 0.10 | 0.15 |
| Ta106 | 3.20 | 0.12 2.00 −2.49 | 0.12 | 0.01 |
| Ta109 | 3.26 | 2.54 1.92 0.70 | 0.10 | 0.03 |
| O29 | 3.47 | 1.07 −3.30 0.14 | 0.05 | 0.01 |
| K79 | 3.57 | −0.02 1.02 3.42 | 0.07 | 0.00 |
| O58 | 3.64 | −0.99 3.16 −1.52 | 0.08 | 0.01 |
| Au119 | 3.69 | 2.59 −1.23 2.32 | 0.23 | 0.01 |
| O64 | 3.81 | 1.33 3.27 1.42 | 0.13 | 0.00 |
| Ta100 | 3.97 | −2.14 −1.91 2.74 | 0.07 | 0.01 |

These pairs are much closer than any of their kind in the perfect crystal: Ta–Au at 2.75 Å.

VASP's levels round the last filled one were these, in eV.

```
 spin component 1
 k-point     1 :       0.2300    0.2700    0.2920
  band No.  band energies     occupation
    445       0.6309      1.00000
    446       0.7129      1.00000
    447       0.7776      1.00000
    448       1.0016      1.00000
    449       1.5538      1.00000
    450       2.5167      1.00000
    451       3.3235      0.00000
    452       3.3899      0.00000
    453       3.4688      0.00000
    454       3.5401      0.00000
    455       3.6283      0.00000
    456       3.6476      0.00000
 spin component 2
 k-point     1 :       0.2300    0.2700    0.2920
  band No.  band energies     occupation
    443       0.0948      1.00000
    444       0.2094      1.00000
    445       0.6585      1.00000
    446       0.7174      1.00000
    447       0.8261      1.00000
    448       1.0201      1.00000
    449       2.9491      0.00000
    450       3.3670      0.00000
    451       3.4992      0.00000
    452       3.5178      0.00000
    453       3.6096      0.00000
    454       3.6366      0.00000
```

The mean potential at the atoms differs from the perfect cell's so that −0.023 eV is added to each, and the perfect cell's highest filled level, 0.980 eV, is taken away. The shares are from VASP's projections on the atoms.

| Spin | Band | Level (eV) | Filling | Atoms spanned | Largest shares |
|---|---|---|---|---|---|
| up | 449 | 0.55 | 1.00 | 3.4 | Ta88 48%, Au116 24%, O36 4% |
| up | 450 | 1.51 | 1.00 | 2.1 | Ta88 68%, Au116 6%, O32 6% |
| up | 451 | 2.32 | 0.00 | 10 | Ta100 20%, Ta109 19%, Ta88 11% |
| down | 448 | 0.02 | 1.00 | 5.3 | Au119 26%, Au118 25%, Au120 21% |
| down | 449 | 1.95 | 0.00 | 5.9 | Ta88 28%, Au116 26%, Ta100 13% |
| down | 450 | 2.36 | 0.00 | 7.1 | Ta109 34%, Ta107 10%, Ta110 7% |

VASP's potentials at the atoms were these, in eV.

```
       1 -76.7484       2 -76.7037       3 -77.4344       4 -77.2224       5 -77.6869
       6 -77.1489       7 -76.8683       8 -77.4433       9 -77.3701      10 -77.4976
      11 -76.6048      12 -77.6652      13 -77.3898      14 -76.6962      15 -77.3939
      16 -77.3392      17 -76.8639      18 -77.6672      19 -77.5314      20 -77.2088
      21 -77.5933      22 -77.3183      23 -76.8621      24 -76.8452      25 -77.7340
      26 -77.7040      27 -77.3868      28 -77.6939      29 -77.2221      30 -77.0311
      31 -77.3510      32 -77.6188      33 -77.5554      34 -77.7840      35 -78.6972
      36 -77.6703      37 -77.2209      38 -76.8242      39 -77.5983      40 -77.4613
      41 -77.6357      42 -77.2512      43 -77.0302      44 -78.1867      45 -77.4611
      46 -77.3080      47 -76.4780      48 -77.3747      49 -77.7088      50 -76.5062
      51 -77.4682      52 -77.4370      53 -77.2550      54 -77.4959      55 -77.7771
      56 -77.1641      57 -77.4653      58 -77.3445      59 -76.7012      60 -76.8534
      61 -77.5913      62 -78.3587      63 -78.1824      64 -77.8611      65 -77.5015
      66 -76.9088      67 -77.2547      68 -76.9291      69 -77.4540      70 -77.7594
      71 -77.7245      72 -77.8210      73 -14.4511      74 -14.3729      75 -14.4298
      76 -14.3769      77 -14.3975      78 -14.4546      79 -14.5996      80 -14.9710
      81 -14.7182      82 -14.6767      83 -15.0754      84 -15.0695      85 -14.7689
      86 -14.8150      87 -15.0778      88 -47.5068      89 -47.6435      90 -47.9954
      91 -47.8412      92 -47.4381      93 -47.5173      94 -47.8429      95 -48.1872
      96 -47.4788      97 -48.1096      98 -48.0029      99 -47.8457     100 -48.6356
     101 -47.4599     102 -47.9015     103 -47.9734     104 -47.2521     105 -47.2823
     106 -47.9537     107 -48.1101     108 -47.6308     109 -48.8209     110 -48.3041
     111 -47.9153     112 -48.1448     113 -76.3497     114 -76.2604     115 -76.2017
     116 -76.7397     117 -76.2536     118 -76.1650     119 -76.0622     120 -76.2084
```

The point-charge model gives +0.478 eV for the images. Beyond 4.97 Å the 82 far atoms' potentials differ from the model's by −0.003 V, with a scatter of 0.099 V. So E_corr = 0.478 − (+2)(−0.003) = +0.483 eV.

E_defect − E_perfect = −2494.0506 − (−2449.9307) = −44.120 eV.

With the second sampling of k the same atoms gave this.

```
   1 F= -.24940547E+04 E0= -.24940547E+04  d E =-.131654E-22  mag=     2.0000
```

There the difference is −2494.0547 − (−2449.9197) = −44.135 eV. The error bar is √(0.015² + 0.198² + 0.002²), which is rounded to 0.20 eV.

Against the pure elements, with E_F = 0, E_f = −44.120 + (0.483) + (−5.710) − (−48.415) + (+2)(0.577) = 0.22 ± 0.20 eV. It becomes 0.22 + (−3.43) − (−10.39) = 7.18 eV when K-rich and 0.22 + (−3.60) − (−10.31) = 6.93 eV when K-poor.

##### Charge +1

VASP printed this energy after each step of the relaxation, in eV, and then these last iterations.

```
   1 F= -.24831946E+04 E0= -.24831946E+04  d E =-.152124E-11  mag=     2.9999
   1 F= -.24879489E+04 E0= -.24879489E+04  d E =-.248795E+04  mag=     2.9958
   2 F= -.24888468E+04 E0= -.24888468E+04  d E =-.248885E+04  mag=     2.9999
   3 F= -.24890930E+04 E0= -.24890930E+04  d E =-.248909E+04  mag=     2.9997
   4 F= -.24893509E+04 E0= -.24893509E+04  d E =-.248935E+04  mag=     2.9990
   5 F= -.24893059E+04 E0= -.24893059E+04  d E =-.248931E+04  mag=     3.0014
   6 F= -.24895307E+04 E0= -.24895307E+04  d E =-.248953E+04  mag=     3.0002
   7 F= -.24897065E+04 E0= -.24897065E+04  d E =-.248971E+04  mag=     3.0006
   8 F= -.24893879E+04 E0= -.24893879E+04  d E =-.248939E+04  mag=     2.9993
   9 F= -.24897439E+04 E0= -.24897439E+04  d E =-.248974E+04  mag=     2.9997
  10 F= -.24895947E+04 E0= -.24895947E+04  d E =-.248959E+04  mag=     2.9999
  11 F= -.24898890E+04 E0= -.24898890E+04  d E =-.248989E+04  mag=     3.0003
  12 F= -.24898844E+04 E0= -.24898844E+04  d E =-.248988E+04  mag=     2.9997
  13 F= -.24899265E+04 E0= -.24899265E+04  d E =-.248993E+04  mag=     3.0000
  14 F= -.24899225E+04 E0= -.24899225E+04  d E =-.248992E+04  mag=     2.9999
  15 F= -.24899367E+04 E0= -.24899367E+04  d E =-.248994E+04  mag=     2.9999
  16 F= -.24899357E+04 E0= -.24899357E+04  d E =-.248994E+04  mag=     2.9999
  17 F= -.24899405E+04 E0= -.24899405E+04  d E =-.248994E+04  mag=     3.0000
  18 F= -.24899405E+04 E0= -.24899405E+04  d E =-.248994E+04  mag=     3.0001
   1 F= -.24899426E+04 E0= -.24899426E+04  d E =-.266915E-15  mag=     3.0000

       N       E                     dE             d eps       ncg     rms          rms(c)
DAV:   1    -0.249004413422E+04   -0.24900E+04   -0.46796E+00  1920   0.408E+00    0.165E+00
DAV:   2    -0.248998115391E+04    0.62980E-01   -0.41797E-01  1872   0.121E+00    0.107E+00
DAV:   3    -0.248994477676E+04    0.36377E-01   -0.11598E-01  2200   0.766E-01    0.555E-01
DAV:   4    -0.248994371009E+04    0.10667E-02   -0.44668E-02  2096   0.401E-01    0.342E-01
DAV:   5    -0.248994283434E+04    0.87575E-03   -0.10291E-02  2008   0.206E-01    0.168E-01
DAV:   6    -0.248994264341E+04    0.19093E-03   -0.15154E-03  1752   0.867E-02
   1 F= -.24899426E+04 E0= -.24899426E+04  d E =-.266915E-15  mag=     3.0000

  free  energy   TOTEN  =     -2489.94264341 eV
  energy  without entropy=    -2489.94264341  energy(sigma->0) =    -2489.94264341
```

It has 3 electrons more than the nominal charges would give. It started from the perfect crystal's positions, with the bonds round one or two ions bent to hold the extra charge, slightly shaken. In 20 steps F fell by 6.75 eV, E0 ended at −2489.9426 eV, and the largest force ended at 0.054 eV/Å. The cell's moment is 3.00 μB. The relaxation and the second sampling of k took 85 min of wall time on 16 CPU cores.

Its atoms are O 1 to 72, K 73 to 79, Rb 80 to 87, Ta 88 to 112 and Au 113 to 120. These are the relaxed atoms nearest to the defect, and any others that moved far or hold much spin, with the moments that VASP found in their spheres.

| Atom | From the defect (Å) | Offset x, y, z (Å) | Moved (Å) | Moment (μB) |
|---|---|---|---|---|
| Ta88 (the defect's) | 0.00 | 0.00 0.00 0.00 | 0.74 | 1.25 |
| O32 | 1.96 | −0.50 1.04 −1.58 | 0.47 | −0.01 |
| O29 | 1.96 | 1.03 −1.66 0.19 | 0.56 | −0.01 |
| O35 | 2.03 | −1.09 0.59 1.61 | 0.55 | 0.02 |
| O34 | 3.13 | −0.88 −2.02 2.21 | 0.03 | −0.01 |
| O63 | 3.23 | 1.52 2.79 −0.56 | 0.10 | 0.01 |
| O62 | 3.34 | 2.13 1.73 1.91 | 0.05 | 0.01 |
| Au116 | 3.40 | −2.10 2.44 1.08 | 0.12 | 0.12 |
| Ta100 | 3.62 | −1.94 −0.60 3.00 | 0.03 | 0.28 |
| Ta98 | 3.64 | 0.38 −3.29 1.51 | 0.06 | 0.25 |
| Rb80 | 3.69 | 0.94 −1.21 −3.36 | 0.27 | 0.01 |
| Rb82 | 3.76 | −2.91 −2.21 −0.87 | 0.11 | 0.03 |
| Ta106 | 3.81 | 0.45 3.13 −2.13 | 0.10 | 0.01 |
| Ta93 | 3.93 | −2.10 1.13 −3.13 | 0.15 | 0.00 |
| O37 | 4.76 | −0.86 2.96 −3.63 | 0.30 | 0.00 |

VASP's levels round the last filled one were these, in eV.

```
 spin component 1
 k-point     1 :       0.2300    0.2700    0.2920
  band No.  band energies     occupation
    446       0.7871      1.00000
    447       0.9294      1.00000
    448       1.0706      1.00000
    449       1.2177      1.00000
    450       2.3989      1.00000
    451       3.0136      1.00000
    452       3.4746      0.00000
    453       3.5355      0.00000
    454       3.6176      0.00000
    455       3.6800      0.00000
    456       3.7356      0.00000
    457       3.7766      0.00000
 spin component 2
 k-point     1 :       0.2300    0.2700    0.2920
  band No.  band energies     occupation
    443       0.1982      1.00000
    444       0.2825      1.00000
    445       0.7765      1.00000
    446       0.7976      1.00000
    447       0.9787      1.00000
    448       1.1158      1.00000
    449       3.4051      0.00000
    450       3.4959      0.00000
    451       3.5791      0.00000
    452       3.6330      0.00000
    453       3.6942      0.00000
    454       3.7592      0.00000
```

The mean potential at the atoms differs from the perfect cell's so that −0.046 eV is added to each, and the perfect cell's highest filled level, 0.980 eV, is taken away. The shares are from VASP's projections on the atoms.

| Spin | Band | Level (eV) | Filling | Atoms spanned | Largest shares |
|---|---|---|---|---|---|
| up | 449 | 0.19 | 1.00 | 3.5 | Ta88 50%, Au119 15%, Au117 7% |
| up | 450 | 1.37 | 1.00 | 1.6 | Ta88 78%, O35 6%, Ta100 5% |
| up | 451 | 1.99 | 1.00 | 6.1 | Ta100 27%, Ta98 26%, Au116 14% |
| up | 452 | 2.45 | 0.00 | 18.8 | Ta109 11%, Ta112 8%, Ta107 8% |
| down | 448 | 0.09 | 1.00 | 5.6 | Au119 27%, Au120 20%, Au118 18% |
| down | 449 | 2.38 | 0.00 | 12.5 | Au116 19%, Ta98 12%, Ta88 9% |

VASP's potentials at the atoms were these, in eV.

```
       1 -76.7985       2 -76.7466       3 -77.4599       4 -77.2438       5 -77.5711
       6 -77.2607       7 -76.8629       8 -77.6396       9 -77.4509      10 -77.4958
      11 -76.7561      12 -77.5227      13 -77.4133      14 -76.7087      15 -77.4236
      16 -77.4000      17 -76.8954      18 -77.5441      19 -77.5980      20 -77.1888
      21 -77.4746      22 -77.2361      23 -76.7531      24 -76.7900      25 -77.6927
      26 -77.7425      27 -77.4519      28 -77.6932      29 -77.8415      30 -77.1336
      31 -77.3011      32 -77.8404      33 -77.4400      34 -77.6223      35 -78.2500
      36 -77.7285      37 -77.1394      38 -76.8274      39 -77.4702      40 -77.4295
      41 -77.5890      42 -77.1889      43 -77.0766      44 -77.5456      45 -77.4667
      46 -77.3621      47 -76.4967      48 -77.4337      49 -77.3555      50 -76.5902
      51 -77.5597      52 -77.3468      53 -77.4118      54 -77.5732      55 -77.5966
      56 -77.1816      57 -77.5354      58 -77.5641      59 -76.8023      60 -77.0118
      61 -77.6793      62 -77.7218      63 -77.5728      64 -77.7215      65 -77.2481
      66 -76.9186      67 -77.2619      68 -76.9912      69 -77.5529      70 -77.7171
      71 -77.7808      72 -77.6665      73 -14.5763      74 -14.3635      75 -14.5827
      76 -14.5525      77 -14.5027      78 -14.5242      79 -14.3870      80 -15.0282
      81 -14.8174      82 -14.5582      83 -15.1685      84 -15.2300      85 -14.8060
      86 -14.9461      87 -15.1437      88 -47.3225      89 -47.6276      90 -47.9971
      91 -47.9617      92 -47.5473      93 -47.6394      94 -47.8398      95 -48.0873
      96 -47.7640      97 -48.1348      98 -47.8193      99 -47.8306     100 -47.9207
     101 -47.5247     102 -47.9643     103 -47.9435     104 -47.2826     105 -47.3335
     106 -48.1280     107 -48.1498     108 -47.5370     109 -48.1251     110 -48.1194
     111 -48.0279     112 -48.2179     113 -76.1076     114 -76.1738     115 -76.2010
     116 -75.9510     117 -76.0864     118 -76.1093     119 -76.0427     120 -76.1688
```

The point-charge model gives +0.119 eV for the images. Beyond 4.97 Å the 85 far atoms' potentials differ from the model's by −0.024 V, with a scatter of 0.090 V. So E_corr = 0.119 − (+1)(−0.024) = +0.143 eV.

E_defect − E_perfect = −2489.9426 − (−2449.9307) = −40.012 eV.

With the second sampling of k the same atoms gave this.

```
   1 F= -.24899932E+04 E0= -.24899932E+04  d E =-.312020E-13  mag=     3.0000
```

There the difference is −2489.9931 − (−2449.9197) = −40.073 eV. The error bar is √(0.062² + 0.090² + 0.003²), which is rounded to 0.11 eV.

Against the pure elements, with E_F = 0, E_f = −40.012 + (0.143) + (−5.710) − (−48.415) + (+1)(0.577) = 3.41 ± 0.11 eV. It becomes 3.41 + (−3.43) − (−10.39) = 10.37 eV when K-rich and 3.41 + (−3.60) − (−10.31) = 10.12 eV when K-poor.

##### Its transition levels

Its lowest states cross where E_F = (−1.91 − (−3.23))/1 = 1.32 eV, from +4 to +3 and E_F = (0.22 − (−1.91))/1 = 2.13 eV, from +3 to +2.

#### The Ta-on-Rb antisite, on site Rb1

##### Charge +3

VASP printed this energy after each step of the relaxation, in eV, and then these last iterations.

```
   1 F= -.24784446E+04 E0= -.24784446E+04  d E =-.162130E-14  mag=     3.0000
   1 F= -.24792128E+04 E0= -.24792064E+04  d E =-.247921E+04  mag=     2.2642
   2 F= -.24822280E+04 E0= -.24822224E+04  d E =-.248223E+04  mag=     1.8497
   3 F= -.24839447E+04 E0= -.24839383E+04  d E =-.248394E+04  mag=     1.5806
   4 F= -.24856509E+04 E0= -.24856509E+04  d E =-.248565E+04  mag=     1.0000
   5 F= -.24862511E+04 E0= -.24862511E+04  d E =-.248625E+04  mag=     1.0000
   6 F= -.24857108E+04 E0= -.24857108E+04  d E =-.248571E+04  mag=     1.0000
   7 F= -.24867667E+04 E0= -.24867667E+04  d E =-.248677E+04  mag=     1.0000
   8 F= -.24867186E+04 E0= -.24867186E+04  d E =-.248672E+04  mag=     1.0000
   9 F= -.24873622E+04 E0= -.24873622E+04  d E =-.248736E+04  mag=     1.0000
  10 F= -.24878595E+04 E0= -.24878595E+04  d E =-.248786E+04  mag=     1.0000
  11 F= -.24881092E+04 E0= -.24881092E+04  d E =-.248811E+04  mag=     1.0000
  12 F= -.24883333E+04 E0= -.24883333E+04  d E =-.248833E+04  mag=     1.0000
  13 F= -.24884401E+04 E0= -.24884401E+04  d E =-.248844E+04  mag=     1.0000
  14 F= -.24885413E+04 E0= -.24885413E+04  d E =-.248854E+04  mag=     1.0000
  15 F= -.24885858E+04 E0= -.24885858E+04  d E =-.248859E+04  mag=     1.0000
  16 F= -.24886309E+04 E0= -.24886309E+04  d E =-.248863E+04  mag=     1.0000
  17 F= -.24886541E+04 E0= -.24886541E+04  d E =-.248865E+04  mag=     1.0000
  18 F= -.24886945E+04 E0= -.24886945E+04  d E =-.248869E+04  mag=     1.0000
  19 F= -.24887241E+04 E0= -.24887241E+04  d E =-.248872E+04  mag=     1.0000
  20 F= -.24887772E+04 E0= -.24887772E+04  d E =-.248878E+04  mag=     1.0000
  21 F= -.24887212E+04 E0= -.24887212E+04  d E =-.248872E+04  mag=     1.0000
  22 F= -.24888176E+04 E0= -.24888176E+04  d E =-.248882E+04  mag=     1.0000
  23 F= -.24888384E+04 E0= -.24888384E+04  d E =-.248884E+04  mag=     1.0000
  24 F= -.24888591E+04 E0= -.24888591E+04  d E =-.248886E+04  mag=     1.0000
  25 F= -.24888509E+04 E0= -.24888509E+04  d E =-.248885E+04  mag=     1.0000
  26 F= -.24888813E+04 E0= -.24888813E+04  d E =-.248888E+04  mag=     1.0000
  27 F= -.24887991E+04 E0= -.24887991E+04  d E =-.248880E+04  mag=     1.0000
  28 F= -.24889111E+04 E0= -.24889111E+04  d E =-.248891E+04  mag=     1.0000
  29 F= -.24889208E+04 E0= -.24889208E+04  d E =-.248892E+04  mag=     1.0000
  30 F= -.24889332E+04 E0= -.24889332E+04  d E =-.248893E+04  mag=     1.0000
  31 F= -.24889400E+04 E0= -.24889400E+04  d E =-.248894E+04  mag=     1.0000
  32 F= -.24889560E+04 E0= -.24889560E+04  d E =-.248896E+04  mag=     1.0000
  33 F= -.24890149E+04 E0= -.24890149E+04  d E =-.248901E+04  mag=     1.0000
  34 F= -.24890772E+04 E0= -.24890772E+04  d E =-.248908E+04  mag=     1.0000
  35 F= -.24889550E+04 E0= -.24889550E+04  d E =-.248895E+04  mag=     1.0000
  36 F= -.24891571E+04 E0= -.24891571E+04  d E =-.248916E+04  mag=     1.0000
  37 F= -.24894148E+04 E0= -.24894148E+04  d E =-.248941E+04  mag=     1.0000
  38 F= -.24893712E+04 E0= -.24893712E+04  d E =-.248937E+04  mag=     1.0000
  39 F= -.24895380E+04 E0= -.24895380E+04  d E =-.248954E+04  mag=     1.0000
  40 F= -.24895546E+04 E0= -.24895546E+04  d E =-.248955E+04  mag=     1.0000
  41 F= -.24896079E+04 E0= -.24896079E+04  d E =-.248961E+04  mag=     1.0000
  42 F= -.24895974E+04 E0= -.24895974E+04  d E =-.248960E+04  mag=     1.0000
  43 F= -.24896335E+04 E0= -.24896335E+04  d E =-.248963E+04  mag=     1.0000
  44 F= -.24896110E+04 E0= -.24896110E+04  d E =-.248961E+04  mag=     1.0000
  45 F= -.24896419E+04 E0= -.24896419E+04  d E =-.248964E+04  mag=     1.0000
  46 F= -.24896216E+04 E0= -.24896216E+04  d E =-.248962E+04  mag=     1.0000
  47 F= -.24896450E+04 E0= -.24896450E+04  d E =-.248965E+04  mag=     1.0000
  48 F= -.24896418E+04 E0= -.24896418E+04  d E =-.248964E+04  mag=     1.0000
  49 F= -.24896241E+04 E0= -.24896241E+04  d E =-.248962E+04  mag=     1.0000
  50 F= -.24896461E+04 E0= -.24896461E+04  d E =-.248965E+04  mag=     1.0000
  51 F= -.24896386E+04 E0= -.24896386E+04  d E =-.248964E+04  mag=     1.0000
  52 F= -.24896361E+04 E0= -.24896361E+04  d E =-.248964E+04  mag=     1.0000
   1 F= -.24896367E+04 E0= -.24896367E+04  d E =-.733121E-13  mag=     1.0000

       N       E                     dE             d eps       ncg     rms          rms(c)
DAV:   1    -0.248963671978E+04   -0.24896E+04   -0.51160E-05   976   0.960E-03    0.402E-03
DAV:   2    -0.248963672110E+04   -0.13213E-05   -0.87651E-06   976   0.388E-03    0.373E-03
DAV:   3    -0.248963672167E+04   -0.56875E-06   -0.31456E-06   976   0.205E-03
   1 F= -.24896367E+04 E0= -.24896367E+04  d E =-.733121E-13  mag=     1.0000

  free  energy   TOTEN  =     -2489.63672167 eV
  energy  without entropy=    -2489.63672167  energy(sigma->0) =    -2489.63672167
```

It has 1 electron more than the nominal charges would give. It started from the perfect crystal's positions, with the bonds round one or two ions bent to hold the extra charge, slightly shaken. In 54 steps F fell by 11.19 eV, E0 ended at −2489.6367 eV, and the largest force ended at 0.234 eV/Å. The cell's moment is 1.00 μB. The relaxation and the second sampling of k took 276 min of wall time on 16 CPU cores.

Its atoms are O 1 to 72, K 73 to 80, Rb 81 to 87, Ta 88 to 112 and Au 113 to 120. These are the relaxed atoms nearest to the defect, and any others that moved far or hold much spin, with the moments that VASP found in their spheres.

| Atom | From the defect (Å) | Offset x, y, z (Å) | Moved (Å) | Moment (μB) |
|---|---|---|---|---|
| Ta88 (the defect's) | 0.00 | 0.00 0.00 0.00 | 1.36 | 0.58 |
| O47 | 1.91 | −0.76 −1.72 −0.32 | 0.26 | 0.00 |
| O43 | 1.93 | −0.26 1.84 −0.52 | 0.32 | 0.01 |
| O38 | 1.97 | 1.67 −0.09 −1.04 | 0.99 | −0.01 |
| O14 | 2.00 | −1.55 0.56 1.13 | 1.07 | −0.01 |
| Ta93 | 3.18 | −1.64 2.52 1.03 | 0.20 | 0.00 |
| Rb85 | 3.48 | −2.13 −0.75 −2.64 | 1.44 | 0.02 |
| O32 | 3.55 | −0.23 2.65 2.35 | 0.12 | 0.01 |
| K77 | 3.62 | 1.97 −2.98 −0.53 | 0.19 | 0.00 |
| O6 | 3.71 | 1.61 −2.51 2.20 | 0.20 | 0.00 |
| O40 | 3.74 | 1.78 2.52 −2.12 | 0.43 | 0.00 |
| Ta89 | 3.76 | 2.76 0.90 −2.40 | 0.22 | 0.00 |
| Ta111 | 3.85 | 0.64 3.62 −1.12 | 0.25 | 0.00 |
| Ta104 | 3.88 | −1.76 −3.46 −0.02 | 0.11 | 0.01 |
| Rb87 | 4.94 | −4.82 −1.08 0.18 | 0.36 | 0.00 |
| Rb83 | 5.41 | 5.36 −0.72 −0.03 | 0.49 | 0.00 |
| K80 | 6.44 | −4.70 −2.58 −3.58 | 0.37 | 0.00 |
| O50 | 7.40 | 7.21 0.85 1.42 | 0.31 | 0.00 |

VASP's levels round the last filled one were these, in eV.

```
 spin component 1
 k-point     1 :       0.2300    0.2700    0.2920
  band No.  band energies     occupation
    444       0.3733      1.00000
    445       0.7957      1.00000
    446       0.8766      1.00000
    447       0.9190      1.00000
    448       1.1317      1.00000
    449       1.1893      1.00000
    450       3.2510      0.00000
    451       3.5289      0.00000
    452       3.5889      0.00000
    453       3.6667      0.00000
    454       3.6919      0.00000
    455       3.7140      0.00000
 spin component 2
 k-point     1 :       0.2300    0.2700    0.2920
  band No.  band energies     occupation
    443       0.3081      1.00000
    444       0.3737      1.00000
    445       0.7996      1.00000
    446       0.8882      1.00000
    447       1.1318      1.00000
    448       1.1893      1.00000
    449       3.0142      0.00000
    450       3.4738      0.00000
    451       3.5562      0.00000
    452       3.6031      0.00000
    453       3.6902      0.00000
    454       3.7192      0.00000
```

The mean potential at the atoms differs from the perfect cell's so that −0.011 eV is added to each, and the perfect cell's highest filled level, 0.980 eV, is taken away. The shares are from VASP's projections on the atoms.

| Spin | Band | Level (eV) | Filling | Atoms spanned | Largest shares |
|---|---|---|---|---|---|
| up | 448 | 0.14 | 1.00 | 6.1 | Au119 23%, Au120 22%, Au118 20% |
| up | 449 | 0.20 | 1.00 | 6.1 | Au115 26%, Au114 21%, Au116 18% |
| up | 450 | 2.26 | 0.00 | 3.1 | Ta88 54%, Ta89 14%, Ta93 10% |
| down | 447 | 0.14 | 1.00 | 6.1 | Au119 23%, Au120 22%, Au118 20% |
| down | 448 | 0.20 | 1.00 | 6.1 | Au115 26%, Au114 21%, Au116 18% |
| down | 449 | 2.02 | 0.00 | 1.9 | Ta88 72%, Ta104 5%, Rb85 5% |

VASP's potentials at the atoms were these, in eV.

```
       1 -76.7869       2 -76.7079       3 -77.4706       4 -77.2374       5 -77.5368
       6 -77.1673       7 -76.9774       8 -77.4744       9 -77.4200      10 -77.3578
      11 -76.5775      12 -77.3641      13 -77.4173      14 -77.7077      15 -77.4470
      16 -77.7205      17 -77.0782      18 -77.5309      19 -77.4262      20 -77.2592
      21 -77.3853      22 -77.3693      23 -76.7229      24 -77.2102      25 -77.8381
      26 -77.6884      27 -77.4214      28 -77.6227      29 -77.2123      30 -77.3088
      31 -77.3056      32 -77.2331      33 -77.5330      34 -77.6609      35 -77.7266
      36 -77.6268      37 -77.5250      38 -77.9776      39 -77.5522      40 -77.6402
      41 -77.5049      42 -77.1175      43 -77.9391      44 -77.5697      45 -77.4000
      46 -77.4170      47 -78.0458      48 -77.3309      49 -77.3498      50 -76.6268
      51 -77.5223      52 -77.3689      53 -76.9511      54 -77.5487      55 -77.5658
      56 -77.2158      57 -77.4542      58 -77.2837      59 -76.5847      60 -76.9029
      61 -77.6752      62 -77.6909      63 -77.7138      64 -77.6225      65 -77.2283
      66 -77.1973      67 -77.1523      68 -77.0393      69 -77.5167      70 -77.6984
      71 -77.6369      72 -77.5813      73 -14.4874      74 -14.4666      75 -14.2966
      76 -14.2707      77 -14.7849      78 -14.2915      79 -14.3176      80 -14.5710
      81 -14.6675      82 -14.9191      83 -15.0788      84 -15.0321      85 -15.4488
      86 -14.6113      87 -15.4450      88 -48.2823      89 -48.3644      90 -48.0140
      91 -48.1156      92 -47.4216      93 -48.2992      94 -47.9109      95 -48.0966
      96 -47.4035      97 -48.0810      98 -48.0621      99 -47.9550     100 -48.1837
     101 -47.5184     102 -47.9724     103 -47.9172     104 -48.1927     105 -47.3444
     106 -47.8585     107 -48.0409     108 -47.5078     109 -48.1809     110 -48.0812
     111 -48.0365     112 -48.1087     113 -75.9888     114 -75.9464     115 -76.0172
     116 -76.1395     117 -76.0989     118 -76.0295     119 -76.0321     120 -76.0649
```

The point-charge model gives +1.074 eV for the images. Beyond 4.97 Å the 84 far atoms' potentials differ from the model's by +0.006 V, with a scatter of 0.117 V. So E_corr = 1.074 − (+3)(0.006) = +1.056 eV.

E_defect − E_perfect = −2489.6367 − (−2449.9307) = −39.706 eV.

With the second sampling of k the same atoms gave this.

```
   1 F= -.24896203E+04 E0= -.24896203E+04  d E =-.224418E-36  mag=     1.0000
```

There the difference is −2489.6203 − (−2449.9197) = −39.701 eV. The error bar is √(0.005² + 0.352² + 0.015²), which is rounded to 0.35 eV.

Against the pure elements, with E_F = 0, E_f = −39.706 + (1.056) + (−13.638) − (−48.415) + (+3)(0.577) = −2.14 ± 0.35 eV. It becomes −2.14 + (−2.97) − (−10.39) = 5.28 eV when K-rich and −2.14 + (−3.06) − (−10.31) = 5.11 eV when K-poor.

##### Charge +2

VASP printed this energy after each step of the relaxation, in eV, and then these last iterations.

```
   1 F= -.24760715E+04 E0= -.24760664E+04  d E =-.102975E-01  mag=     3.3128
   1 F= -.24802401E+04 E0= -.24802344E+04  d E =-.248024E+04  mag=     2.9373
   2 F= -.24814560E+04 E0= -.24814524E+04  d E =-.248146E+04  mag=     2.1652
   3 F= -.24828943E+04 E0= -.24828943E+04  d E =-.248289E+04  mag=     2.0000
   4 F= -.24837223E+04 E0= -.24837223E+04  d E =-.248372E+04  mag=     2.0000
   5 F= -.24839564E+04 E0= -.24839564E+04  d E =-.248396E+04  mag=     2.0000
   6 F= -.24840290E+04 E0= -.24840290E+04  d E =-.248403E+04  mag=     2.0000
   7 F= -.24842459E+04 E0= -.24842459E+04  d E =-.248425E+04  mag=     2.0000
   8 F= -.24842603E+04 E0= -.24842603E+04  d E =-.248426E+04  mag=     2.0000
   9 F= -.24841908E+04 E0= -.24841908E+04  d E =-.248419E+04  mag=     2.0000
  10 F= -.24848062E+04 E0= -.24848062E+04  d E =-.248481E+04  mag=     2.0000
  11 F= -.24851325E+04 E0= -.24851325E+04  d E =-.248513E+04  mag=     2.0000
  12 F= -.24849919E+04 E0= -.24849919E+04  d E =-.248499E+04  mag=     2.0000
  13 F= -.24852354E+04 E0= -.24852354E+04  d E =-.248524E+04  mag=     2.0000
  14 F= -.24852404E+04 E0= -.24852404E+04  d E =-.248524E+04  mag=     2.0000
  15 F= -.24853024E+04 E0= -.24853024E+04  d E =-.248530E+04  mag=     2.0000
  16 F= -.24853077E+04 E0= -.24853077E+04  d E =-.248531E+04  mag=     2.0000
  17 F= -.24853492E+04 E0= -.24853492E+04  d E =-.248535E+04  mag=     2.0000
  18 F= -.24853579E+04 E0= -.24853579E+04  d E =-.248536E+04  mag=     2.0000
  19 F= -.24853941E+04 E0= -.24853941E+04  d E =-.248539E+04  mag=     2.0000
  20 F= -.24854157E+04 E0= -.24854157E+04  d E =-.248542E+04  mag=     2.0000
  21 F= -.24854681E+04 E0= -.24854681E+04  d E =-.248547E+04  mag=     2.0000
  22 F= -.24855496E+04 E0= -.24855496E+04  d E =-.248555E+04  mag=     2.0000
  23 F= -.24857159E+04 E0= -.24857159E+04  d E =-.248572E+04  mag=     2.0000
  24 F= -.24856120E+04 E0= -.24856120E+04  d E =-.248561E+04  mag=     2.0000
  25 F= -.24857973E+04 E0= -.24857973E+04  d E =-.248580E+04  mag=     2.0000
  26 F= -.24859012E+04 E0= -.24859012E+04  d E =-.248590E+04  mag=     2.0000
  27 F= -.24859134E+04 E0= -.24859134E+04  d E =-.248591E+04  mag=     2.0000
  28 F= -.24859656E+04 E0= -.24859656E+04  d E =-.248597E+04  mag=     2.0000
  29 F= -.24859657E+04 E0= -.24859657E+04  d E =-.248597E+04  mag=     2.0000
  30 F= -.24859829E+04 E0= -.24859829E+04  d E =-.248598E+04  mag=     2.0000
  31 F= -.24859824E+04 E0= -.24859824E+04  d E =-.248598E+04  mag=     2.0000
  32 F= -.24859832E+04 E0= -.24859832E+04  d E =-.248598E+04  mag=     2.0000
  33 F= -.24859903E+04 E0= -.24859903E+04  d E =-.248599E+04  mag=     2.0000
  34 F= -.24859801E+04 E0= -.24859801E+04  d E =-.248598E+04  mag=     2.0000
  35 F= -.24859867E+04 E0= -.24859867E+04  d E =-.248599E+04  mag=     2.0000
   1 F= -.24859873E+04 E0= -.24859873E+04  d E =-.494733E-13  mag=     2.0000
   1 F= -.24858837E+04 E0= -.24858837E+04  d E =-.257069E-19  mag=    -0.0004
   1 F= -.24859552E+04 E0= -.24859552E+04  d E =-.248596E+04  mag=     0.0000
   2 F= -.24861190E+04 E0= -.24861190E+04  d E =-.248612E+04  mag=     0.0000
   3 F= -.24861203E+04 E0= -.24861203E+04  d E =-.248612E+04  mag=     0.0000
   4 F= -.24862416E+04 E0= -.24862416E+04  d E =-.248624E+04  mag=     0.0000
   5 F= -.24862491E+04 E0= -.24862491E+04  d E =-.248625E+04  mag=     0.0000
   6 F= -.24862679E+04 E0= -.24862679E+04  d E =-.248627E+04  mag=     0.0000
   7 F= -.24862634E+04 E0= -.24862634E+04  d E =-.248626E+04  mag=     0.0000
   8 F= -.24862763E+04 E0= -.24862763E+04  d E =-.248628E+04  mag=    -0.0000
   9 F= -.24862779E+04 E0= -.24862779E+04  d E =-.248628E+04  mag=     0.0000
  10 F= -.24862828E+04 E0= -.24862828E+04  d E =-.248628E+04  mag=     0.0000
  11 F= -.24862832E+04 E0= -.24862832E+04  d E =-.248628E+04  mag=     0.0000
  12 F= -.24862848E+04 E0= -.24862848E+04  d E =-.248628E+04  mag=    -0.0000
   1 F= -.24862844E+04 E0= -.24862844E+04  d E =-.541885E-44  mag=    -0.0000

       N       E                     dE             d eps       ncg     rms          rms(c)
...
DAV:   4    -0.248628851777E+04    0.84765E-02   -0.10647E-01  2400   0.749E-01    0.413E-01
DAV:   5    -0.248628646543E+04    0.20523E-02   -0.21321E-02  2272   0.278E-01    0.227E-01
DAV:   6    -0.248628536359E+04    0.11018E-02   -0.41443E-03  1928   0.125E-01    0.126E-01
DAV:   7    -0.248628468071E+04    0.68288E-03   -0.99930E-04  1392   0.108E-01    0.624E-02
DAV:   8    -0.248628438427E+04    0.29644E-03   -0.28536E-03  2000   0.155E-01    0.530E-02
DAV:   9    -0.248628439532E+04   -0.11048E-04   -0.89164E-04  1472   0.557E-02
   1 F= -.24862844E+04 E0= -.24862844E+04  d E =-.541885E-44  mag=    -0.0000

  free  energy   TOTEN  =     -2486.28439532 eV
  energy  without entropy=    -2486.28439532  energy(sigma->0) =    -2486.28439532
```

It has 2 electrons more than the nominal charges would give. It started from the perfect crystal's positions, with the bonds round one or two ions bent to hold the extra charge, slightly shaken. In 51 steps F fell by 10.21 eV, E0 ended at −2486.2844 eV, and the largest force ended at 0.051 eV/Å. The cell's moment is 0.00 μB. The last 14 of those steps, a run of their own, and the second sampling of k took 82 min of wall time on 16 CPU cores.

Its atoms are O 1 to 72, K 73 to 80, Rb 81 to 87, Ta 88 to 112 and Au 113 to 120. These are the relaxed atoms nearest to the defect, and any others that moved far or hold much spin, with the moments that VASP found in their spheres.

| Atom | From the defect (Å) | Offset x, y, z (Å) | Moved (Å) | Moment (μB) |
|---|---|---|---|---|
| Ta88 (the defect's) | 0.00 | 0.00 0.00 0.00 | 1.19 | 0.00 |
| O6 | 1.97 | −0.05 −1.30 1.48 | 0.31 | 0.00 |
| O47 | 1.98 | −1.65 −0.81 −0.73 | 0.76 | 0.00 |
| O38 | 2.01 | 0.81 0.72 −1.69 | 0.68 | 0.00 |
| O59 | 2.07 | 1.59 0.51 1.23 | 0.80 | 0.00 |
| K77 | 3.19 | 1.33 −2.01 −2.09 | 1.20 | 0.00 |
| Ta96 | 3.23 | 1.59 −0.72 2.72 | 0.13 | −0.01 |
| O43 | 3.57 | −1.71 2.90 −1.19 | 0.14 | 0.00 |
| O9 | 3.72 | −1.93 −3.08 0.81 | 0.22 | 0.00 |
| Ta104 | 3.80 | −2.92 −2.32 −0.71 | 0.16 | 0.00 |
| O29 | 3.85 | 0.18 0.12 3.84 | 0.05 | 0.00 |
| Ta91 | 3.85 | −0.70 −3.08 2.21 | 0.24 | 0.00 |
| Ta89 | 3.92 | 1.54 1.85 −3.10 | 0.19 | 0.01 |
| O58 | 3.98 | 2.71 −2.09 2.02 | 0.17 | 0.00 |
| Rb85 | 3.98 | −2.51 0.91 −2.95 | 0.33 | 0.00 |
| K78 | 4.03 | 2.48 3.07 0.83 | 0.33 | 0.00 |
| Rb83 | 4.14 | 4.05 0.27 −0.81 | 0.44 | 0.00 |
| Rb82 | 4.45 | −3.63 0.28 2.56 | 0.34 | 0.00 |
| O39 | 4.83 | 0.37 1.40 −4.61 | 0.32 | 0.00 |
| O23 | 7.74 | −7.44 0.90 1.94 | 0.32 | 0.00 |

VASP's levels round the last filled one were these, in eV. The second spin's were the same.

```
 spin component 1
 k-point     1 :       0.2300    0.2700    0.2920
  band No.  band energies     occupation
    444       0.2379      1.00000
    445       0.7198      1.00000
    446       0.7639      1.00000
    447       1.0240      1.00000
    448       1.0955      1.00000
    449       2.3972      1.00000
    450       3.4587      0.00000
    451       3.5365      0.00000
    452       3.6184      0.00000
    453       3.6313      0.00000
    454       3.7237      0.00000
    455       3.7786      0.00000
```

The mean potential at the atoms differs from the perfect cell's so that −0.009 eV is added to each, and the perfect cell's highest filled level, 0.980 eV, is taken away. The shares are from VASP's projections on the atoms.

| Band | Level (eV) | Filling | Atoms spanned | Largest shares |
|---|---|---|---|---|
| 448 | 0.11 | 1.00 | 6.2 | Au119 25%, Au120 21%, Au117 17% |
| 449 | 1.41 | 1.00 | 1.5 | Ta88 81%, K77 7% |
| 450 | 2.47 | 0.00 | 15.7 | Ta107 14%, Ta109 12%, Ta96 11% |

VASP's potentials at the atoms were these, in eV.

```
       1 -76.8024       2 -76.7164       3 -77.4547       4 -77.2631       5 -77.7074
       6 -77.9145       7 -76.9310       8 -77.5500       9 -77.4937      10 -77.3171
      11 -76.5033      12 -77.3665      13 -77.3844      14 -76.3974      15 -77.4801
      16 -77.4005      17 -77.0421      18 -77.5510      19 -77.8030      20 -77.3376
      21 -77.4709      22 -77.3419      23 -76.7771      24 -77.0433      25 -77.9016
      26 -77.7117      27 -77.4678      28 -77.8153      29 -77.4291      30 -76.8722
      31 -77.3223      32 -76.8466      33 -77.5234      34 -77.8501      35 -77.8104
      36 -78.1990      37 -76.8743      38 -77.9068      39 -77.6064      40 -77.5353
      41 -77.6424      42 -77.2011      43 -76.8907      44 -77.5489      45 -77.3558
      46 -77.4012      47 -77.5750      48 -77.3776      49 -77.3600      50 -76.6648
      51 -77.3448      52 -77.3366      53 -76.7731      54 -77.5075      55 -77.5924
      56 -77.1801      57 -77.7160      58 -77.4690      59 -77.6556      60 -76.8890
      61 -77.6307      62 -77.6852      63 -77.4572      64 -77.7206      65 -77.2046
      66 -77.0381      67 -77.2522      68 -77.0280      69 -77.4270      70 -77.7342
      71 -77.6770      72 -77.6424      73 -14.5899      74 -14.4546      75 -14.2780
      76 -14.4765      77 -14.5263      78 -14.5731      79 -14.4369      80 -14.4759
      81 -14.7904      82 -14.7903      83 -15.2791      84 -15.2252      85 -15.1217
      86 -14.8236      87 -15.1788      88 -47.2360      89 -48.2838      90 -47.9784
      91 -48.0082      92 -47.3167      93 -47.2703      94 -47.9445      95 -48.2070
      96 -48.3222      97 -48.0932      98 -48.1090      99 -47.9861     100 -48.2740
     101 -47.5463     102 -47.8735     103 -47.8865     104 -48.1301     105 -47.3764
     106 -47.8641     107 -48.2650     108 -47.5585     109 -48.1338     110 -48.1893
     111 -47.8445     112 -48.1355     113 -76.1047     114 -76.1065     115 -76.1234
     116 -76.2911     117 -76.2404     118 -76.1723     119 -76.0985     120 -76.1385
```

The point-charge model gives +0.478 eV for the images. Beyond 4.97 Å the 86 far atoms' potentials differ from the model's by +0.002 V, with a scatter of 0.085 V. So E_corr = 0.478 − (+2)(0.002) = +0.473 eV.

E_defect − E_perfect = −2486.2844 − (−2449.9307) = −36.354 eV.

With the second sampling of k the same atoms gave this.

```
   1 F= -.24862689E+04 E0= -.24862689E+04  d E =-.145103E-31  mag=     0.0000
```

There the difference is −2486.2689 − (−2449.9197) = −36.349 eV. The error bar is √(0.004² + 0.170² + 0.001²), which is rounded to 0.17 eV.

Against the pure elements, with E_F = 0, E_f = −36.354 + (0.473) + (−13.638) − (−48.415) + (+2)(0.577) = 0.05 ± 0.17 eV. It becomes 0.05 + (−2.97) − (−10.39) = 7.47 eV when K-rich and 0.05 + (−3.06) − (−10.31) = 7.30 eV when K-poor.

##### Charge +1

VASP printed this energy after each step of the relaxation, in eV, and then these last iterations.

```
   1 F= -.24736103E+04 E0= -.24736071E+04  d E =-.637973E-02  mag=     2.9922
   1 F= -.24789217E+04 E0= -.24789217E+04  d E =-.247892E+04  mag=     3.0001
   2 F= -.24802829E+04 E0= -.24802829E+04  d E =-.248028E+04  mag=     3.0000
   3 F= -.24810819E+04 E0= -.24810819E+04  d E =-.248108E+04  mag=     2.9996
   4 F= -.24814747E+04 E0= -.24814747E+04  d E =-.248147E+04  mag=     3.0009
   5 F= -.24815584E+04 E0= -.24815584E+04  d E =-.248156E+04  mag=     2.9946
   6 F= -.24817073E+04 E0= -.24817073E+04  d E =-.248171E+04  mag=     2.9886
   7 F= -.24816076E+04 E0= -.24816076E+04  d E =-.248161E+04  mag=     3.0019
   8 F= -.24819037E+04 E0= -.24819037E+04  d E =-.248190E+04  mag=     3.0007
   9 F= -.24820654E+04 E0= -.24820654E+04  d E =-.248207E+04  mag=     2.9990
  10 F= -.24820919E+04 E0= -.24820919E+04  d E =-.248209E+04  mag=     3.0005
  11 F= -.24819907E+04 E0= -.24819907E+04  d E =-.248199E+04  mag=     2.9964
  12 F= -.24822614E+04 E0= -.24822614E+04  d E =-.248226E+04  mag=     3.0009
  13 F= -.24823571E+04 E0= -.24823571E+04  d E =-.248236E+04  mag=     3.0000
  14 F= -.24823798E+04 E0= -.24823798E+04  d E =-.248238E+04  mag=     3.0003
  15 F= -.24824645E+04 E0= -.24824645E+04  d E =-.248246E+04  mag=     2.9996
  16 F= -.24824547E+04 E0= -.24824547E+04  d E =-.248245E+04  mag=     3.0002
  17 F= -.24825104E+04 E0= -.24825104E+04  d E =-.248251E+04  mag=     2.9997
  18 F= -.24824727E+04 E0= -.24824727E+04  d E =-.248247E+04  mag=     3.0003
  19 F= -.24825445E+04 E0= -.24825445E+04  d E =-.248254E+04  mag=     2.9999
  20 F= -.24825584E+04 E0= -.24825584E+04  d E =-.248256E+04  mag=     3.0003
  21 F= -.24825628E+04 E0= -.24825628E+04  d E =-.248256E+04  mag=     3.0005
  22 F= -.24825670E+04 E0= -.24825670E+04  d E =-.248257E+04  mag=     3.0001
  23 F= -.24825692E+04 E0= -.24825692E+04  d E =-.248257E+04  mag=     2.9998
  24 F= -.24825713E+04 E0= -.24825713E+04  d E =-.248257E+04  mag=     2.9998
  25 F= -.24825726E+04 E0= -.24825726E+04  d E =-.248257E+04  mag=     3.0002
   1 F= -.24825740E+04 E0= -.24825740E+04  d E =-.180238E-05  mag=     3.0000

       N       E                     dE             d eps       ncg     rms          rms(c)
...
DAV:   2    -0.248262247133E+04    0.98938E-01   -0.51747E-01  1912   0.142E+00    0.117E+00
DAV:   3    -0.248257715929E+04    0.45312E-01   -0.17834E-01  2312   0.964E-01    0.585E-01
DAV:   4    -0.248257584979E+04    0.13095E-02   -0.58422E-02  1960   0.456E-01    0.388E-01
DAV:   5    -0.248257443750E+04    0.14123E-02   -0.14446E-02  2000   0.240E-01    0.198E-01
DAV:   6    -0.248257415023E+04    0.28726E-03   -0.33704E-03  1792   0.111E-01    0.114E-01
DAV:   7    -0.248257396403E+04    0.18621E-03   -0.64024E-04  1104   0.744E-02
   1 F= -.24825740E+04 E0= -.24825740E+04  d E =-.180238E-05  mag=     3.0000

  free  energy   TOTEN  =     -2482.57396403 eV
  energy  without entropy=    -2482.57396223  energy(sigma->0) =    -2482.57396313
```

It has 3 electrons more than the nominal charges would give. It started from the perfect crystal's positions, with the bonds round one or two ions bent to hold the extra charge, slightly shaken. In 27 steps F fell by 8.96 eV, E0 ended at −2482.5740 eV, and the largest force ended at 0.091 eV/Å. The cell's moment is 3.00 μB. The relaxation and the second sampling of k took 80 min of wall time on 16 CPU cores.

Its atoms are O 1 to 72, K 73 to 80, Rb 81 to 87, Ta 88 to 112 and Au 113 to 120. These are the relaxed atoms nearest to the defect, and any others that moved far or hold much spin, with the moments that VASP found in their spheres.

| Atom | From the defect (Å) | Offset x, y, z (Å) | Moved (Å) | Moment (μB) |
|---|---|---|---|---|
| Ta88 (the defect's) | 0.00 | 0.00 0.00 0.00 | 1.05 | 1.20 |
| O6 | 1.97 | 0.04 −1.42 1.37 | 0.30 | −0.01 |
| O38 | 1.99 | 0.85 0.54 −1.72 | 0.64 | −0.01 |
| O47 | 2.07 | −1.67 −0.93 −0.78 | 0.67 | −0.01 |
| O59 | 2.15 | 1.65 0.47 1.29 | 0.73 | 0.00 |
| K77 | 3.12 | 1.12 −2.28 −1.82 | 0.85 | 0.05 |
| Ta96 | 3.28 | 1.66 −0.81 2.71 | 0.09 | 0.14 |
| O43 | 3.29 | −1.59 2.67 −1.08 | 0.25 | 0.01 |
| O9 | 3.79 | −1.89 −3.19 0.80 | 0.19 | 0.00 |
| O29 | 3.80 | 0.18 0.00 3.80 | 0.09 | 0.00 |
| Ta104 | 3.83 | −2.87 −2.44 −0.73 | 0.16 | 0.07 |
| Ta89 | 3.89 | 1.58 1.70 −3.13 | 0.16 | 0.06 |
| Ta91 | 3.90 | −0.64 −3.17 2.17 | 0.19 | 0.01 |
| Rb85 | 3.93 | −2.43 0.80 −2.98 | 0.28 | 0.00 |
| Rb83 | 4.09 | 4.02 0.09 −0.77 | 0.35 | 0.00 |
| O57 | 5.04 | 2.94 −0.43 4.08 | 0.30 | −0.02 |
| Ta107 | 7.00 | 4.02 −0.63 5.69 | 0.12 | 0.17 |
| Ta109 | 7.05 | 1.63 5.33 4.31 | 0.04 | 0.15 |

VASP's levels round the last filled one were these, in eV.

```
 spin component 1
 k-point     1 :       0.2300    0.2700    0.2920
  band No.  band energies     occupation
    446       0.7532      1.00000
    447       0.9886      1.00000
    448       1.1192      1.00000
    449       1.4168      1.00000
    450       2.7449      1.00000
    451       3.4289      0.99999
    452       3.5476      0.00001
    453       3.6126      0.00000
    454       3.6491      0.00000
    455       3.7206      0.00000
    456       3.7623      0.00000
    457       3.8596      0.00000
 spin component 2
 k-point     1 :       0.2300    0.2700    0.2920
  band No.  band energies     occupation
    443       0.1988      1.00000
    444       0.2739      1.00000
    445       0.7397      1.00000
    446       0.7623      1.00000
    447       0.9908      1.00000
    448       1.1304      1.00000
    449       3.5541      0.00000
    450       3.6693      0.00000
    451       3.6873      0.00000
    452       3.7453      0.00000
    453       3.7974      0.00000
    454       3.8282      0.00000
```

The mean potential at the atoms differs from the perfect cell's so that −0.053 eV is added to each, and the perfect cell's highest filled level, 0.980 eV, is taken away. The shares are from VASP's projections on the atoms.

| Spin | Band | Level (eV) | Filling | Atoms spanned | Largest shares |
|---|---|---|---|---|---|
| up | 449 | 0.38 | 1.00 | 1.7 | Ta88 76%, K77 6%, O38 3% |
| up | 450 | 1.71 | 1.00 | 1.9 | Ta88 72%, Ta104 8%, Ta96 4% |
| up | 451 | 2.40 | 1.00 | 11 | Ta107 18%, Ta109 16%, Ta96 11% |
| up | 452 | 2.52 | 0.00 | 17.6 | Ta97 11%, Ta100 11%, Ta95 9% |
| down | 448 | 0.10 | 1.00 | 5.7 | Au119 26%, Au120 22%, Au117 18% |
| down | 449 | 2.52 | 0.00 | 16.3 | Ta100 13%, Ta97 11%, Ta95 9% |

VASP's potentials at the atoms were these, in eV.

```
       1 -76.7923       2 -76.6955       3 -77.4068       4 -77.2484       5 -77.6864
       6 -77.8946       7 -76.9080       8 -77.5358       9 -77.4766      10 -77.2932
      11 -76.4828      12 -77.3931      13 -77.3884      14 -76.4294      15 -77.4774
      16 -77.4134      17 -76.9692      18 -77.5181      19 -77.8049      20 -77.2807
      21 -77.4444      22 -77.2951      23 -76.7563      24 -76.9587      25 -77.9162
      26 -77.7455      27 -77.4668      28 -77.8089      29 -77.3347      30 -76.9049
      31 -77.3153      32 -76.8279      33 -77.4811      34 -77.8221      35 -77.7975
      36 -78.1282      37 -76.8636      38 -78.0110      39 -77.5585      40 -77.4793
      41 -77.5660      42 -77.1546      43 -76.8725      44 -77.4837      45 -77.3323
      46 -77.3418      47 -77.4320      48 -77.3304      49 -77.3353      50 -76.6642
      51 -77.3110      52 -77.3245      53 -76.7431      54 -77.4538      55 -77.4973
      56 -77.1819      57 -77.5810      58 -77.2822      59 -77.4107      60 -76.7743
      61 -77.5695      62 -77.5522      63 -77.3329      64 -77.5737      65 -77.1666
      66 -77.0088      67 -77.1632      68 -77.0054      69 -77.3695      70 -77.6629
      71 -77.5998      72 -77.5582      73 -14.6004      74 -14.4996      75 -14.2558
      76 -14.5005      77 -14.7470      78 -14.5249      79 -14.4857      80 -14.4732
      81 -14.8477      82 -14.7966      83 -15.3507      84 -15.3031      85 -15.1074
      86 -14.8275      87 -15.2668      88 -47.1715      89 -48.2081      90 -47.9498
      91 -48.0491      92 -47.2951      93 -47.2940      94 -47.8976      95 -48.1758
      96 -47.8669      97 -48.1121      98 -48.0252      99 -47.9590     100 -48.2381
     101 -47.5066     102 -47.8246     103 -47.8562     104 -47.8658     105 -47.3684
     106 -47.6608     107 -47.8286     108 -47.5216     109 -47.7320     110 -47.9929
     111 -47.7962     112 -47.9631     113 -76.1252     114 -76.1446     115 -76.1659
     116 -76.2832     117 -76.1695     118 -76.1134     119 -76.0561     120 -76.1029
```

The point-charge model gives +0.119 eV for the images. Beyond 4.97 Å the 87 far atoms' potentials differ from the model's by −0.076 V, with a scatter of 0.106 V. So E_corr = 0.119 − (+1)(−0.076) = +0.195 eV.

E_defect − E_perfect = −2482.5740 − (−2449.9307) = −32.643 eV.

With the second sampling of k the same atoms gave this.

```
   1 F= -.24825495E+04 E0= -.24825495E+04  d E =-.162949E-04  mag=     3.0000
```

There the difference is −2482.5495 − (−2449.9197) = −32.630 eV. The error bar is √(0.013² + 0.106² + 0.005²), which is rounded to 0.11 eV.

Against the pure elements, with E_F = 0, E_f = −32.643 + (0.195) + (−13.638) − (−48.415) + (+1)(0.577) = 2.91 ± 0.11 eV. It becomes 2.91 + (−2.97) − (−10.39) = 10.32 eV when K-rich and 2.91 + (−3.06) − (−10.31) = 10.16 eV when K-poor.

##### Charge 0

VASP printed this energy after each step of the relaxation, in eV, and then these last iterations.

```
   1 F= -.24740170E+04 E0= -.24740149E+04  d E =-.407102E-02  mag=     4.0005
   1 F= -.24774194E+04 E0= -.24774183E+04  d E =-.247742E+04  mag=     4.0220
   2 F= -.24770861E+04 E0= -.24770860E+04  d E =-.247709E+04  mag=     3.9962
   3 F= -.24779204E+04 E0= -.24779195E+04  d E =-.247792E+04  mag=     4.0051
   4 F= -.24784392E+04 E0= -.24784391E+04  d E =-.247844E+04  mag=     3.9898
   5 F= -.24783503E+04 E0= -.24783503E+04  d E =-.247835E+04  mag=     3.9999
   6 F= -.24785965E+04 E0= -.24785965E+04  d E =-.247860E+04  mag=     3.9980
   7 F= -.24786138E+04 E0= -.24786138E+04  d E =-.247861E+04  mag=     4.0007
   8 F= -.24787002E+04 E0= -.24787002E+04  d E =-.247870E+04  mag=     4.0028
   9 F= -.24787094E+04 E0= -.24787094E+04  d E =-.247871E+04  mag=     3.9999
  10 F= -.24787300E+04 E0= -.24787300E+04  d E =-.247873E+04  mag=     3.9953
  11 F= -.24787234E+04 E0= -.24787234E+04  d E =-.247872E+04  mag=     3.9992
  12 F= -.24787419E+04 E0= -.24787419E+04  d E =-.247874E+04  mag=     4.0000
  13 F= -.24787389E+04 E0= -.24787389E+04  d E =-.247874E+04  mag=     4.0015
  14 F= -.24787479E+04 E0= -.24787479E+04  d E =-.247875E+04  mag=     3.9982
  15 F= -.24787477E+04 E0= -.24787477E+04  d E =-.247875E+04  mag=     3.9992
  16 F= -.24787513E+04 E0= -.24787512E+04  d E =-.247875E+04  mag=     3.9988
  17 F= -.24787495E+04 E0= -.24787495E+04  d E =-.247875E+04  mag=     3.9960
  18 F= -.24787535E+04 E0= -.24787535E+04  d E =-.247875E+04  mag=     3.9999
  19 F= -.24787542E+04 E0= -.24787541E+04  d E =-.247875E+04  mag=     4.0015
  20 F= -.24787566E+04 E0= -.24787565E+04  d E =-.247876E+04  mag=     3.9987
   1 F= -.24787582E+04 E0= -.24787581E+04  d E =-.110415E-03  mag=     4.0000

       N       E                     dE             d eps       ncg     rms          rms(c)
...
DAV:   3    -0.247877273497E+04    0.11004E+00   -0.28452E-01  2080   0.128E+00    0.959E-01
DAV:   4    -0.247876110022E+04    0.11635E-01   -0.19271E-01  2328   0.818E-01    0.602E-01
DAV:   5    -0.247875868216E+04    0.24181E-02   -0.35333E-02  2312   0.364E-01    0.343E-01
DAV:   6    -0.247875845706E+04    0.22509E-03   -0.13668E-02  1872   0.207E-01    0.210E-01
DAV:   7    -0.247875820069E+04    0.25637E-03   -0.27063E-03  1800   0.108E-01    0.127E-01
DAV:   8    -0.247875816573E+04    0.34962E-04   -0.13819E-03  1552   0.823E-02
   1 F= -.24787582E+04 E0= -.24787581E+04  d E =-.110415E-03  mag=     4.0000

  free  energy   TOTEN  =     -2478.75816573 eV
  energy  without entropy=    -2478.75805532  energy(sigma->0) =    -2478.75811052
```

It started from PET-MAD's structure, with the bonds round one or two ions bent to hold the extra charge, slightly shaken. In 22 steps F fell by 4.74 eV, E0 ended at −2478.7581 eV, and the largest force ended at 0.065 eV/Å. The cell's moment is 4.00 μB. The relaxation and the second sampling of k took 108 min of wall time on 16 CPU cores.

Its atoms are O 1 to 72, K 73 to 80, Rb 81 to 87, Ta 88 to 112 and Au 113 to 120. These are the relaxed atoms nearest to the defect, and any others that moved far or hold much spin, with the moments that VASP found in their spheres.

| Atom | From the defect (Å) | Offset x, y, z (Å) | Moved (Å) | Moment (μB) |
|---|---|---|---|---|
| Ta88 (the defect's) | 0.00 | 0.00 0.00 0.00 | 0.72 | 0.67 |
| O43 | 1.91 | −1.17 1.50 −0.22 | 1.42 | −0.02 |
| O38 | 2.01 | 1.15 0.21 −1.64 | 0.68 | −0.02 |
| O59 | 2.05 | 1.63 0.38 1.19 | 1.07 | 0.01 |
| O47 | 2.07 | −1.44 −1.26 −0.79 | 0.60 | −0.01 |
| O6 | 2.10 | 0.27 −1.63 1.31 | 0.41 | 0.00 |
| K77 | 3.22 | 1.12 −2.71 −1.33 | 0.45 | 0.02 |
| Ta96 | 3.36 | 1.91 −1.01 2.57 | 0.25 | 0.39 |
| Rb85 | 3.62 | −1.96 0.68 −2.96 | 0.14 | 0.01 |
| Ta89 | 3.81 | 1.85 1.38 −3.04 | 0.23 | 0.30 |
| O29 | 3.82 | 0.51 −0.23 3.77 | 0.10 | −0.01 |
| O40 | 3.83 | 0.67 2.80 −2.52 | 0.17 | −0.02 |
| Ta104 | 3.87 | −2.56 −2.81 −0.74 | 0.17 | 0.10 |
| Ta93 | 3.89 | −2.69 2.79 0.34 | 0.28 | 0.19 |
| O14 | 4.15 | −3.78 1.47 0.85 | 0.41 | −0.01 |
| O58 | 4.18 | 3.03 −2.33 1.69 | 0.52 | −0.01 |
| O46 | 4.56 | −1.34 −3.98 −1.77 | 0.32 | 0.00 |
| Ta111 | 4.73 | −0.25 4.32 −1.89 | 0.33 | 0.13 |
| O39 | 4.74 | 0.70 1.04 −4.57 | 0.30 | −0.02 |
| O37 | 4.91 | −1.59 4.61 −0.52 | 0.42 | 0.00 |
| O51 | 5.05 | −3.69 3.16 −1.39 | 0.57 | −0.01 |
| Ta110 | 6.28 | −0.35 1.16 −6.16 | 0.17 | 0.21 |
| Ta97 | 6.31 | −2.75 −3.64 4.37 | 0.03 | 0.11 |
| Ta112 | 6.81 | −2.73 3.90 −4.87 | 0.09 | 0.22 |
| Ta107 | 7.14 | 4.27 −0.94 5.65 | 0.20 | 0.14 |

VASP's levels round the last filled one were these, in eV.

```
 spin component 1
 k-point     1 :       0.2300    0.2700    0.2920
  band No.  band energies     occupation
    447       0.9804      1.00000
    448       1.0864      1.00000
    449       3.0172      1.00000
    450       3.2310      1.00000
    451       3.4067      1.00000
    452       3.5146      0.99883
    453       3.6007      0.00117
    454       3.6270      0.00000
    455       3.7066      0.00000
    456       3.8148      0.00000
    457       3.8543      0.00000
    458       3.9144      0.00000
 spin component 2
 k-point     1 :       0.2300    0.2700    0.2920
  band No.  band energies     occupation
    443       0.1874      1.00000
    444       0.2567      1.00000
    445       0.7146      1.00000
    446       0.8140      1.00000
    447       0.9929      1.00000
    448       1.1047      1.00000
    449       3.6693      0.00000
    450       3.6985      0.00000
    451       3.8105      0.00000
    452       3.8329      0.00000
    453       3.8618      0.00000
    454       3.8989      0.00000
```

The mean potential at the atoms differs from the perfect cell's so that −0.080 eV is added to each, and the perfect cell's highest filled level, 0.980 eV, is taken away. The shares are from VASP's projections on the atoms.

| Spin | Band | Level (eV) | Filling | Atoms spanned | Largest shares |
|---|---|---|---|---|---|
| up | 449 | 1.96 | 1.00 | 3.1 | Ta88 55%, Ta89 7%, Ta93 7% |
| up | 450 | 2.17 | 1.00 | 6 | Ta96 37%, Ta107 13%, Ta88 7% |
| up | 451 | 2.35 | 1.00 | 8.3 | Ta89 20%, Ta112 19%, Ta110 16% |
| up | 452 | 2.45 | 1.00 | 20.7 | Ta97 10%, Ta93 8%, Ta95 8% |
| up | 453 | 2.54 | 0.00 | 21.2 | Ta93 11%, Ta97 10%, Ta95 8% |
| down | 448 | 0.04 | 1.00 | 5.8 | Au119 27%, Au118 19%, Au120 19% |
| down | 449 | 2.61 | 0.00 | 22.5 | Ta109 10%, Ta100 9%, Ta98 7% |

The orbital that holds the electron, or part of it, spans 20.7 atoms and lies near the conduction band's edge, so the electron has gone to the band. From this start the defect doesn't localise that carrier, so this isn't counted as a charge state of its own. The carrier is taken as free, which leaves out any weaker binding.

##### Its transition levels

Its lowest states cross where E_F = (0.05 − (−2.14))/1 = 2.19 eV, from +3 to +2 and E_F = (2.91 − (0.05))/1 = 2.86 eV, from +2 to +1. This leaves out charge +4, for which no run reached a usable energy, and which could add a level or replace one.

#### The Ta-on-Au antisite, on site Au2

##### Charge +3

VASP printed this energy after each step of the relaxation, in eV, and then these last iterations.

```
   1 F= -.24498939E+04 E0= -.24498883E+04  d E =-.112497E-01  mag=     1.9960
   1 F= -.24524218E+04 E0= -.24524214E+04  d E =-.245242E+04  mag=     0.8968
   2 F= -.24529881E+04 E0= -.24529881E+04  d E =-.245299E+04  mag=     1.0013
   3 F= -.24534193E+04 E0= -.24534193E+04  d E =-.245342E+04  mag=     1.0001
   4 F= -.24537007E+04 E0= -.24537007E+04  d E =-.245370E+04  mag=     1.0001
   5 F= -.24536773E+04 E0= -.24536773E+04  d E =-.245368E+04  mag=     1.0001
   6 F= -.24540454E+04 E0= -.24540454E+04  d E =-.245405E+04  mag=     1.0017
   7 F= -.24543347E+04 E0= -.24543347E+04  d E =-.245433E+04  mag=     1.0003
   8 F= -.24544358E+04 E0= -.24544358E+04  d E =-.245444E+04  mag=     0.9997
   9 F= -.24546558E+04 E0= -.24546558E+04  d E =-.245466E+04  mag=     0.9998
  10 F= -.24545710E+04 E0= -.24545710E+04  d E =-.245457E+04  mag=     1.0001
  11 F= -.24548595E+04 E0= -.24548595E+04  d E =-.245486E+04  mag=     1.0003
  12 F= -.24548638E+04 E0= -.24548638E+04  d E =-.245486E+04  mag=     1.0002
  13 F= -.24549695E+04 E0= -.24549695E+04  d E =-.245497E+04  mag=     1.0000
  14 F= -.24549311E+04 E0= -.24549311E+04  d E =-.245493E+04  mag=     1.0000
  15 F= -.24550846E+04 E0= -.24550846E+04  d E =-.245508E+04  mag=     0.9999
  16 F= -.24550627E+04 E0= -.24550627E+04  d E =-.245506E+04  mag=     1.0002
  17 F= -.24551077E+04 E0= -.24551077E+04  d E =-.245511E+04  mag=     1.0000
  18 F= -.24551048E+04 E0= -.24551048E+04  d E =-.245510E+04  mag=     1.0000
  19 F= -.24551144E+04 E0= -.24551144E+04  d E =-.245511E+04  mag=     0.9999
  20 F= -.24551143E+04 E0= -.24551143E+04  d E =-.245511E+04  mag=     1.0001
  21 F= -.24551187E+04 E0= -.24551187E+04  d E =-.245512E+04  mag=     1.0000
  22 F= -.24551223E+04 E0= -.24551223E+04  d E =-.245512E+04  mag=     0.9999
  23 F= -.24551389E+04 E0= -.24551389E+04  d E =-.245514E+04  mag=     0.9999
  24 F= -.24551573E+04 E0= -.24551573E+04  d E =-.245516E+04  mag=     0.9999
  25 F= -.24552818E+04 E0= -.24552818E+04  d E =-.245528E+04  mag=     0.9999
  26 F= -.24556676E+04 E0= -.24556676E+04  d E =-.245567E+04  mag=     1.0000
  27 F= -.24557336E+04 E0= -.24557336E+04  d E =-.245573E+04  mag=     1.0001
  28 F= -.24559156E+04 E0= -.24559156E+04  d E =-.245592E+04  mag=     1.0000
  29 F= -.24560651E+04 E0= -.24560651E+04  d E =-.245607E+04  mag=     1.0000
  30 F= -.24562735E+04 E0= -.24562735E+04  d E =-.245627E+04  mag=     1.0000
  31 F= -.24564038E+04 E0= -.24564038E+04  d E =-.245640E+04  mag=     1.0000
  32 F= -.24564893E+04 E0= -.24564893E+04  d E =-.245649E+04  mag=     0.9999
  33 F= -.24565234E+04 E0= -.24565234E+04  d E =-.245652E+04  mag=     1.0000
  34 F= -.24566186E+04 E0= -.24566186E+04  d E =-.245662E+04  mag=     1.0000
  35 F= -.24566301E+04 E0= -.24566301E+04  d E =-.245663E+04  mag=     1.0000
  36 F= -.24566604E+04 E0= -.24566604E+04  d E =-.245666E+04  mag=     1.0000
  37 F= -.24566597E+04 E0= -.24566597E+04  d E =-.245666E+04  mag=     1.0000
  38 F= -.24566713E+04 E0= -.24566713E+04  d E =-.245667E+04  mag=     1.0000
  39 F= -.24566697E+04 E0= -.24566697E+04  d E =-.245667E+04  mag=     1.0000
  40 F= -.24566737E+04 E0= -.24566737E+04  d E =-.245667E+04  mag=     1.0000
   1 F= -.24566734E+04 E0= -.24566734E+04  d E =-.340711E-52  mag=     1.0000

       N       E                     dE             d eps       ncg     rms          rms(c)
...
DAV:   4    -0.245667723185E+04    0.83305E-02   -0.13222E-01  2336   0.794E-01    0.458E-01
DAV:   5    -0.245667522351E+04    0.20083E-02   -0.23882E-02  2280   0.277E-01    0.284E-01
DAV:   6    -0.245667412410E+04    0.10994E-02   -0.83759E-03  1864   0.156E-01    0.152E-01
DAV:   7    -0.245667366350E+04    0.46060E-03   -0.11269E-03  1504   0.921E-02    0.847E-02
DAV:   8    -0.245667337571E+04    0.28779E-03   -0.28390E-03  2032   0.143E-01    0.597E-02
DAV:   9    -0.245667337189E+04    0.38146E-05   -0.79219E-04  1432   0.535E-02
   1 F= -.24566734E+04 E0= -.24566734E+04  d E =-.340711E-52  mag=     1.0000

  free  energy   TOTEN  =     -2456.67337189 eV
  energy  without entropy=    -2456.67337189  energy(sigma->0) =    -2456.67337189
```

It has 1 electron more than the nominal charges would give. It started from the perfect crystal's positions, with the bonds round one or two ions bent to hold the extra charge, slightly shaken. In 42 steps F fell by 6.78 eV, E0 ended at −2456.6734 eV, and the largest force ended at 0.063 eV/Å. The cell's moment is 1.00 μB. The relaxation and the second sampling of k took 195 min of wall time on 16 CPU cores.

Its atoms are O 1 to 72, K 73 to 80, Rb 81 to 88, Ta 89 to 113 and Au 114 to 120. These are the relaxed atoms nearest to the defect, and any others that moved far or hold much spin, with the moments that VASP found in their spheres.

| Atom | From the defect (Å) | Offset x, y, z (Å) | Moved (Å) | Moment (μB) |
|---|---|---|---|---|
| Ta101 (the defect's) | 0.00 | 0.00 0.00 0.00 | 1.18 | 0.52 |
| O25 | 1.93 | 1.07 −1.54 −0.46 | 0.43 | −0.01 |
| O26 | 1.97 | −0.48 1.15 −1.53 | 0.48 | −0.01 |
| O30 | 2.03 | −1.13 0.88 1.44 | 0.61 | 0.00 |
| O10 | 2.12 | 1.15 −0.12 1.78 | 0.27 | 0.02 |
| O40 | 2.23 | −1.02 −1.68 1.05 | 0.67 | 0.02 |
| Au114 | 2.94 | 2.42 1.56 −0.60 | 0.09 | 0.09 |
| Ta90 | 3.21 | 2.49 −1.49 1.38 | 0.21 | 0.01 |
| Ta92 | 3.36 | 0.14 1.02 3.19 | 0.17 | 0.00 |
| Ta112 | 3.41 | −2.50 −0.85 2.15 | 0.19 | 0.01 |
| O5 | 3.45 | 3.44 −0.02 0.24 | 0.15 | 0.02 |
| Ta89 | 3.51 | −0.16 −3.43 0.72 | 0.25 | 0.00 |
| K76 | 3.55 | −2.92 2.00 −0.29 | 0.40 | 0.00 |
| O69 | 3.65 | −3.56 −0.59 0.55 | 0.17 | 0.00 |
| O60 | 3.93 | −1.16 −0.79 3.67 | 0.31 | 0.00 |
| O53 | 4.84 | −1.24 1.64 4.38 | 0.32 | 0.00 |
| O37 | 4.90 | −3.53 0.23 3.39 | 0.34 | 0.00 |
| O38 | 5.09 | −0.79 −4.68 1.84 | 0.43 | 0.00 |
| O32 | 6.47 | −3.22 −1.58 5.38 | 0.30 | 0.00 |

VASP's levels round the last filled one were these, in eV.

```
 spin component 1
 k-point     1 :       0.2300    0.2700    0.2920
  band No.  band energies     occupation
    442       0.2012      1.00000
    443       0.2586      1.00000
    444       0.5437      1.00000
    445       0.7508      1.00000
    446       1.0893      1.00000
    447       2.2442      1.00000
    448       3.2727      0.00000
    449       3.3750      0.00000
    450       3.4342      0.00000
    451       3.4910      0.00000
    452       3.5833      0.00000
    453       3.6377      0.00000
 spin component 2
 k-point     1 :       0.2300    0.2700    0.2920
  band No.  band energies     occupation
    441       0.0754      1.00000
    442       0.2569      1.00000
    443       0.2948      1.00000
    444       0.5499      1.00000
    445       0.7509      1.00000
    446       1.0894      1.00000
    447       3.2869      0.00000
    448       3.3518      0.00000
    449       3.4646      0.00000
    450       3.5455      0.00000
    451       3.5971      0.00000
    452       3.6687      0.00000
```

The mean potential at the atoms differs from the perfect cell's so that +0.057 eV is added to each, and the perfect cell's highest filled level, 0.980 eV, is taken away. The shares are from VASP's projections on the atoms.

| Spin | Band | Level (eV) | Filling | Atoms spanned | Largest shares |
|---|---|---|---|---|---|
| up | 446 | 0.17 | 1.00 | 5.6 | Au120 25%, Au119 22%, Au118 20% |
| up | 447 | 1.32 | 1.00 | 2.9 | Ta101 55%, Au114 16%, O40 4% |
| up | 448 | 2.35 | 0.00 | 6.2 | Ta97 35%, Ta101 16%, Ta95 9% |
| down | 446 | 0.17 | 1.00 | 5.6 | Au120 25%, Au119 22%, Au118 20% |
| down | 447 | 2.36 | 0.00 | 10.4 | Ta97 21%, Ta101 14%, Au114 11% |

VASP's potentials at the atoms were these, in eV.

```
       1 -76.8638       2 -76.7360       3 -77.5508       4 -77.2797       5 -77.8010
       6 -77.3200       7 -76.9280       8 -77.7135       9 -77.4856      10 -78.0546
      11 -76.7739      12 -77.9077      13 -77.6483      14 -76.9987      15 -77.8357
      16 -77.6414      17 -76.9533      18 -77.8184      19 -77.9023      20 -77.4940
      21 -77.6268      22 -77.2987      23 -76.7619      24 -76.8237      25 -77.7618
      26 -78.0767      27 -77.6246      28 -78.0233      29 -77.3141      30 -77.7131
      31 -77.7319      32 -77.3567      33 -77.5225      34 -77.7840      35 -77.9340
      36 -77.8087      37 -77.2947      38 -77.1125      39 -77.6409      40 -77.8797
      41 -77.6001      42 -77.2122      43 -77.6395      44 -77.6681      45 -77.7447
      46 -77.4259      47 -76.5917      48 -77.3947      49 -77.4594      50 -76.4731
      51 -77.5543      52 -77.4130      53 -77.3340      54 -77.5463      55 -77.6231
      56 -77.1822      57 -77.5019      58 -77.4625      59 -76.8796      60 -77.1199
      61 -77.6974      62 -77.8042      63 -77.7174      64 -77.7236      65 -77.3350
      66 -77.0186      67 -77.2442      68 -77.0040      69 -77.6015      70 -77.7999
      71 -77.7628      72 -77.7767      73 -14.2843      74 -14.4913      75 -14.6542
      76 -14.8117      77 -14.7201      78 -14.5022      79 -14.3550      80 -14.4610
      81 -15.1611      82 -14.7001      83 -14.9549      84 -15.2984      85 -14.9827
      86 -14.9386      87 -14.6945      88 -15.1186      89 -47.8285      90 -48.1069
      91 -48.1280      92 -47.7326      93 -47.7115      94 -47.9329      95 -48.3173
      96 -47.6654      97 -48.7711      98 -48.1537      99 -47.8688     100 -48.2745
     101 -48.2130     102 -47.5062     103 -47.9999     104 -48.0396     105 -47.3498
     106 -47.2977     107 -48.1200     108 -48.0979     109 -47.5624     110 -48.2436
     111 -48.1819     112 -48.1775     113 -48.1663     114 -76.7500     115 -76.2702
     116 -76.3346     117 -76.1645     118 -76.0795     119 -76.1679     120 -76.1832
```

The point-charge model gives +1.074 eV for the images. Beyond 4.97 Å the 81 far atoms' potentials differ from the model's by +0.099 V, with a scatter of 0.131 V. So E_corr = 1.074 − (+3)(0.099) = +0.777 eV.

E_defect − E_perfect = −2456.6734 − (−2449.9307) = −6.743 eV.

With the second sampling of k the same atoms gave this.

```
   1 F= -.24566714E+04 E0= -.24566714E+04  d E =-.587950E-12  mag=     1.0000
```

There the difference is −2456.6714 − (−2449.9197) = −6.752 eV. The error bar is √(0.009² + 0.393² + 0.001²), which is rounded to 0.39 eV.

Against the pure elements, with E_F = 0, E_f = −6.743 + (0.777) − (−48.415) + (−50.383) + (+3)(0.577) = −6.20 ± 0.39 eV. It becomes −6.20 − (−10.39) + (0.06) = 4.25 eV when K-rich and −6.20 − (−10.31) + (0.06) = 4.16 eV when K-poor.

##### Charge +1

VASP printed this energy after each step of the relaxation, in eV, and then these last iterations.

```
   1 F= -.24450210E+04 E0= -.24450210E+04  d E =-.274763E-18  mag=     1.0000
   1 F= -.24488104E+04 E0= -.24488104E+04  d E =-.244881E+04  mag=     0.9998
   2 F= -.24487827E+04 E0= -.24487827E+04  d E =-.244878E+04  mag=     1.0014
   3 F= -.24491502E+04 E0= -.24491502E+04  d E =-.244915E+04  mag=     0.9997
   4 F= -.24491272E+04 E0= -.24491272E+04  d E =-.244913E+04  mag=     1.0000
   5 F= -.24493690E+04 E0= -.24493690E+04  d E =-.244937E+04  mag=     1.0000
   6 F= -.24493496E+04 E0= -.24493496E+04  d E =-.244935E+04  mag=     1.0000
   7 F= -.24494003E+04 E0= -.24494003E+04  d E =-.244940E+04  mag=     0.9999
   8 F= -.24493933E+04 E0= -.24493933E+04  d E =-.244939E+04  mag=     1.0000
   9 F= -.24494161E+04 E0= -.24494161E+04  d E =-.244942E+04  mag=     0.9999
  10 F= -.24494177E+04 E0= -.24494177E+04  d E =-.244942E+04  mag=     1.0000
  11 F= -.24494262E+04 E0= -.24494262E+04  d E =-.244943E+04  mag=     1.0000
  12 F= -.24494305E+04 E0= -.24494305E+04  d E =-.244943E+04  mag=     1.0000
  13 F= -.24494116E+04 E0= -.24494116E+04  d E =-.244941E+04  mag=     1.0000
  14 F= -.24494499E+04 E0= -.24494499E+04  d E =-.244945E+04  mag=     1.0000
  15 F= -.24495165E+04 E0= -.24495165E+04  d E =-.244952E+04  mag=     1.0000
  16 F= -.24498552E+04 E0= -.24498552E+04  d E =-.244986E+04  mag=     1.0000
  17 F= -.24491260E+04 E0= -.24491260E+04  d E =-.244913E+04  mag=     0.9994
  18 F= -.24500278E+04 E0= -.24500278E+04  d E =-.245003E+04  mag=     1.0006
  19 F= -.24502307E+04 E0= -.24502307E+04  d E =-.245023E+04  mag=     1.0003
  20 F= -.24502569E+04 E0= -.24502569E+04  d E =-.245026E+04  mag=     1.0000
  21 F= -.24505807E+04 E0= -.24505807E+04  d E =-.245058E+04  mag=     1.0000
  22 F= -.24508104E+04 E0= -.24508104E+04  d E =-.245081E+04  mag=     0.9999
  23 F= -.24509427E+04 E0= -.24509427E+04  d E =-.245094E+04  mag=     1.0000
  24 F= -.24509764E+04 E0= -.24509764E+04  d E =-.245098E+04  mag=     1.0000
  25 F= -.24511198E+04 E0= -.24511198E+04  d E =-.245112E+04  mag=     1.0000
  26 F= -.24511972E+04 E0= -.24511972E+04  d E =-.245120E+04  mag=     1.0000
  27 F= -.24512314E+04 E0= -.24512314E+04  d E =-.245123E+04  mag=     1.0000
  28 F= -.24512688E+04 E0= -.24512688E+04  d E =-.245127E+04  mag=     1.0000
  29 F= -.24513017E+04 E0= -.24513017E+04  d E =-.245130E+04  mag=     1.0000
  30 F= -.24513125E+04 E0= -.24513125E+04  d E =-.245131E+04  mag=     1.0000
  31 F= -.24513280E+04 E0= -.24513280E+04  d E =-.245133E+04  mag=     1.0000
  32 F= -.24513318E+04 E0= -.24513318E+04  d E =-.245133E+04  mag=     1.0000
  33 F= -.24513393E+04 E0= -.24513393E+04  d E =-.245134E+04  mag=     1.0000
  34 F= -.24513402E+04 E0= -.24513402E+04  d E =-.245134E+04  mag=     1.0000
  35 F= -.24513428E+04 E0= -.24513428E+04  d E =-.245134E+04  mag=     1.0000
  36 F= -.24513412E+04 E0= -.24513412E+04  d E =-.245134E+04  mag=     1.0000
  37 F= -.24513435E+04 E0= -.24513435E+04  d E =-.245134E+04  mag=     1.0000
   1 F= -.24513419E+04 E0= -.24513419E+04  d E =-.741703E-12  mag=     1.0000

       N       E                     dE             d eps       ncg     rms          rms(c)
...
DAV:   4    -0.245135042440E+04    0.15520E-01   -0.24678E-01  2168   0.102E+00    0.574E-01
DAV:   5    -0.245134611825E+04    0.43061E-02   -0.45127E-02  2136   0.419E-01    0.282E-01
DAV:   6    -0.245134452004E+04    0.15982E-02   -0.58433E-03  1928   0.161E-01    0.176E-01
DAV:   7    -0.245134279519E+04    0.17249E-02   -0.24249E-03  1912   0.179E-01    0.779E-02
DAV:   8    -0.245134176479E+04    0.10304E-02   -0.38159E-03  2048   0.222E-01    0.597E-02
DAV:   9    -0.245134186357E+04   -0.98785E-04   -0.22140E-03  1800   0.834E-02
   1 F= -.24513419E+04 E0= -.24513419E+04  d E =-.741703E-12  mag=     1.0000

  free  energy   TOTEN  =     -2451.34186357 eV
  energy  without entropy=    -2451.34186357  energy(sigma->0) =    -2451.34186357
```

It has 3 electrons more than the nominal charges would give. It started from the perfect crystal's positions, with the bonds round one or two ions bent to hold the extra charge, slightly shaken. In 39 steps F fell by 6.32 eV, E0 ended at −2451.3419 eV, and the largest force ended at 0.077 eV/Å. The cell's moment is 1.00 μB. The relaxation and the second sampling of k took 275 min of wall time on 16 CPU cores.

Its atoms are O 1 to 72, K 73 to 80, Rb 81 to 88, Ta 89 to 113 and Au 114 to 120. These are the relaxed atoms nearest to the defect, and any others that moved far or hold much spin, with the moments that VASP found in their spheres.

| Atom | From the defect (Å) | Offset x, y, z (Å) | Moved (Å) | Moment (μB) |
|---|---|---|---|---|
| Ta101 (the defect's) | 0.00 | 0.00 0.00 0.00 | 1.09 | 0.58 |
| O26 | 1.97 | −0.61 1.63 −0.94 | 0.97 | −0.01 |
| O25 | 2.05 | 1.14 −1.69 −0.23 | 0.25 | −0.01 |
| O10 | 2.14 | 1.15 −0.08 1.80 | 0.34 | 0.02 |
| O30 | 2.20 | −1.20 0.83 1.64 | 0.46 | 0.00 |
| O40 | 2.27 | −1.02 −1.70 1.10 | 0.65 | 0.02 |
| Au115 | 2.67 | 0.67 −0.25 −2.57 | 1.76 | 0.00 |
| Au114 | 2.96 | 2.49 1.46 −0.64 | 0.21 | 0.06 |
| Ta90 | 3.25 | 2.48 −1.52 1.46 | 0.18 | 0.00 |
| Ta92 | 3.41 | 0.15 1.00 3.25 | 0.16 | 0.00 |
| Ta112 | 3.41 | −2.43 −0.85 2.24 | 0.16 | 0.01 |
| O5 | 3.47 | 3.45 −0.06 0.32 | 0.15 | 0.01 |
| Ta89 | 3.52 | −0.08 −3.43 0.79 | 0.22 | 0.00 |
| K76 | 3.62 | −3.05 1.96 0.01 | 0.54 | 0.00 |
| Ta97 | 3.64 | 0.09 2.44 −2.70 | 0.41 | 0.00 |
| O27 | 4.86 | −1.24 2.24 −4.13 | 0.32 | 0.00 |
| O37 | 4.96 | −3.50 0.21 3.51 | 0.31 | 0.00 |
| O38 | 5.13 | −0.75 −4.71 1.88 | 0.38 | 0.00 |

These pairs are much closer than any of their kind in the perfect crystal: Au–Ta at 2.67 Å and Ta–Au at 2.75 Å.

VASP's levels round the last filled one were these, in eV.

```
 spin component 1
 k-point     1 :       0.2300    0.2700    0.2920
  band No.  band energies     occupation
    443       0.1332      1.00000
    444       0.2416      1.00000
    445       0.6197      1.00000
    446       0.9622      1.00000
    447       1.1531      1.00000
    448       2.3186      1.00000
    449       3.2933      0.00000
    450       3.4137      0.00000
    451       3.5646      0.00000
    452       3.6103      0.00000
    453       3.6698      0.00000
    454       3.7142      0.00000
 spin component 2
 k-point     1 :       0.2300    0.2700    0.2920
  band No.  band energies     occupation
    442      -0.0411      1.00000
    443       0.1339      1.00000
    444       0.3308      1.00000
    445       0.6199      1.00000
    446       0.9624      1.00000
    447       1.1800      1.00000
    448       3.4058      0.00000
    449       3.4900      0.00000
    450       3.5529      0.00000
    451       3.6376      0.00000
    452       3.6873      0.00000
    453       3.7145      0.00000
```

The mean potential at the atoms differs from the perfect cell's so that +0.019 eV is added to each, and the perfect cell's highest filled level, 0.980 eV, is taken away. The shares are from VASP's projections on the atoms.

| Spin | Band | Level (eV) | Filling | Atoms spanned | Largest shares |
|---|---|---|---|---|---|
| up | 447 | 0.19 | 1.00 | 6.4 | Au115 34%, O19 10%, Au114 9% |
| up | 448 | 1.36 | 1.00 | 2.5 | Ta101 61%, Au114 13%, O10 3% |
| up | 449 | 2.33 | 0.00 | 3.4 | Ta101 53%, Ta97 9%, Au115 4% |
| down | 447 | 0.22 | 1.00 | 6.2 | Au115 35%, O19 10%, Au114 10% |
| down | 448 | 2.45 | 0.00 | 14.2 | Ta110 16%, Ta113 10%, Ta108 10% |

VASP's potentials at the atoms were these, in eV.

```
       1 -76.7435       2 -76.7604       3 -77.3379       4 -77.2334       5 -77.7770
       6 -77.0662       7 -76.9249       8 -77.7307       9 -77.3587      10 -77.9153
      11 -76.8058      12 -77.6457      13 -77.1579      14 -76.9866      15 -77.6143
      16 -77.4908      17 -76.9656      18 -77.1581      19 -77.1347      20 -77.3644
      21 -77.5475      22 -77.2652      23 -76.8493      24 -76.7458      25 -77.3642
      26 -77.2386      27 -77.4021      28 -77.4576      29 -77.3663      30 -77.4636
      31 -77.4806      32 -77.3744      33 -77.2894      34 -77.7059      35 -77.9091
      36 -77.6718      37 -77.2916      38 -76.9485      39 -77.6468      40 -77.7674
      41 -77.6444      42 -77.2678      43 -77.4869      44 -77.7644      45 -77.7617
      46 -77.4477      47 -76.6287      48 -77.5109      49 -77.5483      50 -76.5104
      51 -77.5970      52 -77.4181      53 -77.3379      54 -77.6187      55 -77.6781
      56 -77.1854      57 -77.5088      58 -77.5061      59 -76.8715      60 -77.1434
      61 -77.7971      62 -77.9231      63 -77.7965      64 -77.8045      65 -77.3687
      66 -77.0249      67 -77.2720      68 -77.0330      69 -77.6431      70 -77.8701
      71 -77.8699      72 -77.8660      73 -14.3893      74 -14.6243      75 -14.8047
      76 -14.5380      77 -14.9006      78 -14.4895      79 -14.3046      80 -14.5973
      81 -15.2909      82 -14.6786      83 -14.9535      84 -15.4587      85 -15.1438
      86 -15.0930      87 -14.9132      88 -15.2535      89 -47.7838      90 -48.0314
      91 -47.8515      92 -47.7396      93 -47.7092      94 -47.9727      95 -47.9788
      96 -47.6338      97 -48.4641      98 -48.0568      99 -47.8353     100 -48.1465
     101 -47.8932     102 -47.5364     103 -48.0092     104 -48.0885     105 -47.3809
     106 -47.3557     107 -48.1720     108 -48.1327     109 -47.6675     110 -48.3513
     111 -48.2311     112 -48.2171     113 -48.2197     114 -76.6906     115 -76.1451
     116 -76.2707     117 -76.3157     118 -76.2234     119 -76.3121     120 -76.3239
```

The point-charge model gives +0.119 eV for the images. Beyond 4.97 Å the 79 far atoms' potentials differ from the model's by +0.047 V, with a scatter of 0.142 V. So E_corr = 0.119 − (+1)(0.047) = +0.072 eV.

E_defect − E_perfect = −2451.3419 − (−2449.9307) = −1.411 eV.

With the second sampling of k the same atoms gave this.

```
   1 F= -.24513291E+04 E0= -.24513291E+04  d E =-.241528E-30  mag=     1.0000
```

There the difference is −2451.3291 − (−2449.9197) = −1.409 eV. The error bar is √(0.002² + 0.142² + 0.004²), which is rounded to 0.14 eV.

Against the pure elements, with E_F = 0, E_f = −1.411 + (0.072) − (−48.415) + (−50.383) + (+1)(0.577) = −2.73 ± 0.14 eV. It becomes −2.73 − (−10.39) + (0.06) = 7.72 eV when K-rich and −2.73 − (−10.31) + (0.06) = 7.63 eV when K-poor.

##### Charge 0

VASP printed this energy after each step of the relaxation, in eV, and then these last iterations.

```
   1 F= -.24439045E+04 E0= -.24439045E+04  d E =-.255509E-04  mag=     2.0001
   1 F= -.24468790E+04 E0= -.24468790E+04  d E =-.244688E+04  mag=     1.9996
   2 F= -.24477215E+04 E0= -.24477215E+04  d E =-.244772E+04  mag=     1.9998
   3 F= -.24476355E+04 E0= -.24476355E+04  d E =-.244764E+04  mag=     1.9994
   4 F= -.24480572E+04 E0= -.24480572E+04  d E =-.244806E+04  mag=     1.9994
   5 F= -.24479502E+04 E0= -.24479502E+04  d E =-.244795E+04  mag=     2.0003
   6 F= -.24481752E+04 E0= -.24481752E+04  d E =-.244818E+04  mag=     2.0000
   7 F= -.24481953E+04 E0= -.24481953E+04  d E =-.244820E+04  mag=     1.9995
   8 F= -.24482423E+04 E0= -.24482423E+04  d E =-.244824E+04  mag=     2.0005
   9 F= -.24482363E+04 E0= -.24482363E+04  d E =-.244824E+04  mag=     2.0000
  10 F= -.24482612E+04 E0= -.24482612E+04  d E =-.244826E+04  mag=     2.0001
  11 F= -.24482536E+04 E0= -.24482536E+04  d E =-.244825E+04  mag=     1.9999
  12 F= -.24482746E+04 E0= -.24482746E+04  d E =-.244827E+04  mag=     2.0002
  13 F= -.24482710E+04 E0= -.24482710E+04  d E =-.244827E+04  mag=     1.9999
  14 F= -.24482809E+04 E0= -.24482809E+04  d E =-.244828E+04  mag=     2.0000
  15 F= -.24482819E+04 E0= -.24482819E+04  d E =-.244828E+04  mag=     2.0000
  16 F= -.24482849E+04 E0= -.24482849E+04  d E =-.244828E+04  mag=     2.0000
  17 F= -.24482853E+04 E0= -.24482853E+04  d E =-.244829E+04  mag=     2.0002
  18 F= -.24482866E+04 E0= -.24482866E+04  d E =-.244829E+04  mag=     1.9999
   1 F= -.24482859E+04 E0= -.24482859E+04  d E =-.890097E-11  mag=     2.0000

       N       E                     dE             d eps       ncg     rms          rms(c)
...
DAV:   4    -0.244828923914E+04    0.60386E-02   -0.86578E-02  2296   0.623E-01    0.369E-01
DAV:   5    -0.244828748718E+04    0.17520E-02   -0.17046E-02  2224   0.249E-01    0.191E-01
DAV:   6    -0.244828672669E+04    0.76048E-03   -0.29229E-03  1816   0.102E-01    0.111E-01
DAV:   7    -0.244828620708E+04    0.51961E-03   -0.62948E-04  1248   0.929E-02    0.555E-02
DAV:   8    -0.244828593388E+04    0.27320E-03   -0.23240E-03  1928   0.139E-01    0.464E-02
DAV:   9    -0.244828593722E+04   -0.33414E-05   -0.57441E-04  1080   0.454E-02
   1 F= -.24482859E+04 E0= -.24482859E+04  d E =-.890097E-11  mag=     2.0000

  free  energy   TOTEN  =     -2448.28593722 eV
  energy  without entropy=    -2448.28593722  energy(sigma->0) =    -2448.28593722
```

It has 4 electrons more than the nominal charges would give. It started from PET-MAD's structure, with the bonds round one or two ions bent to hold the extra charge, slightly shaken. In 20 steps F fell by 4.38 eV, E0 ended at −2448.2859 eV, and the largest force ended at 0.048 eV/Å. The cell's moment is 2.00 μB. The relaxation and the second sampling of k took 72 min of wall time on 16 CPU cores.

Its atoms are O 1 to 72, K 73 to 80, Rb 81 to 88, Ta 89 to 113 and Au 114 to 120. These are the relaxed atoms nearest to the defect, and any others that moved far or hold much spin, with the moments that VASP found in their spheres.

| Atom | From the defect (Å) | Offset x, y, z (Å) | Moved (Å) | Moment (μB) |
|---|---|---|---|---|
| Ta101 (the defect's) | 0.00 | 0.00 0.00 0.00 | 1.07 | 1.12 |
| O26 | 2.00 | −0.68 1.59 −1.01 | 0.86 | −0.02 |
| O25 | 2.20 | 1.23 −1.82 −0.17 | 0.15 | 0.01 |
| O10 | 2.22 | 1.18 −0.15 1.88 | 0.30 | 0.02 |
| O40 | 2.31 | −0.97 −1.75 1.15 | 0.61 | 0.01 |
| O30 | 2.31 | −1.21 0.85 1.78 | 0.35 | 0.01 |
| Au115 | 2.67 | 0.87 −0.21 −2.51 | 1.62 | 0.01 |
| Au114 | 2.94 | 2.49 1.45 −0.60 | 0.19 | 0.08 |
| Ta90 | 3.30 | 2.50 −1.56 1.48 | 0.16 | 0.01 |
| Ta112 | 3.38 | −2.35 −0.87 2.27 | 0.15 | 0.02 |
| Ta92 | 3.42 | 0.20 0.98 3.27 | 0.16 | 0.01 |
| O5 | 3.50 | 3.48 −0.08 0.38 | 0.13 | 0.02 |
| Ta89 | 3.56 | 0.01 −3.46 0.82 | 0.20 | 0.01 |
| K76 | 3.59 | −3.05 1.89 0.09 | 0.59 | 0.00 |
| Ta97 | 3.60 | 0.12 2.44 −2.65 | 0.40 | 0.03 |
| O38 | 5.17 | −0.68 −4.75 1.92 | 0.35 | 0.00 |

These pairs are much closer than any of their kind in the perfect crystal: Au–Ta at 2.67 Å and Ta–Au at 2.75 Å.

VASP's levels round the last filled one were these, in eV.

```
 spin component 1
 k-point     1 :       0.2300    0.2700    0.2920
  band No.  band energies     occupation
    444       0.2782      1.00000
    445       0.5690      1.00000
    446       0.9115      1.00000
    447       1.2715      1.00000
    448       2.5998      1.00000
    449       2.8415      1.00000
    450       3.4012      0.00000
    451       3.5586      0.00000
    452       3.5788      0.00000
    453       3.6706      0.00000
    454       3.6955      0.00000
    455       3.7375      0.00000
 spin component 2
 k-point     1 :       0.2300    0.2700    0.2920
  band No.  band energies     occupation
    442      -0.0652      1.00000
    443       0.0861      1.00000
    444       0.3853      1.00000
    445       0.5695      1.00000
    446       0.9119      1.00000
    447       1.3535      1.00000
    448       3.4051      0.00000
    449       3.5527      0.00000
    450       3.5741      0.00000
    451       3.6787      0.00000
    452       3.7066      0.00000
    453       3.7455      0.00000
```

The mean potential at the atoms differs from the perfect cell's so that +0.008 eV is added to each, and the perfect cell's highest filled level, 0.980 eV, is taken away. The shares are from VASP's projections on the atoms.

| Spin | Band | Level (eV) | Filling | Atoms spanned | Largest shares |
|---|---|---|---|---|---|
| up | 447 | 0.30 | 1.00 | 6.5 | Au115 33%, Au114 14%, O19 9% |
| up | 448 | 1.63 | 1.00 | 2.5 | Ta101 61%, Au114 13%, O10 3% |
| up | 449 | 1.87 | 1.00 | 2.2 | Ta101 67%, Au115 5%, Au114 4% |
| up | 450 | 2.43 | 0.00 | 12.6 | Ta110 17%, Ta113 12%, Ta108 10% |
| down | 447 | 0.38 | 1.00 | 6 | Au115 35%, Au114 14%, O19 10% |
| down | 448 | 2.43 | 0.00 | 12.1 | Ta110 18%, Ta113 12%, Ta108 11% |

E_defect − E_perfect = −2448.2859 − (−2449.9307) = 1.645 eV.

With the second sampling of k the same atoms gave this.

```
   1 F= -.24482758E+04 E0= -.24482758E+04  d E =-.207474E-14  mag=     2.0000
```

There the difference is −2448.2758 − (−2449.9197) = 1.644 eV. The error bar is √(0.001² + 0.002²), which is rounded to 0.01 eV.

Against the pure elements, with E_F = 0, E_f = 1.645 − (−48.415) + (−50.383) = −0.32 ± 0.01 eV. It becomes −0.32 − (−10.39) + (0.06) = 10.13 eV when K-rich and −0.32 − (−10.31) + (0.06) = 10.04 eV when K-poor.

##### Its transition levels

Its lowest states cross where E_F = (−2.73 − (−6.20))/2 = 1.74 eV, from +3 to +1 and E_F = (−0.32 − (−2.73))/1 = 2.41 eV, from +1 to 0. This leaves out charges +4 and +2, for which no run reached a usable energy, and which could add a level or replace one.

#### The Au vacancy, on site Au1

##### Charge +1

VASP printed this energy after each step of the relaxation, in eV, and then these last iterations.

```
   1 F= -.23983868E+04 E0= -.23983850E+04  d E =-.359553E-02  mag=     0.1036
   1 F= -.23995221E+04 E0= -.23995140E+04  d E =-.239952E+04  mag=     0.0001
   2 F= -.23996669E+04 E0= -.23996586E+04  d E =-.239967E+04  mag=     0.0030
   3 F= -.23998036E+04 E0= -.23997952E+04  d E =-.239980E+04  mag=    -0.0033
   4 F= -.23998232E+04 E0= -.23998148E+04  d E =-.239982E+04  mag=    -0.0085
   5 F= -.23998596E+04 E0= -.23998513E+04  d E =-.239986E+04  mag=     0.0043
   6 F= -.23998616E+04 E0= -.23998533E+04  d E =-.239986E+04  mag=    -0.0064
   7 F= -.23998767E+04 E0= -.23998683E+04  d E =-.239988E+04  mag=     0.0049
   8 F= -.23998759E+04 E0= -.23998676E+04  d E =-.239988E+04  mag=    -0.0125
   9 F= -.23998820E+04 E0= -.23998736E+04  d E =-.239988E+04  mag=    -0.0107
  10 F= -.23998803E+04 E0= -.23998719E+04  d E =-.239988E+04  mag=     0.0052
  11 F= -.23998835E+04 E0= -.23998751E+04  d E =-.239988E+04  mag=    -0.0048
  12 F= -.23998830E+04 E0= -.23998746E+04  d E =-.239988E+04  mag=    -0.0015
  13 F= -.23998844E+04 E0= -.23998760E+04  d E =-.239988E+04  mag=    -0.0050
   1 F= -.23998842E+04 E0= -.23998758E+04  d E =-.168545E-01  mag=    -0.0058

       N       E                     dE             d eps       ncg     rms          rms(c)
...
DAV:  22    -0.239988356797E+04    0.80991E-03   -0.23428E-02  1288   0.504E-02    0.113E+00
DAV:  23    -0.239988383141E+04   -0.26344E-03   -0.53402E-03  1432   0.594E-02    0.804E-01
DAV:  24    -0.239988422741E+04   -0.39599E-03   -0.21289E-03  1072   0.270E-02    0.897E-01
DAV:  25    -0.239988383978E+04    0.38763E-03   -0.21247E-03  1040   0.247E-02    0.485E-01
DAV:  26    -0.239988417416E+04   -0.33438E-03   -0.92604E-04   984   0.217E-02    0.361E-01
DAV:  27    -0.239988418968E+04   -0.15523E-04   -0.53491E-04  1008   0.171E-02
   1 F= -.23998842E+04 E0= -.23998758E+04  d E =-.168545E-01  mag=    -0.0058

  free  energy   TOTEN  =     -2399.88418968 eV
  energy  without entropy=    -2399.86733521  energy(sigma->0) =    -2399.87576245
```

It started from the perfect crystal's positions, with the bonds round one or two ions bent to hold the extra charge, slightly shaken. In 15 steps F fell by 1.50 eV, E0 ended at −2399.8758 eV, and the largest force ended at 0.040 eV/Å. The cell's moment is −0.01 μB. The relaxation and the second sampling of k took 81 min of wall time on 16 CPU cores.

Its atoms are O 1 to 72, K 73 to 80, Rb 81 to 88, Ta 89 to 112 and Au 113 to 119. These are the relaxed atoms nearest to the defect, and any others that moved far or hold much spin, with the moments that VASP found in their spheres.

| Atom | From the defect (Å) | Offset x, y, z (Å) | Moved (Å) | Moment (μB) |
|---|---|---|---|---|
| O5 | 2.20 | 0.95 −1.74 0.94 | 0.13 | 0.00 |
| O8 | 2.28 | −1.05 1.75 −1.01 | 0.22 | 0.00 |
| Au113 | 2.74 | −0.08 −1.44 −2.32 | 0.23 | 0.00 |
| Au115 | 2.84 | 1.99 0.36 −2.00 | 0.15 | 0.00 |
| Au114 | 2.89 | −2.12 −1.90 −0.52 | 0.12 | 0.00 |
| O26 | 3.25 | −2.97 −0.28 −1.28 | 0.05 | 0.00 |
| O35 | 3.32 | 2.86 −1.21 −1.16 | 0.10 | 0.00 |
| Rb82 | 3.40 | −1.49 2.63 1.57 | 0.11 | 0.00 |
| O19 | 3.44 | −0.97 0.09 −3.30 | 0.07 | 0.00 |
| O10 | 3.49 | −1.28 −1.83 2.68 | 0.05 | 0.00 |
| O3 | 3.50 | 1.09 3.32 −0.22 | 0.10 | 0.00 |
| O18 | 3.52 | 0.81 −3.07 −1.52 | 0.09 | 0.00 |
| Ta100 | 3.53 | 2.32 −2.66 −0.10 | 0.10 | 0.00 |
| Ta97 | 3.54 | −2.41 1.20 −2.30 | 0.08 | 0.00 |

VASP's levels round the last filled one were these, in eV. The second spin's were the same.

```
 spin component 1
 k-point     1 :       0.2300    0.2700    0.2920
  band No.  band energies     occupation
    437      -0.4024      1.00000
    438      -0.3790      1.00000
    439      -0.3626      1.00000
    440      -0.3441      1.00000
    441       0.1534      1.00000
    442       0.4637      0.77460
    443       0.4853      0.21949
    444       3.3486      0.00000
    445       3.4919      0.00000
    446       3.5098      0.00000
    447       3.5654      0.00000
    448       3.6338      0.00000
```

The mean potential at the atoms differs from the perfect cell's so that +0.124 eV is added to each, and the perfect cell's highest filled level, 0.980 eV, is taken away. The shares are from VASP's projections on the atoms.

| Band | Level (eV) | Filling | Atoms spanned | Largest shares |
|---|---|---|---|---|
| 442 | −0.39 | 0.77 | 10.8 | Au113 16%, Au119 12%, Au118 12% |
| 443 | −0.37 | 0.22 | 10.4 | Au113 18%, Au115 12%, Au114 11% |

The orbital that holds the hole, or part of it, spans 10.7 atoms and lies near the valence band's edge, so the hole has gone to the band. From this start the defect doesn't localise that carrier, so this isn't counted as a charge state of its own. The carrier is taken as free, which leaves out any weaker binding.

##### Charge 0

VASP printed this energy after each step of the relaxation, in eV, and then these last iterations.

```
   1 F= -.23989460E+04 E0= -.23989423E+04  d E =-.739932E-02  mag=     1.0000
   1 F= -.23987834E+04 E0= -.23987797E+04  d E =-.239878E+04  mag=     1.0000
   2 F= -.23992539E+04 E0= -.23992505E+04  d E =-.239925E+04  mag=     1.0000
   3 F= -.23985731E+04 E0= -.23985692E+04  d E =-.239857E+04  mag=     1.0000
   4 F= -.23991878E+04 E0= -.23991840E+04  d E =-.239919E+04  mag=     1.0000
   5 F= -.23993130E+04 E0= -.23993093E+04  d E =-.239931E+04  mag=     1.0000
   6 F= -.23993208E+04 E0= -.23993168E+04  d E =-.239932E+04  mag=     1.0000
   7 F= -.23993333E+04 E0= -.23993294E+04  d E =-.239933E+04  mag=     1.0000
   8 F= -.23992634E+04 E0= -.23992598E+04  d E =-.239926E+04  mag=     1.0000
   9 F= -.23993543E+04 E0= -.23993504E+04  d E =-.239935E+04  mag=     1.0000
  10 F= -.23993501E+04 E0= -.23993465E+04  d E =-.239935E+04  mag=     1.0000
  11 F= -.23992855E+04 E0= -.23992821E+04  d E =-.239929E+04  mag=     1.0000
  12 F= -.23993329E+04 E0= -.23993292E+04  d E =-.239933E+04  mag=     1.0000
  13 F= -.23991458E+04 E0= -.23991420E+04  d E =-.239915E+04  mag=     1.0000
  14 F= -.23993058E+04 E0= -.23993022E+04  d E =-.239931E+04  mag=     1.0000
  15 F= -.23993441E+04 E0= -.23993406E+04  d E =-.239934E+04  mag=     1.0000
  16 F= -.23993348E+04 E0= -.23993314E+04  d E =-.239933E+04  mag=     1.0000
   1 F= -.23993398E+04 E0= -.23993372E+04  d E =-.526063E-02  mag=     1.0000

       N       E                     dE             d eps       ncg     rms          rms(c)
DAV:   1    -0.239934200834E+04   -0.23993E+04   -0.14239E-02  1024   0.739E-02    0.135E+00
DAV:   2    -0.239933921037E+04    0.27980E-02   -0.23960E-03  1016   0.526E-02    0.873E-01
DAV:   3    -0.239933984450E+04   -0.63413E-03   -0.28265E-04   960   0.242E-02
   1 F= -.23993398E+04 E0= -.23993372E+04  d E =-.526063E-02  mag=     1.0000

  free  energy   TOTEN  =     -2399.33984450 eV
  energy  without entropy=    -2399.33458387  energy(sigma->0) =    -2399.33721419
```

It has 1 hole more than the nominal charges would give. It started from PET-MAD's structure, with the bonds round one or two ions bent to hold the extra charge, slightly shaken. In 18 steps F fell by 0.39 eV, E0 ended at −2399.3372 eV, and the largest force ended at 0.343 eV/Å. The cell's moment is 1.00 μB. The relaxation and the second sampling of k took 176 min of wall time on 16 CPU cores.

Its atoms are O 1 to 72, K 73 to 80, Rb 81 to 88, Ta 89 to 112 and Au 113 to 119. These are the relaxed atoms nearest to the defect, and any others that moved far or hold much spin, with the moments that VASP found in their spheres.

| Atom | From the defect (Å) | Offset x, y, z (Å) | Moved (Å) | Moment (μB) |
|---|---|---|---|---|
| O5 | 2.18 | 0.95 −1.73 0.91 | 0.11 | 0.00 |
| O8 | 2.27 | −1.04 1.74 −1.02 | 0.21 | 0.00 |
| Au113 | 2.78 | −0.08 −1.47 −2.36 | 0.18 | 0.26 |
| Au115 | 2.86 | 2.02 0.37 −1.99 | 0.12 | 0.15 |
| Au114 | 2.90 | −2.14 −1.89 −0.49 | 0.10 | 0.15 |
| O26 | 3.26 | −2.99 −0.27 −1.28 | 0.05 | 0.01 |
| O35 | 3.34 | 2.89 −1.21 −1.17 | 0.08 | 0.01 |
| Rb82 | 3.42 | −1.48 2.67 1.54 | 0.11 | 0.00 |
| O19 | 3.45 | −0.97 0.08 −3.31 | 0.06 | 0.03 |
| O10 | 3.47 | −1.28 −1.81 2.68 | 0.05 | 0.00 |
| O3 | 3.49 | 1.10 3.31 −0.22 | 0.09 | 0.00 |
| Ta100 | 3.53 | 2.32 −2.66 −0.12 | 0.08 | 0.00 |
| O18 | 3.54 | 0.82 −3.08 −1.53 | 0.08 | 0.02 |
| Ta97 | 3.54 | −2.41 1.18 −2.31 | 0.07 | 0.00 |

VASP's levels round the last filled one were these, in eV.

```
 spin component 1
 k-point     1 :       0.2300    0.2700    0.2920
  band No.  band energies     occupation
    438      -0.2779      1.00000
    439      -0.2243      1.00000
    440      -0.1876      1.00000
    441       0.3714      1.00000
    442       0.4106      1.00000
    443       0.6503      1.00000
    444       3.3598      0.00000
    445       3.4926      0.00000
    446       3.5301      0.00000
    447       3.5840      0.00000
    448       3.6256      0.00000
    449       3.6947      0.00000
 spin component 2
 k-point     1 :       0.2300    0.2700    0.2920
  band No.  band energies     occupation
    437      -0.2620      1.00000
    438      -0.2173      1.00000
    439      -0.1730      1.00000
    440      -0.0988      1.00000
    441       0.4347      1.00000
    442       0.7727      0.89166
    443       0.8076      0.10834
    444       3.3652      0.00000
    445       3.5002      0.00000
    446       3.5329      0.00000
    447       3.5913      0.00000
    448       3.6320      0.00000
```

The mean potential at the atoms differs from the perfect cell's so that +0.112 eV is added to each, and the perfect cell's highest filled level, 0.980 eV, is taken away. The shares are from VASP's projections on the atoms.

| Spin | Band | Level (eV) | Filling | Atoms spanned | Largest shares |
|---|---|---|---|---|---|
| up | 443 | −0.22 | 1.00 | 5.9 | Au118 23%, Au119 23%, Au117 18% |
| up | 444 | 2.49 | 0.00 | 12.5 | Ta109 15%, Ta112 15%, Ta107 11% |
| down | 442 | −0.10 | 0.89 | 7.1 | Au118 21%, Au119 21%, Au117 16% |
| down | 443 | −0.06 | 0.11 | 5.3 | Au113 33%, Au115 20%, Au114 19% |

E_defect − E_perfect = −2399.3372 − (−2449.9307) = 50.593 eV.

With the second sampling of k the same atoms gave this.

```
   1 F= -.23993377E+04 E0= -.23993360E+04  d E =-.329369E-02  mag=     1.0000
```

There the difference is −2399.3360 − (−2449.9197) = 50.584 eV. The error bar is √(0.010² + 0.021²), which is rounded to 0.02 eV.

Against the pure elements, with E_F = 0, E_f = 50.593 + (−50.383) = 0.21 ± 0.02 eV. It becomes 0.21 + (0.06) = 0.27 eV when K-rich and 0.21 + (0.06) = 0.27 eV when K-poor.

##### Charge −1

VASP printed this energy after each step of the relaxation, in eV, and then these last iterations.

```
   1 F= -.23975756E+04 E0= -.23975756E+04  d E =-.107707E-12
   1 F= -.23956592E+04 E0= -.23956592E+04  d E =-.239566E+04
   2 F= -.23982069E+04 E0= -.23982069E+04  d E =-.239821E+04
   3 F= -.23981835E+04 E0= -.23981835E+04  d E =-.239818E+04
   4 F= -.23985048E+04 E0= -.23985048E+04  d E =-.239850E+04
   5 F= -.23984740E+04 E0= -.23984740E+04  d E =-.239847E+04
   6 F= -.23985539E+04 E0= -.23985539E+04  d E =-.239855E+04
   7 F= -.23985450E+04 E0= -.23985450E+04  d E =-.239855E+04
   8 F= -.23985635E+04 E0= -.23985635E+04  d E =-.239856E+04
   9 F= -.23985603E+04 E0= -.23985603E+04  d E =-.239856E+04
  10 F= -.23985659E+04 E0= -.23985659E+04  d E =-.239857E+04
  11 F= -.23985658E+04 E0= -.23985658E+04  d E =-.239857E+04
  12 F= -.23985668E+04 E0= -.23985668E+04  d E =-.239857E+04
  13 F= -.23985663E+04 E0= -.23985663E+04  d E =-.239857E+04
  14 F= -.23985670E+04 E0= -.23985670E+04  d E =-.239857E+04
   1 F= -.23985664E+04 E0= -.23985664E+04  d E =-.457525E-47

       N       E                     dE             d eps       ncg     rms          rms(c)
...
DAV:   2    -0.239860030559E+04    0.55855E-01   -0.37808E-01   928   0.122E+00    0.956E-01
DAV:   3    -0.239857174180E+04    0.28564E-01   -0.68905E-02  1144   0.732E-01    0.525E-01
DAV:   4    -0.239856794985E+04    0.37919E-02   -0.72789E-02  1168   0.623E-01    0.336E-01
DAV:   5    -0.239856689432E+04    0.10555E-02   -0.13504E-02  1144   0.217E-01    0.194E-01
DAV:   6    -0.239856649477E+04    0.39955E-03   -0.45493E-03   832   0.117E-01    0.975E-02
DAV:   7    -0.239856635912E+04    0.13565E-03   -0.40389E-04   520   0.571E-02
   1 F= -.23985664E+04 E0= -.23985664E+04  d E =-.457525E-47

  free  energy   TOTEN  =     -2398.56635912 eV
  energy  without entropy=    -2398.56635912  energy(sigma->0) =    -2398.56635912
```

At this charge every ion could keep its nominal one. It started from the perfect crystal's positions, slightly shaken. In 16 steps F fell by 0.99 eV, E0 ended at −2398.5664 eV, and the largest force ended at 0.059 eV/Å. Its electrons are even in number, and this run had no unpaired spins. The relaxation and the second sampling of k took 91 min of wall time on 16 CPU cores.

Its atoms are O 1 to 72, K 73 to 80, Rb 81 to 88, Ta 89 to 112 and Au 113 to 119. These are the relaxed atoms nearest to the defect, and any others that moved far.

| Atom | From the defect (Å) | Offset x, y, z (Å) | Moved (Å) |
|---|---|---|---|
| O5 | 2.20 | 0.94 −1.75 0.94 | 0.13 |
| O8 | 2.28 | −1.03 1.76 −1.01 | 0.22 |
| Au113 | 2.87 | −0.09 −1.51 −2.44 | 0.09 |
| Au115 | 2.88 | 2.05 0.42 −1.97 | 0.11 |
| Au114 | 2.94 | −2.18 −1.92 −0.46 | 0.06 |
| O26 | 3.24 | −2.96 −0.27 −1.28 | 0.06 |
| O35 | 3.30 | 2.85 −1.20 −1.14 | 0.12 |
| Rb82 | 3.41 | −1.49 2.64 1.55 | 0.11 |
| O19 | 3.49 | −0.97 0.11 −3.35 | 0.05 |
| O3 | 3.50 | 1.10 3.32 −0.21 | 0.09 |
| Ta100 | 3.51 | 2.29 −2.65 −0.13 | 0.10 |
| Ta97 | 3.51 | −2.38 1.17 −2.30 | 0.09 |
| O10 | 3.52 | −1.27 −1.84 2.72 | 0.07 |
| O18 | 3.58 | 0.81 −3.13 −1.53 | 0.04 |

VASP's levels round the last filled one were these, in eV.

```
 k-point     1 :       0.2300    0.2700    0.2920
  band No.  band energies     occupation
    438      -0.0678      2.00000
    439      -0.0449      2.00000
    440       0.0677      2.00000
    441       0.4771      2.00000
    442       0.7843      2.00000
    443       0.8775      2.00000
    444       3.3418      0.00000
    445       3.4807      0.00000
    446       3.5073      0.00000
    447       3.5801      0.00000
    448       3.6242      0.00000
    449       3.6896      0.00000
```

The mean potential at the atoms differs from the perfect cell's so that +0.102 eV is added to each, and the perfect cell's highest filled level, 0.980 eV, is taken away. The shares are from VASP's projections on the atoms.

| Band | Level (eV) | Filling | Atoms spanned | Largest shares |
|---|---|---|---|---|
| 443 | 0.00 | 1.00 | 4 | Au113 40%, Au114 21%, Au115 21% |
| 444 | 2.46 | 0.00 | 11.9 | Ta109 16%, Ta112 14%, Ta107 12% |

VASP's potentials at the atoms were these, in eV.

```
       1 -76.9304       2 -77.0155       3 -77.6236       4 -77.4325       5 -77.2398
       6 -77.3896       7 -77.0755       8 -77.1779       9 -77.5938      10 -77.5430
      11 -76.8019      12 -77.4077      13 -77.3800      14 -76.8107      15 -77.5168
      16 -77.4494      17 -77.0734      18 -77.6680      19 -77.7670      20 -77.2247
      21 -77.5663      22 -77.4412      23 -77.0109      24 -76.9846      25 -77.8396
      26 -77.8893      27 -77.4209      28 -77.8358      29 -77.3042      30 -77.1983
      31 -77.4766      32 -77.1962      33 -77.5921      34 -77.6357      35 -77.8540
      36 -77.7917      37 -77.0684      38 -77.0011      39 -77.6676      40 -77.5265
      41 -77.8260      42 -77.3750      43 -77.1344      44 -77.7632      45 -77.6270
      46 -77.5666      47 -76.7923      48 -77.6674      49 -77.6244      50 -76.7607
      51 -77.6533      52 -77.5452      53 -77.1449      54 -77.7820      55 -77.8306
      56 -77.4166      57 -77.7337      58 -77.4707      59 -76.9811      60 -77.0513
      61 -77.9557      62 -78.0154      63 -77.6977      64 -77.9828      65 -77.4620
      66 -77.1809      67 -77.5181      68 -77.1491      69 -77.6934      70 -77.9612
      71 -78.0169      72 -77.9515      73 -14.8012      74 -14.7633      75 -14.7066
      76 -14.8053      77 -14.7257      78 -14.7586      79 -14.7529      80 -14.7754
      81 -15.4979      82 -15.0757      83 -15.0395      84 -15.4670      85 -15.4809
      86 -15.1446      87 -15.1215      88 -15.5057      89 -47.7587      90 -48.0093
      91 -48.0724      92 -47.5683      93 -47.5663      94 -47.9967      95 -48.2299
      96 -47.7648      97 -48.2186      98 -48.1244      99 -48.0179     100 -48.1741
     101 -47.8002     102 -48.1351     103 -48.1159     104 -47.5429     105 -47.5331
     106 -48.0678     107 -48.3588     108 -47.7841     109 -48.4117     110 -48.3188
     111 -48.0913     112 -48.4170     113 -76.2588     114 -76.3198     115 -76.2516
     116 -76.4397     117 -76.4339     118 -76.4665     119 -76.4649
```

The point-charge model gives +0.119 eV for the images. Beyond 4.97 Å the 85 far atoms' potentials differ from the model's by +0.091 V, with a scatter of 0.059 V. So E_corr = 0.119 − (−1)(0.091) = +0.211 eV.

E_defect − E_perfect = −2398.5664 − (−2449.9307) = 51.364 eV.

With the second sampling of k the same atoms gave this.

```
   1 F= -.23985541E+04 E0= -.23985541E+04  d E =-.256696E-19
```

There the difference is −2398.5541 − (−2449.9197) = 51.366 eV. The error bar is √(0.001² + 0.059² + 0.002²), which is rounded to 0.06 eV.

Against the pure elements, with E_F = 0, E_f = 51.364 + (0.211) + (−50.383) + (−1)(0.577) = 0.61 ± 0.06 eV. It becomes 0.61 + (0.06) = 0.67 eV when K-rich and 0.61 + (0.06) = 0.67 eV when K-poor.

##### Its transition levels

Its lowest states cross where E_F = (0.61 − (0.21))/1 = 0.40 eV, from 0 to −1.

#### The Au interstitial, from void 8

##### Charge +1

VASP printed this energy after each step of the relaxation, in eV, and then these last iterations.

```
   1 F= -.24997841E+04 E0= -.24997841E+04  d E =-.603240E-38
   1 F= -.24996146E+04 E0= -.24996146E+04  d E =-.249961E+04
   2 F= -.24999298E+04 E0= -.24999298E+04  d E =-.249993E+04
   3 F= -.24999212E+04 E0= -.24999212E+04  d E =-.249992E+04
   4 F= -.24999621E+04 E0= -.24999621E+04  d E =-.249996E+04
   5 F= -.24999577E+04 E0= -.24999577E+04  d E =-.249996E+04
   6 F= -.24999702E+04 E0= -.24999702E+04  d E =-.249997E+04
   7 F= -.24999686E+04 E0= -.24999686E+04  d E =-.249997E+04
   8 F= -.24999721E+04 E0= -.24999721E+04  d E =-.249997E+04
   1 F= -.24999703E+04 E0= -.24999703E+04  d E =-.407618E-13
   1 F= -.24999725E+04 E0= -.24999725E+04  d E =-.209854E-13

       N       E                     dE             d eps       ncg     rms          rms(c)
...
DAV:   2    -0.250000415864E+04    0.47081E-01   -0.35480E-01   976   0.126E+00    0.932E-01
DAV:   3    -0.249997913759E+04    0.25021E-01   -0.55870E-02  1184   0.657E-01    0.535E-01
DAV:   4    -0.249997396036E+04    0.51772E-02   -0.66710E-02  1208   0.604E-01    0.321E-01
DAV:   5    -0.249997326265E+04    0.69771E-03   -0.12669E-02  1136   0.207E-01    0.208E-01
DAV:   6    -0.249997265912E+04    0.60353E-03   -0.53066E-03   856   0.128E-01    0.952E-02
DAV:   7    -0.249997252943E+04    0.12969E-03   -0.46980E-04   552   0.606E-02
   1 F= -.24999725E+04 E0= -.24999725E+04  d E =-.209854E-13

  free  energy   TOTEN  =     -2499.97252943 eV
  energy  without entropy=    -2499.97252943  energy(sigma->0) =    -2499.97252943
```

At this charge every ion could keep its nominal one. It started from PET-MAD's structure, slightly shaken. In 11 steps F fell by 0.19 eV, E0 ended at −2499.9725 eV, and the largest force ended at 0.040 eV/Å. Its electrons are even in number, and this run had no unpaired spins. The relaxation and the second sampling of k took 40 min of wall time on 16 CPU cores.

Its atoms are O 1 to 72, K 73 to 80, Rb 81 to 88, Ta 89 to 112 and Au 113 to 121. These are the relaxed atoms nearest to the defect, and any others that moved far.

| Atom | From the defect (Å) | Offset x, y, z (Å) | Moved (Å) |
|---|---|---|---|
| Au121 (the defect's) | 0.00 | 0.00 0.00 0.00 |  |
| O30 | 2.16 | −1.59 −0.48 1.37 | 0.10 |
| O10 | 2.54 | 1.03 −1.60 1.69 | 0.25 |
| Au113 | 2.60 | 2.23 0.31 −1.31 | 0.07 |
| Au115 | 2.68 | −0.04 −1.84 −1.95 | 0.31 |
| Ta92 | 2.87 | −0.13 −0.38 2.84 | 0.18 |
| O26 | 2.87 | −0.83 −0.15 −2.74 | 0.25 |
| O11 | 2.88 | 0.66 1.21 2.53 | 0.18 |
| K76 | 3.06 | −2.89 0.45 −0.91 | 0.18 |
| O8 | 3.15 | 1.26 1.85 −2.21 | 0.04 |
| Rb82 | 3.20 | 0.73 3.09 0.39 | 0.15 |
| O5 | 3.38 | 3.07 −1.34 −0.40 | 0.06 |
| O25 | 3.56 | 0.91 −3.31 −0.94 | 0.03 |
| Ta90 | 3.61 | 2.13 −2.81 0.77 | 0.02 |

These pairs are much closer than any of their kind in the perfect crystal: Ta–Au at 2.87 Å.

VASP's levels round the last filled one were these, in eV.

```
 k-point     1 :       0.2300    0.2700    0.2920
  band No.  band energies     occupation
    448       0.1673      2.00000
    449       0.2732      2.00000
    450       0.5977      2.00000
    451       0.8176      2.00000
    452       1.1135      2.00000
    453       1.1449      2.00000
    454       2.8763      0.00000
    455       3.5888      0.00000
    456       3.6262      0.00000
    457       3.7398      0.00000
    458       3.7742      0.00000
    459       3.8333      0.00000
```

The mean potential at the atoms differs from the perfect cell's so that −0.103 eV is added to each, and the perfect cell's highest filled level, 0.980 eV, is taken away. The shares are from VASP's projections on the atoms.

| Band | Level (eV) | Filling | Atoms spanned | Largest shares |
|---|---|---|---|---|
| 453 | 0.06 | 1.00 | 9.6 | Au115 20%, Au121 16%, Au114 13% |
| 454 | 1.79 | 0.00 | 7.3 | Au121 26%, Au113 23%, Au115 6% |

VASP's potentials at the atoms were these, in eV.

```
       1 -76.7861       2 -76.7228       3 -77.4442       4 -77.2289       5 -77.6404
       6 -77.1250       7 -76.8306       8 -77.6361       9 -77.3494      10 -77.4489
      11 -76.6454      12 -77.4270      13 -77.3948      14 -76.5724      15 -77.3909
      16 -77.3276      17 -76.8174      18 -77.4550      19 -77.5407      20 -77.1915
      21 -77.4183      22 -77.2305      23 -76.7400      24 -76.7627      25 -77.6566
      26 -77.7382      27 -77.4515      28 -77.6706      29 -77.2819      30 -77.5587
      31 -77.2194      32 -76.9963      33 -77.4040      34 -77.7240      35 -77.7788
      36 -77.6799      37 -76.7948      38 -76.7029      39 -77.4290      40 -77.2638
      41 -77.5426      42 -77.1064      43 -77.0489      44 -77.4332      45 -77.4570
      46 -77.2758      47 -76.4470      48 -77.3528      49 -77.3298      50 -76.5007
      51 -77.3562      52 -77.3682      53 -76.9832      54 -77.4714      55 -77.5507
      56 -77.1202      57 -77.4373      58 -77.2594      59 -76.7166      60 -76.8554
      61 -77.6473      62 -77.6790      63 -77.4199      64 -77.6614      65 -77.2404
      66 -76.8977      67 -77.2220      68 -76.9120      69 -77.4375      70 -77.7037
      71 -77.7045      72 -77.7750      73 -14.4401      74 -14.4003      75 -14.4397
      76 -14.4681      77 -14.3520      78 -14.4310      79 -14.3811      80 -14.3662
      81 -15.0596      82 -14.7882      83 -14.7449      84 -15.0046      85 -15.0892
      86 -14.7252      87 -14.7717      88 -15.1014      89 -47.4964      90 -47.9178
      91 -47.8374      92 -47.4347      93 -47.3441      94 -47.7498      95 -48.0550
      96 -47.4982      97 -48.1329      98 -48.0963      99 -47.7716     100 -48.1454
     101 -47.5069     102 -47.8378     103 -47.8851     104 -47.2183     105 -47.2140
     106 -47.8316     107 -48.0312     108 -47.4972     109 -48.0887     110 -48.0340
     111 -47.9467     112 -48.1176     113 -77.1675     114 -76.2475     115 -76.5366
     116 -76.5015     117 -76.0687     118 -76.0890     119 -76.1101     120 -76.2334
     121 -76.2498
```

The point-charge model gives +0.119 eV for the images. Beyond 4.97 Å the 91 far atoms' potentials differ from the model's by −0.098 V, with a scatter of 0.060 V. So E_corr = 0.119 − (+1)(−0.098) = +0.217 eV.

E_defect − E_perfect = −2499.9725 − (−2449.9307) = −50.042 eV.

With the second sampling of k the same atoms gave this.

```
   1 F= -.24999650E+04 E0= -.24999650E+04  d E =-.485967E-11
```

There the difference is −2499.9650 − (−2449.9197) = −50.045 eV. The error bar is √(0.004² + 0.060² + 0.001²), which is rounded to 0.06 eV.

Against the pure elements, with E_F = 0, E_f = −50.042 + (0.217) − (−50.383) + (+1)(0.577) = 1.14 ± 0.06 eV. It becomes 1.14 − (0.06) = 1.08 eV when K-rich and 1.14 − (0.06) = 1.08 eV when K-poor.

##### Charge 0

VASP printed this energy after each step of the relaxation, in eV, and then these last iterations.

```
   1 F= -.24968083E+04 E0= -.24968083E+04  d E =-.264991E-18  mag=     1.0000
   1 F= -.24966269E+04 E0= -.24966269E+04  d E =-.249663E+04  mag=     1.0000
   2 F= -.24971832E+04 E0= -.24971832E+04  d E =-.249718E+04  mag=     1.0000
   3 F= -.24971791E+04 E0= -.24971791E+04  d E =-.249718E+04  mag=     1.0000
   4 F= -.24972889E+04 E0= -.24972889E+04  d E =-.249729E+04  mag=     1.0000
   5 F= -.24972868E+04 E0= -.24972868E+04  d E =-.249729E+04  mag=     1.0000
   6 F= -.24973119E+04 E0= -.24973119E+04  d E =-.249731E+04  mag=     1.0000
   7 F= -.24973102E+04 E0= -.24973102E+04  d E =-.249731E+04  mag=     1.0000
   8 F= -.24973179E+04 E0= -.24973179E+04  d E =-.249732E+04  mag=     1.0000
   9 F= -.24973183E+04 E0= -.24973183E+04  d E =-.249732E+04  mag=     1.0000
  10 F= -.24973209E+04 E0= -.24973209E+04  d E =-.249732E+04  mag=     1.0000
  11 F= -.24973207E+04 E0= -.24973207E+04  d E =-.249732E+04  mag=     1.0000
  12 F= -.24973216E+04 E0= -.24973216E+04  d E =-.249732E+04  mag=     1.0000
  13 F= -.24973214E+04 E0= -.24973214E+04  d E =-.249732E+04  mag=     1.0000
  14 F= -.24973224E+04 E0= -.24973224E+04  d E =-.249732E+04  mag=     1.0000
   1 F= -.24973225E+04 E0= -.24973225E+04  d E =-.604455E-23  mag=     1.0000

       N       E                     dE             d eps       ncg     rms          rms(c)
...
DAV:   4    -0.249732802634E+04    0.14038E-01   -0.13839E-01  2432   0.839E-01    0.445E-01
DAV:   5    -0.249732570582E+04    0.23205E-02   -0.26216E-02  2200   0.303E-01    0.273E-01
DAV:   6    -0.249732416768E+04    0.15381E-02   -0.54019E-03  1872   0.148E-01    0.153E-01
DAV:   7    -0.249732313113E+04    0.10365E-02   -0.14339E-03  1600   0.131E-01    0.767E-02
DAV:   8    -0.249732239517E+04    0.73596E-03   -0.35163E-03  2176   0.218E-01    0.502E-02
DAV:   9    -0.249732248923E+04   -0.94068E-04   -0.18907E-03  1744   0.762E-02
   1 F= -.24973225E+04 E0= -.24973225E+04  d E =-.604455E-23  mag=     1.0000

  free  energy   TOTEN  =     -2497.32248923 eV
  energy  without entropy=    -2497.32248923  energy(sigma->0) =    -2497.32248923
```

It has 1 electron more than the nominal charges would give. It started from PET-MAD's structure, with the bonds round one or two ions bent to hold the extra charge, slightly shaken. In 16 steps F fell by 0.51 eV, E0 ended at −2497.3225 eV, and the largest force ended at 0.045 eV/Å. The cell's moment is 1.00 μB. The relaxation and the second sampling of k took 77 min of wall time on 16 CPU cores.

Its atoms are O 1 to 72, K 73 to 80, Rb 81 to 88, Ta 89 to 112 and Au 113 to 121. These are the relaxed atoms nearest to the defect, and any others that moved far or hold much spin, with the moments that VASP found in their spheres.

| Atom | From the defect (Å) | Offset x, y, z (Å) | Moved (Å) | Moment (μB) |
|---|---|---|---|---|
| Au121 (the defect's) | 0.00 | 0.00 0.00 0.00 |  | 0.19 |
| O30 | 2.29 | −1.68 −0.70 1.39 | 0.11 | 0.06 |
| Au113 | 2.62 | 2.25 0.21 −1.33 | 0.07 | 0.24 |
| O10 | 2.63 | 1.02 −1.77 1.65 | 0.28 | 0.00 |
| Au115 | 2.73 | −0.03 −1.91 −1.95 | 0.22 | 0.04 |
| Ta92 | 2.81 | −0.16 −0.54 2.76 | 0.15 | 0.00 |
| O11 | 2.88 | 0.61 1.08 2.60 | 0.29 | 0.03 |
| O26 | 2.93 | −0.83 −0.24 −2.80 | 0.23 | 0.01 |
| K76 | 3.04 | −2.89 0.30 −0.92 | 0.16 | 0.01 |
| Rb82 | 3.13 | 0.80 3.00 0.32 | 0.23 | 0.03 |
| O8 | 3.21 | 1.24 1.83 −2.32 | 0.14 | 0.06 |
| O5 | 3.50 | 3.12 −1.53 −0.40 | 0.04 | 0.04 |
| O25 | 3.68 | 0.91 −3.43 −0.98 | 0.01 | 0.01 |
| Ta90 | 3.72 | 2.15 −2.95 0.72 | 0.02 | 0.02 |

These pairs are much closer than any of their kind in the perfect crystal: Ta–Au at 2.81 Å.

VASP's levels round the last filled one were these, in eV.

```
 spin component 1
 k-point     1 :       0.2300    0.2700    0.2920
  band No.  band energies     occupation
    449       0.2295      1.00000
    450       0.6601      1.00000
    451       0.7600      1.00000
    452       1.0609      1.00000
    453       1.1965      1.00000
    454       2.3959      1.00000
    455       3.5520      0.00000
    456       3.6036      0.00000
    457       3.7323      0.00000
    458       3.7571      0.00000
    459       3.7806      0.00000
    460       3.8761      0.00000
 spin component 2
 k-point     1 :       0.2300    0.2700    0.2920
  band No.  band energies     occupation
    448       0.2197      1.00000
    449       0.3030      1.00000
    450       0.7323      1.00000
    451       0.7640      1.00000
    452       1.0617      1.00000
    453       1.3313      1.00000
    454       2.8396      0.00000
    455       3.5745      0.00000
    456       3.6127      0.00000
    457       3.7388      0.00000
    458       3.7689      0.00000
    459       3.8263      0.00000
```

The mean potential at the atoms differs from the perfect cell's so that −0.115 eV is added to each, and the perfect cell's highest filled level, 0.980 eV, is taken away. The shares are from VASP's projections on the atoms.

| Spin | Band | Level (eV) | Filling | Atoms spanned | Largest shares |
|---|---|---|---|---|---|
| up | 453 | 0.10 | 1.00 | 7.2 | Au115 22%, Au121 19%, Au114 15% |
| up | 454 | 1.30 | 1.00 | 7.2 | Au113 26%, Au121 24%, Au115 7% |
| up | 455 | 2.46 | 0.00 | 22.3 | Ta100 12%, Ta98 8%, Ta97 7% |
| down | 453 | 0.24 | 1.00 | 6.5 | Au121 24%, Au115 24%, Au113 12% |
| down | 454 | 1.74 | 0.00 | 7.2 | Au113 27%, Au121 23%, Au115 6% |

E_defect − E_perfect = −2497.3225 − (−2449.9307) = −47.392 eV.

With the second sampling of k the same atoms gave this.

```
   1 F= -.24973169E+04 E0= -.24973169E+04  d E =-.412485E-13  mag=     1.0000
```

There the difference is −2497.3169 − (−2449.9197) = −47.397 eV. The error bar is √(0.005² + 0.001²), which is rounded to 0.01 eV.

Against the pure elements, with E_F = 0, E_f = −47.392 − (−50.383) = 2.99 ± 0.01 eV. It becomes 2.99 − (0.06) = 2.94 eV when K-rich and 2.99 − (0.06) = 2.93 eV when K-poor.

##### Charge −1

VASP printed this energy after each step of the relaxation, in eV, and then these last iterations.

```
   1 F= -.24921724E+04 E0= -.24921724E+04  d E =-.678952E-06  mag=     0.0000
   1 F= -.24941960E+04 E0= -.24941960E+04  d E =-.249420E+04  mag=     0.0000
   2 F= -.24943558E+04 E0= -.24943558E+04  d E =-.249436E+04  mag=    -0.0000
   3 F= -.24945260E+04 E0= -.24945260E+04  d E =-.249453E+04  mag=     0.0000
   4 F= -.24945833E+04 E0= -.24945833E+04  d E =-.249458E+04  mag=    -0.0000
   5 F= -.24946438E+04 E0= -.24946438E+04  d E =-.249464E+04  mag=    -0.0000
   6 F= -.24946335E+04 E0= -.24946335E+04  d E =-.249463E+04  mag=     0.0000
   7 F= -.24946853E+04 E0= -.24946853E+04  d E =-.249469E+04  mag=    -0.0000
   8 F= -.24946948E+04 E0= -.24946948E+04  d E =-.249469E+04  mag=     0.0000
   9 F= -.24947284E+04 E0= -.24947284E+04  d E =-.249473E+04  mag=    -0.0000
  10 F= -.24947422E+04 E0= -.24947422E+04  d E =-.249474E+04  mag=    -0.0000
  11 F= -.24947786E+04 E0= -.24947786E+04  d E =-.249478E+04  mag=    -0.0000
  12 F= -.24948043E+04 E0= -.24948043E+04  d E =-.249480E+04  mag=    -0.0000
  13 F= -.24948377E+04 E0= -.24948377E+04  d E =-.249484E+04  mag=    -0.0000
  14 F= -.24948480E+04 E0= -.24948480E+04  d E =-.249485E+04  mag=     0.0000
  15 F= -.24948653E+04 E0= -.24948653E+04  d E =-.249487E+04  mag=    -0.0000
  16 F= -.24948671E+04 E0= -.24948671E+04  d E =-.249487E+04  mag=     0.0000
  17 F= -.24948759E+04 E0= -.24948759E+04  d E =-.249488E+04  mag=     0.0000
  18 F= -.24948768E+04 E0= -.24948768E+04  d E =-.249488E+04  mag=     0.0000
  19 F= -.24948793E+04 E0= -.24948793E+04  d E =-.249488E+04  mag=    -0.0000
  20 F= -.24948797E+04 E0= -.24948797E+04  d E =-.249488E+04  mag=    -0.0000
   1 F= -.24948810E+04 E0= -.24948810E+04  d E =-.117360E-18  mag=    -0.0000

       N       E                     dE             d eps       ncg     rms          rms(c)
...
DAV:   3    -0.249488720928E+04    0.26963E-01   -0.81725E-02  2464   0.733E-01    0.574E-01
DAV:   4    -0.249488331737E+04    0.38919E-02   -0.61739E-02  2320   0.538E-01    0.340E-01
DAV:   5    -0.249488181286E+04    0.15045E-02   -0.11633E-02  2240   0.207E-01    0.201E-01
DAV:   6    -0.249488129776E+04    0.51510E-03   -0.36570E-03  1824   0.108E-01    0.110E-01
DAV:   7    -0.249488104082E+04    0.25694E-03   -0.51815E-04  1168   0.688E-02    0.597E-02
DAV:   8    -0.249488095604E+04    0.84785E-04   -0.14893E-03  1648   0.947E-02
   1 F= -.24948810E+04 E0= -.24948810E+04  d E =-.117360E-18  mag=    -0.0000

  free  energy   TOTEN  =     -2494.88095604 eV
  energy  without entropy=    -2494.88095604  energy(sigma->0) =    -2494.88095604
```

It has 2 electrons more than the nominal charges would give. It started from PET-MAD's structure, with the bonds round one or two ions bent to hold the extra charge, slightly shaken. In 22 steps F fell by 2.71 eV, E0 ended at −2494.8810 eV, and the largest force ended at 0.045 eV/Å. The cell's moment is 0.00 μB. The relaxation and the second sampling of k took 86 min of wall time on 16 CPU cores.

Its atoms are O 1 to 72, K 73 to 80, Rb 81 to 88, Ta 89 to 112 and Au 113 to 121. These are the relaxed atoms nearest to the defect, and any others that moved far or hold much spin, with the moments that VASP found in their spheres.

| Atom | From the defect (Å) | Offset x, y, z (Å) | Moved (Å) | Moment (μB) |
|---|---|---|---|---|
| Au121 (the defect's) | 0.00 | 0.00 0.00 0.00 |  | 0.00 |
| O30 | 2.40 | −1.84 −0.78 1.33 | 0.10 | 0.00 |
| Au113 | 2.55 | 2.16 0.39 −1.30 | 0.30 | 0.00 |
| O10 | 2.68 | 0.79 −1.93 1.68 | 0.42 | 0.00 |
| Au115 | 2.71 | −0.24 −1.87 −1.95 | 0.17 | 0.00 |
| O11 | 2.81 | 0.37 1.00 2.60 | 0.33 | 0.00 |
| Ta92 | 2.83 | −0.37 −0.64 2.73 | 0.19 | 0.00 |
| O26 | 3.02 | −1.03 −0.17 −2.83 | 0.20 | 0.00 |
| Rb82 | 3.11 | 0.59 3.04 0.32 | 0.28 | 0.00 |
| K76 | 3.13 | −2.98 0.28 −0.94 | 0.04 | 0.00 |
| O8 | 3.33 | 0.73 2.20 −2.39 | 0.59 | 0.00 |
| O5 | 3.47 | 3.00 −1.74 −0.23 | 0.34 | 0.00 |
| O25 | 3.64 | 0.67 −3.44 −0.97 | 0.06 | 0.00 |
| Ta90 | 3.69 | 1.93 −3.06 0.72 | 0.14 | 0.00 |
| O28 | 4.48 | −1.75 2.73 −3.09 | 0.32 | 0.00 |
| O50 | 5.44 | −0.91 3.57 4.00 | 0.31 | 0.00 |
| O34 | 5.64 | 0.75 4.99 −2.53 | 0.32 | 0.00 |

These pairs are much closer than any of their kind in the perfect crystal: Ta–Au at 2.83 Å.

VASP's levels round the last filled one were these, in eV. The second spin's were the same.

```
 spin component 1
 k-point     1 :       0.2300    0.2700    0.2920
  band No.  band energies     occupation
    449       0.4660      1.00000
    450       0.7260      1.00000
    451       0.8902      1.00000
    452       1.0182      1.00000
    453       1.4250      1.00000
    454       2.0770      1.00000
    455       3.5346      0.00000
    456       3.5776      0.00000
    457       3.7299      0.00000
    458       3.7443      0.00000
    459       3.8217      0.00000
    460       3.8586      0.00000
```

The mean potential at the atoms differs from the perfect cell's so that −0.133 eV is added to each, and the perfect cell's highest filled level, 0.980 eV, is taken away. The shares are from VASP's projections on the atoms.

| Band | Level (eV) | Filling | Atoms spanned | Largest shares |
|---|---|---|---|---|
| 453 | 0.31 | 1.00 | 6.3 | Au113 25%, Au121 23%, Au115 18% |
| 454 | 0.96 | 1.00 | 5.4 | Au113 37%, Au121 15%, Au115 12% |
| 455 | 2.42 | 0.00 | 24.4 | Au113 10%, Au121 8%, Au116 8% |

VASP's potentials at the atoms were these, in eV.

```
       1 -76.7061       2 -76.7620       3 -77.3924       4 -77.1856       5 -77.2083
       6 -77.1781       7 -76.8485       8 -77.1357       9 -77.3899      10 -77.4277
      11 -76.5692      12 -77.1636      13 -77.0372      14 -76.5730      15 -77.2978
      16 -77.1594      17 -76.8204      18 -77.4182      19 -77.5458      20 -77.0653
      21 -77.2885      22 -77.2455      23 -76.7913      24 -76.7601      25 -77.5018
      26 -77.5136      27 -77.2211      28 -77.4934      29 -77.0666      30 -77.2652
      31 -77.2260      32 -77.0020      33 -77.3468      34 -77.5100      35 -77.7273
      36 -77.6733      37 -76.8667      38 -76.7403      39 -77.4415      40 -77.3206
      41 -77.6387      42 -77.1379      43 -76.9596      44 -77.5012      45 -77.4360
      46 -77.2864      47 -76.4813      48 -77.4367      49 -77.4106      50 -76.6063
      51 -77.4238      52 -77.4048      53 -76.9721      54 -77.5537      55 -77.6076
      56 -77.1496      57 -77.5190      58 -77.2579      59 -76.7569      60 -76.8214
      61 -77.7373      62 -77.7945      63 -77.4748      64 -77.7636      65 -77.2368
      66 -76.9470      67 -77.3148      68 -76.9374      69 -77.4802      70 -77.7562
      71 -77.7958      72 -77.8022      73 -14.5622      74 -14.4935      75 -14.4336
      76 -14.5987      77 -14.3471      78 -14.5949      79 -14.4744      80 -14.4991
      81 -15.2480      82 -14.6009      83 -14.7474      84 -15.2029      85 -15.0823
      86 -14.8371      87 -14.8055      88 -15.2029      89 -47.5050      90 -47.7676
      91 -47.7943      92 -47.4075      93 -47.3500      94 -47.7116      95 -47.9202
      96 -47.5368      97 -47.8756      98 -47.9203      99 -47.7582     100 -48.0023
     101 -47.5738     102 -47.8697     103 -47.9023     104 -47.2704     105 -47.2480
     106 -47.8342     107 -48.1333     108 -47.5286     109 -48.1774     110 -48.0557
     111 -47.9400     112 -48.1978     113 -74.9474     114 -76.1496     115 -76.0529
     116 -76.6572     117 -76.1831     118 -76.2077     119 -76.2071     120 -76.2888
     121 -75.5623
```

The point-charge model gives +0.119 eV for the images. Beyond 4.97 Å the 89 far atoms' potentials differ from the model's by −0.149 V, with a scatter of 0.097 V. So E_corr = 0.119 − (−1)(−0.149) = −0.029 eV.

E_defect − E_perfect = −2494.8810 − (−2449.9307) = −44.950 eV.

With the second sampling of k the same atoms gave this.

```
   1 F= -.24948877E+04 E0= -.24948877E+04  d E =-.244314E-12  mag=    -0.0000
```

There the difference is −2494.8877 − (−2449.9197) = −44.968 eV. The error bar is √(0.018² + 0.097² + 0.001²), which is rounded to 0.10 eV.

Against the pure elements, with E_F = 0, E_f = −44.950 + (−0.029) − (−50.383) + (−1)(0.577) = 4.83 ± 0.10 eV. It becomes 4.83 − (0.06) = 4.77 eV when K-rich and 4.83 − (0.06) = 4.77 eV when K-poor.

##### Its transition levels

Its lowest states cross where E_F = (4.83 − (1.14))/2 = 1.85 eV, from +1 to −1.

#### The Au-on-K antisite, on site K1

##### Charge 0

VASP printed this energy after each step of the relaxation, in eV, and then these last iterations.

```
   1 F= -.24900504E+04 E0= -.24900504E+04  d E =-.646270E-33
   1 F= -.24899882E+04 E0= -.24899882E+04  d E =-.248999E+04
   2 F= -.24901806E+04 E0= -.24901806E+04  d E =-.249018E+04
   3 F= -.24901690E+04 E0= -.24901690E+04  d E =-.249017E+04
   4 F= -.24902056E+04 E0= -.24902056E+04  d E =-.249021E+04
   5 F= -.24902026E+04 E0= -.24902026E+04  d E =-.249020E+04
   6 F= -.24902150E+04 E0= -.24902150E+04  d E =-.249021E+04
   7 F= -.24902150E+04 E0= -.24902150E+04  d E =-.249021E+04
   8 F= -.24902189E+04 E0= -.24902189E+04  d E =-.249022E+04
   9 F= -.24902183E+04 E0= -.24902183E+04  d E =-.249022E+04
  10 F= -.24902208E+04 E0= -.24902208E+04  d E =-.249022E+04
  11 F= -.24902195E+04 E0= -.24902195E+04  d E =-.249022E+04
  12 F= -.24902211E+04 E0= -.24902211E+04  d E =-.249022E+04
   1 F= -.24902203E+04 E0= -.24902203E+04  d E =-.881055E-38

       N       E                     dE             d eps       ncg     rms          rms(c)
...
DAV:   3    -0.249022738731E+04    0.71786E-01   -0.17147E-01  1152   0.110E+00    0.706E-01
DAV:   4    -0.249022313255E+04    0.42548E-02   -0.12195E-01  1032   0.681E-01    0.439E-01
DAV:   5    -0.249022095389E+04    0.21787E-02   -0.19841E-02  1112   0.285E-01    0.228E-01
DAV:   6    -0.249022065339E+04    0.30049E-03   -0.41836E-03   912   0.114E-01    0.133E-01
DAV:   7    -0.249022038263E+04    0.27077E-03   -0.48749E-04   584   0.701E-02    0.737E-02
DAV:   8    -0.249022030247E+04    0.80158E-04   -0.15155E-03   816   0.107E-01
   1 F= -.24902203E+04 E0= -.24902203E+04  d E =-.881055E-38

  free  energy   TOTEN  =     -2490.22030247 eV
  energy  without entropy=    -2490.22030247  energy(sigma->0) =    -2490.22030247
```

At this charge every ion could keep its nominal one. It started from PET-MAD's structure, slightly shaken. In 14 steps F fell by 0.17 eV, E0 ended at −2490.2203 eV, and the largest force ended at 0.055 eV/Å. Its electrons are even in number, and this run had no unpaired spins. The relaxation and the second sampling of k took 66 min of wall time on 16 CPU cores.

Its atoms are O 1 to 72, K 73 to 79, Rb 80 to 87, Ta 88 to 111 and Au 112 to 120. These are the relaxed atoms nearest to the defect, and any others that moved far.

| Atom | From the defect (Å) | Offset x, y, z (Å) | Moved (Å) |
|---|---|---|---|
| Au112 (the defect's) | 0.00 | 0.00 0.00 0.00 | 1.64 |
| O2 | 1.99 | 0.30 1.88 0.57 | 0.06 |
| O5 | 2.07 | −0.53 −1.74 −0.99 | 0.12 |
| Au113 | 2.66 | −1.66 −0.16 −2.07 | 0.21 |
| O33 | 3.38 | 2.09 −2.57 −0.64 | 0.09 |
| K79 | 3.42 | 3.07 −0.02 −1.50 | 0.08 |
| O10 | 3.44 | −2.79 −1.87 0.73 | 0.09 |
| Ta100 | 3.45 | 0.79 3.32 −0.54 | 0.07 |
| O15 | 3.54 | −0.42 −3.15 1.55 | 0.07 |
| Ta89 | 3.56 | −1.60 −3.17 0.14 | 0.09 |
| O1 | 3.58 | 2.02 −1.79 2.35 | 0.06 |
| Rb87 | 3.66 | 2.65 1.39 2.10 | 0.24 |
| O67 | 3.68 | 2.22 2.43 −1.64 | 0.04 |
| Ta99 | 3.68 | 0.90 −2.88 −2.11 | 0.06 |

VASP's levels round the last filled one were these, in eV.

```
 k-point     1 :       0.2300    0.2700    0.2920
  band No.  band energies     occupation
    445       0.1920      2.00000
    446       0.2173      2.00000
    447       0.7346      2.00000
    448       0.9022      2.00000
    449       1.0184      2.00000
    450       1.0521      2.00000
    451       3.4751      0.00000
    452       3.5723      0.00000
    453       3.6030      0.00000
    454       3.6881      0.00000
    455       3.7165      0.00000
    456       3.8517      0.00000
```

The mean potential at the atoms differs from the perfect cell's so that −0.067 eV is added to each, and the perfect cell's highest filled level, 0.980 eV, is taken away. The shares are from VASP's projections on the atoms.

| Band | Level (eV) | Filling | Atoms spanned | Largest shares |
|---|---|---|---|---|
| 450 | 0.00 | 1.00 | 9.4 | Au113 25%, Au115 12%, Au116 8% |
| 451 | 2.43 | 0.00 | 11.3 | Ta99 19%, Ta97 16%, Ta100 10% |

E_defect − E_perfect = −2490.2203 − (−2449.9307) = −40.290 eV.

With the second sampling of k the same atoms gave this.

```
   1 F= -.24902031E+04 E0= -.24902031E+04  d E =-.241054E-14
```

There the difference is −2490.2031 − (−2449.9197) = −40.283 eV. The error bar is √(0.006² + 0.002²), which is rounded to 0.01 eV.

Against the pure elements, with E_F = 0, E_f = −40.290 + (−5.710) − (−50.383) = 4.38 ± 0.01 eV. It becomes 4.38 + (−3.43) − (0.06) = 0.89 eV when K-rich and 4.38 + (−3.60) − (0.06) = 0.73 eV when K-poor.

##### Charge −1, from the atoms of charge −2

VASP printed this energy after each step of the relaxation, in eV, and then these last iterations.

```
   1 F= -.24861703E+04 E0= -.24861701E+04  d E =-.284109E-03  mag=     1.0002
   1 F= -.24864772E+04 E0= -.24864772E+04  d E =-.248648E+04  mag=     1.0000
   2 F= -.24866978E+04 E0= -.24866978E+04  d E =-.248670E+04  mag=     1.0000
   3 F= -.24867883E+04 E0= -.24867883E+04  d E =-.248679E+04  mag=     1.0000
   4 F= -.24868573E+04 E0= -.24868573E+04  d E =-.248686E+04  mag=     1.0000
   5 F= -.24868794E+04 E0= -.24868794E+04  d E =-.248688E+04  mag=     1.0000
   6 F= -.24869098E+04 E0= -.24869098E+04  d E =-.248691E+04  mag=     1.0000
   7 F= -.24869182E+04 E0= -.24869182E+04  d E =-.248692E+04  mag=     1.0000
   8 F= -.24869363E+04 E0= -.24869363E+04  d E =-.248694E+04  mag=     1.0000
   9 F= -.24869445E+04 E0= -.24869445E+04  d E =-.248694E+04  mag=     1.0000
  10 F= -.24869599E+04 E0= -.24869599E+04  d E =-.248696E+04  mag=     1.0000
  11 F= -.24869690E+04 E0= -.24869690E+04  d E =-.248697E+04  mag=     1.0000
  12 F= -.24870060E+04 E0= -.24870060E+04  d E =-.248701E+04  mag=     1.0000
  13 F= -.24869467E+04 E0= -.24869467E+04  d E =-.248695E+04  mag=     1.0000
  14 F= -.24870414E+04 E0= -.24870414E+04  d E =-.248704E+04  mag=     1.0000
  15 F= -.24870232E+04 E0= -.24870232E+04  d E =-.248702E+04  mag=     1.0000
  16 F= -.24870438E+04 E0= -.24870438E+04  d E =-.248704E+04  mag=     1.0000
  17 F= -.24867561E+04 E0= -.24867561E+04  d E =-.248676E+04  mag=     1.0000
  18 F= -.24870656E+04 E0= -.24870656E+04  d E =-.248707E+04  mag=     1.0000
  19 F= -.24870808E+04 E0= -.24870808E+04  d E =-.248708E+04  mag=     1.0000
  20 F= -.24870868E+04 E0= -.24870868E+04  d E =-.248709E+04  mag=     1.0000
  21 F= -.24870902E+04 E0= -.24870902E+04  d E =-.248709E+04  mag=     1.0000
  22 F= -.24870941E+04 E0= -.24870941E+04  d E =-.248709E+04  mag=     1.0000
  23 F= -.24870954E+04 E0= -.24870954E+04  d E =-.248710E+04  mag=     1.0000
   1 F= -.24870971E+04 E0= -.24870971E+04  d E =-.392584E-46  mag=     1.0000

       N       E                     dE             d eps       ncg     rms          rms(c)
...
DAV:   4    -0.248710013873E+04   -0.25694E-03   -0.11972E-01  2184   0.623E-01    0.461E-01
DAV:   5    -0.248709778366E+04    0.23551E-02   -0.21600E-02  2344   0.297E-01    0.212E-01
DAV:   6    -0.248709763523E+04    0.14843E-03   -0.47316E-03  1784   0.126E-01    0.138E-01
DAV:   7    -0.248709725822E+04    0.37700E-03   -0.47382E-04  1112   0.859E-02    0.826E-02
DAV:   8    -0.248709705895E+04    0.19927E-03   -0.25768E-03  1736   0.132E-01    0.435E-02
DAV:   9    -0.248709709381E+04   -0.34858E-04   -0.72481E-04  1264   0.473E-02
   1 F= -.24870971E+04 E0= -.24870971E+04  d E =-.392584E-46  mag=     1.0000

  free  energy   TOTEN  =     -2487.09709381 eV
  energy  without entropy=    -2487.09709381  energy(sigma->0) =    -2487.09709381
```

It has 1 electron more than the nominal charges would give. It started from an earlier relaxed structure of charge −2, whose atoms had ended in other places. In 25 steps F fell by 0.93 eV, E0 ended at −2487.0971 eV, and the largest force ended at 0.055 eV/Å. The cell's moment is 1.00 μB. The relaxation and the second sampling of k took 63 min of wall time on 16 CPU cores.

Its atoms are O 1 to 72, K 73 to 79, Rb 80 to 87, Ta 88 to 111 and Au 112 to 120. These are the relaxed atoms nearest to the defect, and any others that moved far or hold much spin, with the moments that VASP found in their spheres.

| Atom | From the defect (Å) | Offset x, y, z (Å) | Moved (Å) | Moment (μB) |
|---|---|---|---|---|
| Au112 (the defect's) | 0.00 | 0.00 0.00 0.00 | 0.89 | 0.27 |
| O1 | 2.19 | 1.44 −1.43 0.83 | 0.15 | 0.07 |
| Au113 | 2.62 | −1.10 0.63 −2.29 | 1.63 | 0.19 |
| O42 | 2.96 | −1.15 0.63 2.65 | 0.07 | 0.01 |
| O15 | 2.96 | −0.94 −2.81 −0.10 | 0.11 | 0.00 |
| O2 | 3.17 | −0.87 2.54 −1.69 | 0.82 | 0.04 |
| Rb87 | 3.26 | 2.48 2.09 0.31 | 0.23 | 0.02 |
| O5 | 3.32 | −1.27 −1.36 −2.75 | 0.11 | 0.03 |
| O33 | 3.42 | 1.45 −2.12 −2.27 | 0.08 | 0.00 |
| Rb84 | 3.44 | −1.76 2.76 1.06 | 0.39 | 0.02 |
| Ta98 | 3.52 | 2.58 −2.30 −0.66 | 0.05 | 0.01 |
| O52 | 3.56 | −0.92 −2.26 2.59 | 0.08 | 0.00 |
| O22 | 3.62 | 1.50 −0.18 3.29 | 0.09 | 0.00 |
| Ta104 | 3.64 | 0.29 −3.34 1.42 | 0.10 | 0.00 |
| Ta100 | 4.61 | 0.11 3.93 −2.40 | 0.31 | 0.03 |
| O3 | 5.78 | −0.92 4.03 −4.04 | 0.55 | 0.00 |
| O8 | 5.95 | −3.04 2.25 −4.59 | 0.34 | 0.00 |
| O34 | 6.13 | 1.34 −3.57 −4.80 | 0.34 | 0.00 |
| O29 | 8.44 | −1.25 4.96 −6.72 | 0.35 | 0.00 |

VASP's levels round the last filled one were these, in eV.

```
 spin component 1
 k-point     1 :       0.2300    0.2700    0.2920
  band No.  band energies     occupation
    446       0.3839      1.00000
    447       0.5184      1.00000
    448       0.6705      1.00000
    449       1.0020      1.00000
    450       1.0225      1.00000
    451       2.6675      1.00000
    452       3.5120      0.00000
    453       3.5787      0.00000
    454       3.6879      0.00000
    455       3.7149      0.00000
    456       3.7943      0.00000
    457       3.8813      0.00000
 spin component 2
 k-point     1 :       0.2300    0.2700    0.2920
  band No.  band energies     occupation
    445       0.3125      1.00000
    446       0.6198      1.00000
    447       0.6708      1.00000
    448       0.7882      1.00000
    449       1.0050      1.00000
    450       1.0290      1.00000
    451       3.3055      0.00000
    452       3.5154      0.00000
    453       3.5931      0.00000
    454       3.6900      0.00000
    455       3.7315      0.00000
    456       3.7985      0.00000
```

The mean potential at the atoms differs from the perfect cell's so that −0.066 eV is added to each, and the perfect cell's highest filled level, 0.980 eV, is taken away. The shares are from VASP's projections on the atoms.

| Spin | Band | Level (eV) | Filling | Atoms spanned | Largest shares |
|---|---|---|---|---|---|
| up | 451 | 1.62 | 1.00 | 4.7 | Au112 35%, Au113 27%, O1 7% |
| up | 452 | 2.47 | 0.00 | 11.6 | Ta108 18%, Ta106 13%, Ta111 12% |
| down | 450 | −0.02 | 1.00 | 6.3 | Au114 31%, Au115 18%, Au116 16% |
| down | 451 | 2.26 | 0.00 | 5.6 | Au112 33%, Au113 24%, O1 6% |

VASP's potentials at the atoms were these, in eV.

```
       1 -77.2991       2 -77.6685       3 -77.5666       4 -77.4672       5 -77.6538
       6 -77.1728       7 -76.9022       8 -77.1042       9 -77.4365      10 -77.3315
      11 -76.5382      12 -77.3609      13 -77.2359      14 -76.5882      15 -77.3231
      16 -77.2710      17 -76.8800      18 -77.4988      19 -77.6014      20 -77.1105
      21 -77.4421      22 -77.2599      23 -76.7739      24 -76.7719      25 -77.5651
      26 -77.7664      27 -77.3466      28 -77.6358      29 -77.1522      30 -76.9537
      31 -77.2806      32 -76.9720      33 -77.4893      34 -77.7257      35 -77.7609
      36 -77.6924      37 -76.8531      38 -76.7841      39 -77.4662      40 -77.3269
      41 -77.6461      42 -77.2481      43 -76.8887      44 -77.5294      45 -77.3761
      46 -77.3802      47 -76.5966      48 -77.4837      49 -77.4147      50 -76.5460
      51 -77.5182      52 -77.3287      53 -76.8929      54 -77.6499      55 -77.6421
      56 -77.2932      57 -77.5529      58 -77.2642      59 -76.7786      60 -76.8223
      61 -77.9184      62 -77.8063      63 -77.4903      64 -77.8606      65 -77.2400
      66 -77.0248      67 -77.4062      68 -76.9290      69 -77.4943      70 -77.7502
      71 -77.8088      72 -77.6493      73 -14.6558      74 -14.4344      75 -14.6438
      76 -14.4999      77 -14.5353      78 -14.5763      79 -14.5132      80 -15.2126
      81 -14.8137      82 -14.7230      83 -15.0916      84 -14.9247      85 -14.9617
      86 -14.8551      87 -15.1212      88 -47.5631      89 -47.8227      90 -47.8783
      91 -47.3024      92 -47.3497      93 -47.8102      94 -48.0505      95 -47.5676
      96 -48.0936      97 -48.0022      98 -47.9200      99 -48.0700     100 -47.8617
     101 -48.0028     102 -47.8667     103 -47.3756     104 -47.3579     105 -47.8060
     106 -48.2046     107 -47.5375     108 -48.2283     109 -48.1136     110 -47.8443
     111 -48.2246     112 -75.0352     113 -76.3587     114 -76.0997     115 -76.1360
     116 -76.1667     117 -76.2539     118 -76.2475     119 -76.2843     120 -76.2502
```

The point-charge model gives +0.119 eV for the images. Beyond 4.97 Å the 85 far atoms' potentials differ from the model's by −0.114 V, with a scatter of 0.084 V. So E_corr = 0.119 − (−1)(−0.114) = +0.006 eV.

E_defect − E_perfect = −2487.0971 − (−2449.9307) = −37.166 eV.

With the second sampling of k the same atoms gave this.

```
   1 F= -.24870874E+04 E0= -.24870874E+04  d E =-.123442E-33  mag=     1.0000
```

There the difference is −2487.0874 − (−2449.9197) = −37.168 eV. The error bar is √(0.001² + 0.084² + 0.001²), which is rounded to 0.09 eV.

Against the pure elements, with E_F = 0, E_f = −37.166 + (0.006) + (−5.710) − (−50.383) + (−1)(0.577) = 6.94 ± 0.09 eV. It becomes 6.94 + (−3.43) − (0.06) = 3.45 eV when K-rich and 6.94 + (−3.60) − (0.06) = 3.28 eV when K-poor.

##### Charge −1, another start

VASP printed this energy after each step of the relaxation, in eV, and then these last iterations.

```
   1 F= -.24859947E+04 E0= -.24859947E+04  d E =-.688539E-43  mag=     1.0000
   1 F= -.24860091E+04 E0= -.24860091E+04  d E =-.248601E+04  mag=     0.9999
   2 F= -.24865997E+04 E0= -.24865997E+04  d E =-.248660E+04  mag=     1.0000
   3 F= -.24866816E+04 E0= -.24866816E+04  d E =-.248668E+04  mag=     1.0000
   4 F= -.24868822E+04 E0= -.24868822E+04  d E =-.248688E+04  mag=     1.0000
   5 F= -.24869214E+04 E0= -.24869214E+04  d E =-.248692E+04  mag=     1.0000
   6 F= -.24869721E+04 E0= -.24869721E+04  d E =-.248697E+04  mag=     1.0000
   7 F= -.24869754E+04 E0= -.24869754E+04  d E =-.248698E+04  mag=     1.0000
   8 F= -.24869992E+04 E0= -.24869992E+04  d E =-.248700E+04  mag=     1.0000
   9 F= -.24870032E+04 E0= -.24870032E+04  d E =-.248700E+04  mag=     1.0000
  10 F= -.24870115E+04 E0= -.24870115E+04  d E =-.248701E+04  mag=     1.0000
  11 F= -.24870123E+04 E0= -.24870123E+04  d E =-.248701E+04  mag=     1.0000
  12 F= -.24870167E+04 E0= -.24870167E+04  d E =-.248702E+04  mag=     1.0000
  13 F= -.24870169E+04 E0= -.24870169E+04  d E =-.248702E+04  mag=     1.0000
  14 F= -.24870193E+04 E0= -.24870193E+04  d E =-.248702E+04  mag=     1.0000
  15 F= -.24870192E+04 E0= -.24870192E+04  d E =-.248702E+04  mag=     1.0000
  16 F= -.24870204E+04 E0= -.24870204E+04  d E =-.248702E+04  mag=     1.0000
  17 F= -.24870197E+04 E0= -.24870197E+04  d E =-.248702E+04  mag=     1.0000
  18 F= -.24870205E+04 E0= -.24870205E+04  d E =-.248702E+04  mag=     1.0000
   1 F= -.24870201E+04 E0= -.24870201E+04  d E =-.769619E-21  mag=     1.0000

       N       E                     dE             d eps       ncg     rms          rms(c)
...
DAV:   4    -0.248702452720E+04    0.82377E-02   -0.15498E-01  2416   0.856E-01    0.478E-01
DAV:   5    -0.248702210138E+04    0.24258E-02   -0.29075E-02  2384   0.327E-01    0.247E-01
DAV:   6    -0.248702119766E+04    0.90372E-03   -0.60337E-03  1880   0.138E-01    0.142E-01
DAV:   7    -0.248702048135E+04    0.71631E-03   -0.87960E-04  1376   0.108E-01    0.727E-02
DAV:   8    -0.248702002884E+04    0.45252E-03   -0.32540E-03  2016   0.187E-01    0.461E-02
DAV:   9    -0.248702010696E+04   -0.78124E-04   -0.12731E-03  1704   0.588E-02
   1 F= -.24870201E+04 E0= -.24870201E+04  d E =-.769619E-21  mag=     1.0000

  free  energy   TOTEN  =     -2487.02010696 eV
  energy  without entropy=    -2487.02010696  energy(sigma->0) =    -2487.02010696
```

It has 1 electron more than the nominal charges would give. It started from the perfect crystal's positions, with the bonds round one or two ions bent to hold the extra charge, slightly shaken. In 20 steps F fell by 1.03 eV, E0 ended at −2487.0201 eV, and the largest force ended at 0.054 eV/Å. The cell's moment is 1.00 μB. The relaxation and the second sampling of k took 72 min of wall time on 16 CPU cores.

Its atoms are O 1 to 72, K 73 to 79, Rb 80 to 87, Ta 88 to 111 and Au 112 to 120. These are the relaxed atoms nearest to the defect, and any others that moved far or hold much spin, with the moments that VASP found in their spheres.

| Atom | From the defect (Å) | Offset x, y, z (Å) | Moved (Å) | Moment (μB) |
|---|---|---|---|---|
| Au112 (the defect's) | 0.00 | 0.00 0.00 0.00 | 1.09 | 0.37 |
| O2 | 2.23 | 0.29 2.21 0.08 | 0.45 | 0.10 |
| O5 | 2.65 | −0.43 −1.94 −1.75 | 0.17 | 0.07 |
| Au113 | 2.79 | −1.28 −0.13 −2.47 | 0.06 | 0.05 |
| O10 | 3.27 | −2.58 −2.00 0.21 | 0.07 | 0.01 |
| O15 | 3.38 | −0.14 −3.24 0.93 | 0.03 | 0.01 |
| O1 | 3.39 | 2.25 −1.79 1.81 | 0.07 | 0.01 |
| Rb87 | 3.42 | 2.76 1.36 1.51 | 0.35 | 0.01 |
| O11 | 3.49 | −3.24 0.77 1.05 | 0.33 | 0.00 |
| Ta89 | 3.51 | −1.35 −3.21 −0.48 | 0.07 | 0.00 |
| Rb84 | 3.59 | −1.27 2.32 2.43 | 0.37 | 0.00 |
| O33 | 3.60 | 2.25 −2.54 −1.20 | 0.04 | 0.00 |
| Ta100 | 3.72 | 0.97 3.42 −1.10 | 0.20 | 0.03 |
| O42 | 3.74 | −0.32 0.13 3.72 | 0.06 | 0.00 |

VASP's levels round the last filled one were these, in eV.

```
 spin component 1
 k-point     1 :       0.2300    0.2700    0.2920
  band No.  band energies     occupation
    446       0.3038      1.00000
    447       0.6849      1.00000
    448       0.8975      1.00000
    449       1.0043      1.00000
    450       1.0268      1.00000
    451       2.4023      1.00000
    452       3.5141      0.00000
    453       3.5758      0.00000
    454       3.6773      0.00000
    455       3.7404      0.00000
    456       3.8150      0.00000
    457       3.8225      0.00000
 spin component 2
 k-point     1 :       0.2300    0.2700    0.2920
  band No.  band energies     occupation
    445       0.3237      1.00000
    446       0.3717      1.00000
    447       0.6851      1.00000
    448       0.9689      1.00000
    449       1.0165      1.00000
    450       1.1709      1.00000
    451       3.1622      0.00000
    452       3.5169      0.00000
    453       3.5877      0.00000
    454       3.6795      0.00000
    455       3.7547      0.00000
    456       3.8246      0.00000
```

The mean potential at the atoms differs from the perfect cell's so that −0.071 eV is added to each, and the perfect cell's highest filled level, 0.980 eV, is taken away. The shares are from VASP's projections on the atoms.

| Spin | Band | Level (eV) | Filling | Atoms spanned | Largest shares |
|---|---|---|---|---|---|
| up | 451 | 1.35 | 1.00 | 4 | Au112 47%, Au113 11%, O2 9% |
| up | 452 | 2.46 | 0.00 | 15.4 | Ta108 15%, Ta106 11%, Ta111 10% |
| down | 450 | 0.12 | 1.00 | 4.4 | Au113 35%, Au112 31%, Au115 7% |
| down | 451 | 2.11 | 0.00 | 4.7 | Au112 43%, Au113 10%, O2 8% |

VASP's potentials at the atoms were these, in eV.

```
       1 -76.8600       2 -77.2058       3 -77.5502       4 -77.3069       5 -77.7050
       6 -77.2083       7 -76.8636       8 -77.5910       9 -77.4156      10 -77.3725
      11 -76.5768      12 -77.2699      13 -77.4128      14 -76.5408      15 -77.3617
      16 -77.3453      17 -76.8670      18 -77.4716      19 -77.5980      20 -77.1020
      21 -77.4030      22 -77.2422      23 -76.7561      24 -76.7823      25 -77.5899
      26 -77.7584      27 -77.4617      28 -77.7030      29 -77.3204      30 -76.9711
      31 -77.2584      32 -76.9834      33 -77.4682      34 -77.7636      35 -77.7396
      36 -77.7565      37 -76.8736      38 -76.7808      39 -77.4841      40 -77.3071
      41 -77.6492      42 -77.1873      43 -76.9282      44 -77.5810      45 -77.3934
      46 -77.3411      47 -76.5137      48 -77.4503      49 -77.4023      50 -76.5668
      51 -77.4650      52 -77.3165      53 -76.8952      54 -77.5747      55 -77.5812
      56 -77.1879      57 -77.5319      58 -77.3285      59 -76.8481      60 -76.8274
      61 -77.8277      62 -77.7910      63 -77.5069      64 -77.7986      65 -77.2604
      66 -76.9600      67 -77.3112      68 -76.9406      69 -77.4875      70 -77.7483
      71 -77.7811      72 -77.6599      73 -14.4470      74 -14.5398      75 -14.5839
      76 -14.4655      77 -14.6809      78 -14.5612      79 -14.4554      80 -15.2390
      81 -14.8289      82 -14.8396      83 -15.1753      84 -14.9711      85 -14.9183
      86 -15.0119      87 -15.0422      88 -47.5619      89 -47.8481      90 -47.9012
      91 -47.3415      92 -47.3300      93 -47.8230      94 -48.0506      95 -47.6253
      96 -48.1483      97 -48.1390      98 -47.8616      99 -48.0605     100 -47.6593
     101 -47.9016     102 -47.8692     103 -47.3267     104 -47.3645     105 -47.8784
     106 -48.1605     107 -47.5041     108 -48.2162     109 -48.1060     110 -47.8625
     111 -48.1959     112 -75.1381     113 -76.0993     114 -76.1812     115 -76.2490
     116 -76.2752     117 -76.2412     118 -76.2277     119 -76.2589     120 -76.2394
```

The point-charge model gives +0.119 eV for the images. Beyond 4.97 Å the 86 far atoms' potentials differ from the model's by −0.103 V, with a scatter of 0.043 V. So E_corr = 0.119 − (−1)(−0.103) = +0.016 eV.

E_defect − E_perfect = −2487.0201 − (−2449.9307) = −37.089 eV.

With the second sampling of k the same atoms gave this.

```
   1 F= -.24870038E+04 E0= -.24870038E+04  d E =-.101450E-14  mag=     1.0000
```

There the difference is −2487.0038 − (−2449.9197) = −37.084 eV. The error bar is √(0.005² + 0.043² + 0.001²), which is rounded to 0.04 eV.

Against the pure elements, with E_F = 0, E_f = −37.089 + (0.016) + (−5.710) − (−50.383) + (−1)(0.577) = 7.02 ± 0.04 eV. It becomes 7.02 + (−3.43) − (0.06) = 3.53 eV when K-rich and 7.02 + (−3.60) − (0.06) = 3.37 eV when K-poor. The first start shown for this charge has a formation energy lower by 0.088 eV, and that one counts.

##### Charge −2

VASP printed this energy after each step of the relaxation, in eV, and then these last iterations.

```
   1 F= -.24811247E+04 E0= -.24811244E+04  d E =-.759202E-03  mag=    -0.0030
   1 F= -.24830534E+04 E0= -.24830534E+04  d E =-.248305E+04  mag=    -0.0000
   2 F= -.24837235E+04 E0= -.24837235E+04  d E =-.248372E+04  mag=     0.0000
   3 F= -.24840581E+04 E0= -.24840581E+04  d E =-.248406E+04  mag=    -0.0000
   4 F= -.24841174E+04 E0= -.24841174E+04  d E =-.248412E+04  mag=     0.0000
   5 F= -.24841888E+04 E0= -.24841888E+04  d E =-.248419E+04  mag=     0.0000
   6 F= -.24842024E+04 E0= -.24842024E+04  d E =-.248420E+04  mag=     0.0000
   7 F= -.24843390E+04 E0= -.24843390E+04  d E =-.248434E+04  mag=    -0.0000
   8 F= -.24843212E+04 E0= -.24843212E+04  d E =-.248432E+04  mag=     0.0000
   9 F= -.24843816E+04 E0= -.24843816E+04  d E =-.248438E+04  mag=    -0.0000
  10 F= -.24843804E+04 E0= -.24843804E+04  d E =-.248438E+04  mag=     0.0000
  11 F= -.24844837E+04 E0= -.24844837E+04  d E =-.248448E+04  mag=    -0.0000
  12 F= -.24844999E+04 E0= -.24844999E+04  d E =-.248450E+04  mag=     0.0000
  13 F= -.24845610E+04 E0= -.24845610E+04  d E =-.248456E+04  mag=    -0.0000
  14 F= -.24845634E+04 E0= -.24845634E+04  d E =-.248456E+04  mag=    -0.0000
  15 F= -.24846115E+04 E0= -.24846115E+04  d E =-.248461E+04  mag=    -0.0000
  16 F= -.24846220E+04 E0= -.24846220E+04  d E =-.248462E+04  mag=    -0.0000
  17 F= -.24846619E+04 E0= -.24846619E+04  d E =-.248466E+04  mag=    -0.0000
  18 F= -.24846694E+04 E0= -.24846694E+04  d E =-.248467E+04  mag=     0.0000
  19 F= -.24846966E+04 E0= -.24846966E+04  d E =-.248470E+04  mag=    -0.0000
  20 F= -.24847026E+04 E0= -.24847026E+04  d E =-.248470E+04  mag=     0.0000
  21 F= -.24847192E+04 E0= -.24847192E+04  d E =-.248472E+04  mag=     0.0000
  22 F= -.24847349E+04 E0= -.24847349E+04  d E =-.248473E+04  mag=     0.0000
  23 F= -.24847552E+04 E0= -.24847552E+04  d E =-.248476E+04  mag=    -0.0000
  24 F= -.24847544E+04 E0= -.24847544E+04  d E =-.248475E+04  mag=     0.0000
  25 F= -.24847481E+04 E0= -.24847481E+04  d E =-.248475E+04  mag=    -0.0000
  26 F= -.24848268E+04 E0= -.24848268E+04  d E =-.248483E+04  mag=     0.0000
  27 F= -.24849078E+04 E0= -.24849078E+04  d E =-.248491E+04  mag=     0.0000
  28 F= -.24849390E+04 E0= -.24849390E+04  d E =-.248494E+04  mag=     0.0000
  29 F= -.24849490E+04 E0= -.24849490E+04  d E =-.248495E+04  mag=    -0.0000
  30 F= -.24849523E+04 E0= -.24849523E+04  d E =-.248495E+04  mag=     0.0000
  31 F= -.24849736E+04 E0= -.24849736E+04  d E =-.248497E+04  mag=     0.0000
  32 F= -.24849815E+04 E0= -.24849815E+04  d E =-.248498E+04  mag=     0.0000
  33 F= -.24849863E+04 E0= -.24849863E+04  d E =-.248499E+04  mag=     0.0000
  34 F= -.24849886E+04 E0= -.24849886E+04  d E =-.248499E+04  mag=     0.0000
  35 F= -.24849907E+04 E0= -.24849907E+04  d E =-.248499E+04  mag=     0.0000
  36 F= -.24849914E+04 E0= -.24849914E+04  d E =-.248499E+04  mag=     0.0000
   1 F= -.24849919E+04 E0= -.24849919E+04  d E =-.413491E-31  mag=    -0.0000

       N       E                     dE             d eps       ncg     rms          rms(c)
DAV:   1    -0.248509899500E+04   -0.24851E+04   -0.51854E+00  1904   0.418E+00    0.158E+00
DAV:   2    -0.248502569128E+04    0.73304E-01   -0.37416E-01  1888   0.121E+00    0.101E+00
DAV:   3    -0.248499449325E+04    0.31198E-01   -0.11279E-01  2320   0.781E-01    0.513E-01
DAV:   4    -0.248499310732E+04    0.13859E-02   -0.49221E-02  2000   0.417E-01    0.307E-01
DAV:   5    -0.248499204087E+04    0.10664E-02   -0.10833E-02  1920   0.201E-01    0.148E-01
DAV:   6    -0.248499193084E+04    0.11004E-03   -0.19534E-03  1696   0.824E-02
   1 F= -.24849919E+04 E0= -.24849919E+04  d E =-.413491E-31  mag=    -0.0000

  free  energy   TOTEN  =     -2484.99193084 eV
  energy  without entropy=    -2484.99193084  energy(sigma->0) =    -2484.99193084
```

It has 2 electrons more than the nominal charges would give. It started from the perfect crystal's positions, with the bonds round one or two ions bent to hold the extra charge, slightly shaken. In 38 steps F fell by 3.87 eV, E0 ended at −2484.9919 eV, and the largest force ended at 0.038 eV/Å. The cell's moment is 0.00 μB. The relaxation and the second sampling of k took 101 min of wall time on 16 CPU cores.

Its atoms are O 1 to 72, K 73 to 79, Rb 80 to 87, Ta 88 to 111 and Au 112 to 120. These are the relaxed atoms nearest to the defect, and any others that moved far or hold much spin, with the moments that VASP found in their spheres.

| Atom | From the defect (Å) | Offset x, y, z (Å) | Moved (Å) | Moment (μB) |
|---|---|---|---|---|
| Au112 (the defect's) | 0.00 | 0.00 0.00 0.00 | 1.20 | 0.00 |
| O1 | 2.17 | 1.18 −1.24 1.34 | 0.09 | 0.00 |
| Au113 | 2.53 | −0.94 1.18 −2.04 | 1.80 | 0.00 |
| O5 | 2.95 | −1.42 −1.45 −2.14 | 0.19 | 0.00 |
| O15 | 3.02 | −1.15 −2.75 0.49 | 0.08 | 0.00 |
| O33 | 3.02 | 1.29 −2.13 −1.70 | 0.16 | 0.00 |
| Rb87 | 3.15 | 1.99 2.14 1.16 | 0.22 | 0.00 |
| O2 | 3.19 | −0.65 3.12 0.11 | 0.95 | 0.00 |
| Ta98 | 3.30 | 2.44 −2.21 −0.11 | 0.10 | 0.00 |
| O66 | 3.39 | 3.35 −0.42 −0.35 | 0.10 | 0.00 |
| K79 | 3.43 | 2.25 0.52 −2.53 | 0.05 | 0.00 |
| O42 | 3.58 | −1.30 0.66 3.27 | 0.07 | 0.00 |
| Ta89 | 3.67 | −2.35 −2.66 −0.94 | 0.06 | 0.00 |
| Ta104 | 3.76 | 0.09 −3.20 1.98 | 0.08 | 0.00 |
| Rb84 | 4.25 | −2.39 2.81 2.10 | 0.52 | 0.00 |
| O11 | 4.48 | −4.24 1.32 0.60 | 0.34 | 0.00 |
| O4 | 5.03 | 3.71 −3.23 −1.02 | 0.33 | 0.00 |

These pairs are much closer than any of their kind in the perfect crystal: Au–Ta at 2.88 Å.

VASP's levels round the last filled one were these, in eV. The second spin's were the same.

```
 spin component 1
 k-point     1 :       0.2300    0.2700    0.2920
  band No.  band energies     occupation
    446       0.4927      1.00000
    447       0.5213      1.00000
    448       0.6360      1.00000
    449       0.9445      1.00000
    450       0.9808      1.00000
    451       1.3738      1.00000
    452       3.5226      0.00000
    453       3.6388      0.00000
    454       3.6939      0.00000
    455       3.7692      0.00000
    456       3.7962      0.00000
    457       3.8615      0.00000
```

The mean potential at the atoms differs from the perfect cell's so that −0.089 eV is added to each, and the perfect cell's highest filled level, 0.980 eV, is taken away. The shares are from VASP's projections on the atoms.

| Band | Level (eV) | Filling | Atoms spanned | Largest shares |
|---|---|---|---|---|
| 451 | 0.31 | 1.00 | 7 | Au113 29%, O2 16%, Au112 13% |
| 452 | 2.45 | 0.00 | 11.6 | Ta108 17%, Ta111 13%, Ta106 13% |

VASP's potentials at the atoms were these, in eV.

```
       1 -77.1108       2 -76.3132       3 -77.4611       4 -77.2654       5 -77.1428
       6 -77.2497       7 -76.9196       8 -77.1214       9 -77.4575      10 -77.4028
      11 -76.6052      12 -77.1119      13 -77.2331      14 -76.6199      15 -77.3523
      16 -77.2996      17 -76.8988      18 -77.4493      19 -77.6230      20 -77.0073
      21 -77.3277      22 -77.2672      23 -76.7566      24 -76.8521      25 -77.6217
      26 -77.7689      27 -77.3596      28 -77.6999      29 -77.1778      30 -77.0340
      31 -77.2952      32 -77.0317      33 -77.4133      34 -77.4970      35 -77.6322
      36 -77.7034      37 -76.9329      38 -76.8218      39 -77.4922      40 -77.3661
      41 -77.6758      42 -77.1979      43 -76.9559      44 -77.6298      45 -77.4251
      46 -77.3492      47 -76.6010      48 -77.4645      49 -77.4348      50 -76.6158
      51 -77.4298      52 -77.3666      53 -76.9526      54 -77.5508      55 -77.5850
      56 -77.1276      57 -77.5153      58 -77.3385      59 -76.8594      60 -76.8507
      61 -77.7043      62 -77.8170      63 -77.5415      64 -77.7571      65 -77.2774
      66 -77.0085      67 -77.2394      68 -77.0251      69 -77.5206      70 -77.7908
      71 -77.8185      72 -77.7161      73 -14.5497      74 -14.5731      75 -14.6758
      76 -14.5516      77 -14.7670      78 -14.6687      79 -14.3303      80 -15.3855
      81 -14.8232      82 -14.8736      83 -15.2965      84 -14.7904      85 -15.0029
      86 -15.0900      87 -14.8756      88 -47.5711      89 -47.7747      90 -47.9124
      91 -47.3834      92 -47.3745      93 -47.8436      94 -48.0045      95 -47.6437
      96 -48.0982      97 -47.9485      98 -47.8551      99 -47.9092     100 -47.4728
     101 -47.8646     102 -47.9030     103 -47.3888     104 -47.4303     105 -47.8887
     106 -48.1250     107 -47.4903     108 -48.2195     109 -48.1240     110 -47.8958
     111 -48.2244     112 -75.3715     113 -75.5884     114 -76.1078     115 -76.1868
     116 -76.3390     117 -76.3053     118 -76.2731     119 -76.2714     120 -76.3079
```

The point-charge model gives +0.478 eV for the images. Beyond 4.97 Å the 83 far atoms' potentials differ from the model's by −0.135 V, with a scatter of 0.086 V. So E_corr = 0.478 − (−2)(−0.135) = +0.208 eV.

E_defect − E_perfect = −2484.9919 − (−2449.9307) = −35.061 eV.

With the second sampling of k the same atoms gave this.

```
   1 F= -.24849755E+04 E0= -.24849755E+04  d E =-.764099E-13  mag=     0.0000
```

There the difference is −2484.9755 − (−2449.9197) = −35.056 eV. The error bar is √(0.005² + 0.172² + 0.001²), which is rounded to 0.17 eV.

Against the pure elements, with E_F = 0, E_f = −35.061 + (0.208) + (−5.710) − (−50.383) + (−2)(0.577) = 8.67 ± 0.17 eV. It becomes 8.67 + (−3.43) − (0.06) = 5.18 eV when K-rich and 8.67 + (−3.60) − (0.06) = 5.01 eV when K-poor.

Another start, from the atoms of charge −1, ended at nearly the same energy, in 42 min of wall time on 16 CPU cores.

```
1 F= -.24849906E+04 E0= -.24849906E+04  d E =-.836613E-28
```

##### Its transition levels

Its lowest states cross where E_F = (8.67 − (4.38))/2 = 2.14 eV, from 0 to −2.

#### The Au-on-Rb antisite, on site Rb2

##### Charge 0

VASP printed this energy after each step of the relaxation, in eV, and then these last iterations.

```
   1 F= -.24821507E+04 E0= -.24821507E+04  d E =-.126234E-17
   1 F= -.24821348E+04 E0= -.24821348E+04  d E =-.248213E+04
   2 F= -.24823262E+04 E0= -.24823262E+04  d E =-.248233E+04
   3 F= -.24823145E+04 E0= -.24823145E+04  d E =-.248231E+04
   4 F= -.24823616E+04 E0= -.24823616E+04  d E =-.248236E+04
   5 F= -.24823574E+04 E0= -.24823574E+04  d E =-.248236E+04
   6 F= -.24823694E+04 E0= -.24823694E+04  d E =-.248237E+04
   7 F= -.24823679E+04 E0= -.24823679E+04  d E =-.248237E+04
   8 F= -.24823712E+04 E0= -.24823712E+04  d E =-.248237E+04
   9 F= -.24823706E+04 E0= -.24823706E+04  d E =-.248237E+04
  10 F= -.24823717E+04 E0= -.24823717E+04  d E =-.248237E+04
   1 F= -.24823716E+04 E0= -.24823716E+04  d E =-.280854E-14

       N       E                     dE             d eps       ncg     rms          rms(c)
...
DAV:   2    -0.248241466346E+04    0.48652E-01   -0.36845E-01   960   0.125E+00    0.975E-01
DAV:   3    -0.248238065374E+04    0.34010E-01   -0.59306E-02  1200   0.748E-01    0.547E-01
DAV:   4    -0.248237342997E+04    0.72238E-02   -0.94255E-02  1216   0.730E-01    0.351E-01
DAV:   5    -0.248237250451E+04    0.92547E-03   -0.18208E-02  1112   0.248E-01    0.231E-01
DAV:   6    -0.248237178903E+04    0.71547E-03   -0.76808E-03   856   0.147E-01    0.108E-01
DAV:   7    -0.248237162524E+04    0.16379E-03   -0.60086E-04   528   0.652E-02
   1 F= -.24823716E+04 E0= -.24823716E+04  d E =-.280854E-14

  free  energy   TOTEN  =     -2482.37162524 eV
  energy  without entropy=    -2482.37162524  energy(sigma->0) =    -2482.37162524
```

At this charge every ion could keep its nominal one. It started from PET-MAD's structure, slightly shaken. In 12 steps F fell by 0.22 eV, E0 ended at −2482.3716 eV, and the largest force ended at 0.038 eV/Å. Its electrons are even in number, and this run had no unpaired spins. The relaxation and the second sampling of k took 26 min of wall time on 16 CPU cores.

Its atoms are O 1 to 72, K 73 to 80, Rb 81 to 87, Ta 88 to 111 and Au 112 to 120. These are the relaxed atoms nearest to the defect, and any others that moved far.

| Atom | From the defect (Å) | Offset x, y, z (Å) | Moved (Å) |
|---|---|---|---|
| Au112 (the defect's) | 0.00 | 0.00 0.00 0.00 | 1.17 |
| O11 | 2.03 | −0.32 −0.52 1.93 | 0.48 |
| O8 | 2.12 | 0.55 0.11 −2.05 | 0.28 |
| Au113 | 2.69 | 1.70 −1.60 −1.33 | 0.09 |
| Ta91 | 3.44 | −0.84 −2.24 2.47 | 0.13 |
| O26 | 3.52 | −1.41 −1.88 −2.62 | 0.04 |
| O3 | 3.56 | 2.78 1.66 −1.48 | 0.06 |
| O30 | 3.56 | −2.30 −2.44 1.20 | 0.10 |
| O12 | 3.57 | −1.94 2.95 −0.59 | 0.03 |
| O10 | 3.58 | 0.39 −3.29 1.35 | 0.05 |
| O28 | 3.62 | −1.98 0.98 −2.87 | 0.07 |
| K76 | 3.72 | −3.34 −1.37 −0.92 | 0.04 |
| O2 | 3.73 | 3.53 0.40 1.13 | 0.15 |
| Ta97 | 3.75 | 1.60 1.74 −2.91 | 0.07 |

VASP's levels round the last filled one were these, in eV.

```
 k-point     1 :       0.2300    0.2700    0.2920
  band No.  band energies     occupation
    445       0.2008      2.00000
    446       0.2762      2.00000
    447       0.7122      2.00000
    448       0.9625      2.00000
    449       1.0318      2.00000
    450       1.1612      2.00000
    451       3.5206      0.00000
    452       3.5903      0.00000
    453       3.6710      0.00000
    454       3.7170      0.00000
    455       3.7604      0.00000
    456       3.8187      0.00000
```

The mean potential at the atoms differs from the perfect cell's so that −0.054 eV is added to each, and the perfect cell's highest filled level, 0.980 eV, is taken away. The shares are from VASP's projections on the atoms.

| Band | Level (eV) | Filling | Atoms spanned | Largest shares |
|---|---|---|---|---|
| 450 | 0.13 | 1.00 | 4.8 | Au113 38%, Au116 16%, Au112 16% |
| 451 | 2.49 | 0.00 | 16.5 | Ta108 12%, Ta111 10%, Ta106 10% |

E_defect − E_perfect = −2482.3716 − (−2449.9307) = −32.441 eV.

With the second sampling of k the same atoms gave this.

```
   1 F= -.24823732E+04 E0= -.24823732E+04  d E =-.184903E-50
```

There the difference is −2482.3732 − (−2449.9197) = −32.454 eV. The error bar is √(0.013² + 0.001²), which is rounded to 0.01 eV.

Against the pure elements, with E_F = 0, E_f = −32.441 + (−13.638) − (−50.383) = 4.30 ± 0.01 eV. It becomes 4.30 + (−2.97) − (0.06) = 1.27 eV when K-rich and 4.30 + (−3.06) − (0.06) = 1.19 eV when K-poor.

##### Charge −1

VASP printed this energy after each step of the relaxation, in eV, and then these last iterations.

```
   1 F= -.24782426E+04 E0= -.24782426E+04  d E =-.199747E-16  mag=     1.0000
   1 F= -.24783010E+04 E0= -.24783010E+04  d E =-.247830E+04  mag=     0.9995
   2 F= -.24789202E+04 E0= -.24789202E+04  d E =-.247892E+04  mag=     0.9995
   3 F= -.24791132E+04 E0= -.24791132E+04  d E =-.247911E+04  mag=     1.0000
   4 F= -.24791849E+04 E0= -.24791849E+04  d E =-.247918E+04  mag=     0.9995
   5 F= -.24792064E+04 E0= -.24792064E+04  d E =-.247921E+04  mag=     1.0000
   6 F= -.24792351E+04 E0= -.24792351E+04  d E =-.247924E+04  mag=     0.9998
   7 F= -.24792448E+04 E0= -.24792448E+04  d E =-.247924E+04  mag=     1.0000
   8 F= -.24792524E+04 E0= -.24792524E+04  d E =-.247925E+04  mag=     1.0000
   9 F= -.24792563E+04 E0= -.24792563E+04  d E =-.247926E+04  mag=     0.9999
  10 F= -.24792585E+04 E0= -.24792585E+04  d E =-.247926E+04  mag=     0.9998
  11 F= -.24792595E+04 E0= -.24792595E+04  d E =-.247926E+04  mag=     1.0001
  12 F= -.24792599E+04 E0= -.24792599E+04  d E =-.247926E+04  mag=     0.9999
  13 F= -.24792602E+04 E0= -.24792602E+04  d E =-.247926E+04  mag=     1.0001
   1 F= -.24792605E+04 E0= -.24792605E+04  d E =-.205706E-36  mag=     1.0000

       N       E                     dE             d eps       ncg     rms          rms(c)
...
DAV:   4    -0.247926306831E+04    0.63482E-02   -0.58007E-02  2392   0.573E-01    0.287E-01
DAV:   5    -0.247926203320E+04    0.10351E-02   -0.11624E-02  2184   0.204E-01    0.181E-01
DAV:   6    -0.247926121835E+04    0.81485E-03   -0.27211E-03  1736   0.975E-02    0.979E-02
DAV:   7    -0.247926079683E+04    0.42152E-03   -0.62133E-04  1208   0.786E-02    0.507E-02
DAV:   8    -0.247926045751E+04    0.33932E-03   -0.18270E-03  1704   0.145E-01    0.419E-02
DAV:   9    -0.247926052883E+04   -0.71316E-04   -0.12123E-03  1576   0.592E-02
   1 F= -.24792605E+04 E0= -.24792605E+04  d E =-.205706E-36  mag=     1.0000

  free  energy   TOTEN  =     -2479.26052883 eV
  energy  without entropy=    -2479.26052883  energy(sigma->0) =    -2479.26052883
```

It has 1 electron more than the nominal charges would give. It started from the perfect crystal's positions, with the bonds round one or two ions bent to hold the extra charge, slightly shaken. In 15 steps F fell by 1.02 eV, E0 ended at −2479.2605 eV, and the largest force ended at 0.034 eV/Å. The cell's moment is 1.00 μB. The relaxation and the second sampling of k took 110 min of wall time on 16 CPU cores.

Its atoms are O 1 to 72, K 73 to 80, Rb 81 to 87, Ta 88 to 111 and Au 112 to 120. These are the relaxed atoms nearest to the defect, and any others that moved far or hold much spin, with the moments that VASP found in their spheres.

| Atom | From the defect (Å) | Offset x, y, z (Å) | Moved (Å) | Moment (μB) |
|---|---|---|---|---|
| Au112 (the defect's) | 0.00 | 0.00 0.00 0.00 | 0.98 | 0.35 |
| O11 | 2.23 | −0.14 −0.79 2.08 | 0.20 | 0.10 |
| Au113 | 2.75 | 1.53 −1.65 −1.58 | 0.15 | 0.08 |
| O8 | 2.80 | 0.63 −0.04 −2.73 | 0.13 | 0.08 |
| O7 | 3.41 | 0.43 2.86 1.80 | 0.04 | 0.00 |
| Ta91 | 3.45 | −0.83 −2.47 2.26 | 0.09 | 0.03 |
| O12 | 3.57 | −1.98 2.80 −0.99 | 0.02 | 0.01 |
| O2 | 3.59 | 3.51 0.24 0.68 | 0.17 | 0.01 |
| O30 | 3.60 | −2.30 −2.61 0.95 | 0.07 | 0.00 |
| O10 | 3.64 | 0.35 −3.48 1.03 | 0.03 | 0.00 |
| Rb84 | 3.71 | 1.91 0.99 3.02 | 0.17 | 0.00 |
| O3 | 3.71 | 2.74 1.59 −1.93 | 0.11 | 0.00 |
| K76 | 3.76 | −3.22 −1.51 −1.24 | 0.17 | 0.01 |
| Rb83 | 3.85 | −3.26 0.07 2.06 | 0.33 | 0.00 |

VASP's levels round the last filled one were these, in eV.

```
 spin component 1
 k-point     1 :       0.2300    0.2700    0.2920
  band No.  band energies     occupation
    446       0.4111      1.00000
    447       0.6479      1.00000
    448       0.9351      1.00000
    449       0.9576      1.00000
    450       1.0864      1.00000
    451       2.3812      1.00000
    452       3.5000      0.00000
    453       3.6029      0.00000
    454       3.6652      0.00000
    455       3.7219      0.00000
    456       3.7829      0.00000
    457       3.8314      0.00000
 spin component 2
 k-point     1 :       0.2300    0.2700    0.2920
  band No.  band energies     occupation
    445       0.4100      1.00000
    446       0.4765      1.00000
    447       0.6485      1.00000
    448       0.9512      1.00000
    449       1.0156      1.00000
    450       1.2899      1.00000
    451       3.1300      0.00000
    452       3.5029      0.00000
    453       3.6172      0.00000
    454       3.6668      0.00000
    455       3.7271      0.00000
    456       3.7879      0.00000
```

The mean potential at the atoms differs from the perfect cell's so that −0.056 eV is added to each, and the perfect cell's highest filled level, 0.980 eV, is taken away. The shares are from VASP's projections on the atoms.

| Spin | Band | Level (eV) | Filling | Atoms spanned | Largest shares |
|---|---|---|---|---|---|
| up | 451 | 1.34 | 1.00 | 4.3 | Au112 42%, Au113 17%, O8 9% |
| up | 452 | 2.46 | 0.00 | 13.6 | Ta111 15%, Ta108 12%, Ta109 11% |
| down | 450 | 0.25 | 1.00 | 4.1 | Au113 35%, Au112 33%, Au116 10% |
| down | 451 | 2.09 | 0.00 | 4.6 | Au112 42%, Au113 14%, O11 8% |

VASP's potentials at the atoms were these, in eV.

```
       1 -76.8015       2 -76.7908       3 -77.5057       4 -77.3023       5 -77.4846
       6 -77.1897       7 -76.9136       8 -77.5388       9 -77.3979      10 -77.3797
      11 -77.0658      12 -77.3858      13 -77.2763      14 -76.6061      15 -77.3991
      16 -77.2960      17 -76.9144      18 -77.4837      19 -77.5506      20 -77.1665
      21 -77.4414      22 -77.3020      23 -76.8502      24 -76.8060      25 -77.6524
      26 -77.7292      27 -77.3911      28 -77.6975      29 -77.1868      30 -77.0455
      31 -77.3113      32 -77.0067      33 -77.4710      34 -77.6780      35 -77.6552
      36 -77.6471      37 -76.9076      38 -76.8021      39 -77.5113      40 -77.3440
      41 -77.6597      42 -77.2256      43 -76.9466      44 -77.5791      45 -77.4881
      46 -77.3638      47 -76.5857      48 -77.4614      49 -77.4557      50 -76.5778
      51 -77.4413      52 -77.3898      53 -76.9698      54 -77.6171      55 -77.6885
      56 -77.2080      57 -77.5358      58 -77.3366      59 -76.7787      60 -76.8908
      61 -77.7389      62 -77.8226      63 -77.5177      64 -77.8001      65 -77.3199
      66 -76.9179      67 -77.3170      68 -76.9806      69 -77.5467      70 -77.7898
      71 -77.8296      72 -77.7724      73 -14.5967      74 -14.5598      75 -14.5516
      76 -14.4769      77 -14.5294      78 -14.5701      79 -14.5460      80 -14.5413
      81 -15.2865      82 -14.8891      83 -15.1250      84 -15.1722      85 -14.9505
      86 -14.9055      87 -15.2205      88 -47.5807      89 -47.9183      90 -47.8910
      91 -47.5601      92 -47.3842      93 -47.8525      94 -48.1076      95 -47.5791
      96 -48.0918      97 -48.0575      98 -47.8405      99 -48.1071     100 -47.6076
     101 -47.9261     102 -47.9488     103 -47.3371     104 -47.3164     105 -47.8816
     106 -48.1672     107 -47.6298     108 -48.2416     109 -48.1554     110 -47.8937
     111 -48.2410     112 -75.0581     113 -75.8791     114 -76.1679     115 -76.2430
     116 -76.2362     117 -76.2571     118 -76.2808     119 -76.2795     120 -76.2744
```

The point-charge model gives +0.119 eV for the images. Beyond 4.97 Å the 85 far atoms' potentials differ from the model's by −0.088 V, with a scatter of 0.043 V. So E_corr = 0.119 − (−1)(−0.088) = +0.031 eV.

E_defect − E_perfect = −2479.2605 − (−2449.9307) = −29.330 eV.

With the second sampling of k the same atoms gave this.

```
   1 F= -.24792672E+04 E0= -.24792672E+04  d E =-.153254E-16  mag=     1.0000
```

There the difference is −2479.2672 − (−2449.9197) = −29.347 eV. The error bar is √(0.018² + 0.043² + 0.000²), which is rounded to 0.05 eV.

Against the pure elements, with E_F = 0, E_f = −29.330 + (0.031) + (−13.638) − (−50.383) + (−1)(0.577) = 6.87 ± 0.05 eV. It becomes 6.87 + (−2.97) − (0.06) = 3.84 eV when K-rich and 6.87 + (−3.06) − (0.06) = 3.75 eV when K-poor.

##### Charge −1, another start, from the atoms of charge −2

VASP printed this energy after each step of the relaxation, in eV, and then these last iterations.

```
   1 F= -.24784256E+04 E0= -.24784223E+04  d E =-.669935E-02  mag=     1.0025
   1 F= -.24784696E+04 E0= -.24784696E+04  d E =-.247847E+04  mag=     1.0000
   2 F= -.24788637E+04 E0= -.24788637E+04  d E =-.247886E+04  mag=     1.0000
   3 F= -.24788687E+04 E0= -.24788687E+04  d E =-.247887E+04  mag=     1.0000
   4 F= -.24789811E+04 E0= -.24789811E+04  d E =-.247898E+04  mag=     1.0000
   5 F= -.24789773E+04 E0= -.24789773E+04  d E =-.247898E+04  mag=     1.0000
   6 F= -.24790116E+04 E0= -.24790116E+04  d E =-.247901E+04  mag=     1.0000
   7 F= -.24790102E+04 E0= -.24790102E+04  d E =-.247901E+04  mag=     1.0000
   8 F= -.24790310E+04 E0= -.24790310E+04  d E =-.247903E+04  mag=     1.0000
   9 F= -.24790334E+04 E0= -.24790334E+04  d E =-.247903E+04  mag=     1.0000
  10 F= -.24790477E+04 E0= -.24790477E+04  d E =-.247905E+04  mag=     1.0000
  11 F= -.24790476E+04 E0= -.24790476E+04  d E =-.247905E+04  mag=     1.0000
  12 F= -.24790558E+04 E0= -.24790558E+04  d E =-.247906E+04  mag=     1.0000
  13 F= -.24790562E+04 E0= -.24790562E+04  d E =-.247906E+04  mag=     1.0000
  14 F= -.24790590E+04 E0= -.24790590E+04  d E =-.247906E+04  mag=     1.0000
  15 F= -.24790590E+04 E0= -.24790590E+04  d E =-.247906E+04  mag=     1.0000
  16 F= -.24790605E+04 E0= -.24790605E+04  d E =-.247906E+04  mag=     1.0000
   1 F= -.24790600E+04 E0= -.24790600E+04  d E =-.587335E-11  mag=     1.0000

       N       E                     dE             d eps       ncg     rms          rms(c)
...
DAV:   3    -0.247906639740E+04    0.42264E-01   -0.11304E-01  2192   0.810E-01    0.566E-01
DAV:   4    -0.247906233147E+04    0.40659E-02   -0.72510E-02  2288   0.551E-01    0.343E-01
DAV:   5    -0.247906092032E+04    0.14111E-02   -0.15759E-02  2328   0.250E-01    0.158E-01
DAV:   6    -0.247906052665E+04    0.39367E-03   -0.21547E-03  1800   0.951E-02    0.951E-02
DAV:   7    -0.247906018550E+04    0.34115E-03   -0.58889E-04  1152   0.838E-02    0.474E-02
DAV:   8    -0.247906004557E+04    0.13994E-03   -0.11175E-03  1416   0.966E-02
   1 F= -.24790600E+04 E0= -.24790600E+04  d E =-.587335E-11  mag=     1.0000

  free  energy   TOTEN  =     -2479.06004557 eV
  energy  without entropy=    -2479.06004557  energy(sigma->0) =    -2479.06004557
```

It has 1 electron more than the nominal charges would give. It started from an earlier relaxed structure of charge −2, whose atoms had ended in other places. In 18 steps F fell by 0.63 eV, E0 ended at −2479.0601 eV, and the largest force ended at 0.037 eV/Å. The cell's moment is 1.00 μB. The relaxation and the second sampling of k took 55 min of wall time on 16 CPU cores.

Its atoms are O 1 to 72, K 73 to 80, Rb 81 to 87, Ta 88 to 111 and Au 112 to 120. These are the relaxed atoms nearest to the defect, and any others that moved far or hold much spin, with the moments that VASP found in their spheres.

| Atom | From the defect (Å) | Offset x, y, z (Å) | Moved (Å) | Moment (μB) |
|---|---|---|---|---|
| Au112 (the defect's) | 0.00 | 0.00 0.00 0.00 | 0.91 | 0.11 |
| O12 | 2.11 | −1.10 1.68 −0.63 | 0.09 | 0.03 |
| Au113 | 2.53 | 1.33 −2.14 −0.21 | 1.70 | 0.36 |
| O8 | 2.96 | 1.45 −1.04 −2.36 | 0.17 | 0.09 |
| O11 | 3.10 | 0.91 −1.98 2.20 | 0.19 | 0.12 |
| O7 | 3.11 | 1.30 1.84 2.14 | 0.04 | 0.00 |
| O28 | 3.25 | −1.18 −0.14 −3.03 | 0.20 | 0.00 |
| O34 | 3.32 | 1.16 1.97 −2.41 | 0.15 | 0.00 |
| Ta94 | 3.48 | −2.38 1.13 −2.27 | 0.09 | 0.00 |
| O31 | 3.52 | −3.32 −0.11 −1.16 | 0.14 | 0.00 |
| K76 | 3.60 | −2.40 −2.54 −0.87 | 0.13 | 0.01 |
| Ta99 | 3.65 | 0.03 3.34 −1.47 | 0.09 | 0.00 |
| Rb83 | 3.70 | −2.51 −1.05 2.51 | 0.17 | 0.00 |
| O20 | 3.73 | −3.29 1.23 1.26 | 0.11 | 0.00 |

VASP's levels round the last filled one were these, in eV.

```
 spin component 1
 k-point     1 :       0.2300    0.2700    0.2920
  band No.  band energies     occupation
    446       0.2682      1.00000
    447       0.3536      1.00000
    448       0.6727      1.00000
    449       0.9650      1.00000
    450       0.9991      1.00000
    451       1.7547      1.00000
    452       3.5183      0.00000
    453       3.6580      0.00000
    454       3.6777      0.00000
    455       3.7170      0.00000
    456       3.7808      0.00000
    457       3.8256      0.00000
 spin component 2
 k-point     1 :       0.2300    0.2700    0.2920
  band No.  band energies     occupation
    445       0.2739      1.00000
    446       0.3076      1.00000
    447       0.4492      1.00000
    448       0.6732      1.00000
    449       0.9677      1.00000
    450       1.0122      1.00000
    451       2.4387      0.00000
    452       3.5194      0.00000
    453       3.6688      0.00000
    454       3.6817      0.00000
    455       3.7511      0.00000
    456       3.7974      0.00000
```

The mean potential at the atoms differs from the perfect cell's so that −0.066 eV is added to each, and the perfect cell's highest filled level, 0.980 eV, is taken away. The shares are from VASP's projections on the atoms.

| Spin | Band | Level (eV) | Filling | Atoms spanned | Largest shares |
|---|---|---|---|---|---|
| up | 451 | 0.71 | 1.00 | 4.7 | Au113 40%, Au112 15%, O11 12% |
| up | 452 | 2.47 | 0.00 | 12.2 | Ta111 16%, Ta108 14%, Ta109 11% |
| down | 450 | −0.03 | 1.00 | 5.3 | Au114 35%, Au116 19%, Au115 17% |
| down | 451 | 1.39 | 0.00 | 4.2 | Au113 44%, Au112 14%, O11 10% |

VASP's potentials at the atoms were these, in eV.

```
       1 -76.7549       2 -76.7647       3 -77.4502       4 -77.2487       5 -77.1167
       6 -77.1769       7 -76.9123       8 -77.2550       9 -77.3756      10 -77.5136
      11 -76.9500      12 -77.9679      13 -77.2327      14 -76.6380      15 -77.3748
      16 -77.2844      17 -76.8887      18 -77.5521      19 -77.5547      20 -77.1157
      21 -77.5657      22 -77.2807      23 -76.8627      24 -76.8056      25 -77.6569
      26 -77.6917      27 -77.2865      28 -77.6755      29 -77.0868      30 -77.0624
      31 -77.3334      32 -77.0488      33 -77.4551      34 -77.4836      35 -77.7963
      36 -77.5931      37 -76.9224      38 -76.8463      39 -77.4896      40 -77.3674
      41 -77.6420      42 -77.2495      43 -76.9766      44 -77.5720      45 -77.4592
      46 -77.3578      47 -76.5719      48 -77.4527      49 -77.4471      50 -76.5827
      51 -77.4492      52 -77.3813      53 -77.0517      54 -77.6086      55 -77.6854
      56 -77.1794      57 -77.5300      58 -77.2986      59 -76.7696      60 -76.8794
      61 -77.7433      62 -77.8265      63 -77.5192      64 -77.8002      65 -77.3105
      66 -76.9154      67 -77.3279      68 -76.9554      69 -77.5532      70 -77.7705
      71 -77.8206      72 -77.7664      73 -14.5720      74 -14.5107      75 -14.5351
      76 -14.4834      77 -14.5193      78 -14.6189      79 -14.5185      80 -14.5304
      81 -15.3216      82 -14.8898      83 -15.1802      84 -15.0423      85 -14.9630
      86 -14.8952      87 -15.2008      88 -47.5827      89 -47.8310      90 -47.8669
      91 -47.5226      92 -47.3928      93 -47.8192      94 -48.1293      95 -47.5698
      96 -48.0479      97 -47.9689      98 -47.8150      99 -48.0759     100 -47.5703
     101 -47.9240     102 -47.9545     103 -47.3227     104 -47.3156     105 -47.9224
     106 -48.1531     107 -47.6296     108 -48.2235     109 -48.1359     110 -47.9203
     111 -48.2304     112 -75.5145     113 -75.9372     114 -76.1298     115 -76.3705
     116 -76.1033     117 -76.2366     118 -76.2600     119 -76.2669     120 -76.2619
```

The point-charge model gives +0.119 eV for the images. Beyond 4.97 Å the 84 far atoms' potentials differ from the model's by −0.086 V, with a scatter of 0.059 V. So E_corr = 0.119 − (−1)(−0.086) = +0.033 eV.

E_defect − E_perfect = −2479.0601 − (−2449.9307) = −29.129 eV.

With the second sampling of k the same atoms gave this.

```
   1 F= -.24790946E+04 E0= -.24790946E+04  d E =-.174313E-19  mag=     1.0000
```

There the difference is −2479.0946 − (−2449.9197) = −29.175 eV. The error bar is √(0.046² + 0.059² + 0.001²), which is rounded to 0.08 eV.

Against the pure elements, with E_F = 0, E_f = −29.129 + (0.033) + (−13.638) − (−50.383) + (−1)(0.577) = 7.07 ± 0.08 eV. It becomes 7.07 + (−2.97) − (0.06) = 4.04 eV when K-rich and 7.07 + (−3.06) − (0.06) = 3.96 eV when K-poor. The first start shown for this charge has a formation energy lower by 0.203 eV, and that one counts.

##### Charge −2, from the atoms of charge −1

VASP printed this energy after each step of the relaxation, in eV, and then these last iterations.

```
   1 F= -.24759263E+04 E0= -.24759243E+04  d E =-.384255E-02
   1 F= -.24763391E+04 E0= -.24763391E+04  d E =-.247634E+04
   2 F= -.24765987E+04 E0= -.24765987E+04  d E =-.247660E+04
   3 F= -.24767122E+04 E0= -.24767122E+04  d E =-.247671E+04
   4 F= -.24767906E+04 E0= -.24767906E+04  d E =-.247679E+04
   5 F= -.24768608E+04 E0= -.24768608E+04  d E =-.247686E+04
   6 F= -.24769442E+04 E0= -.24769442E+04  d E =-.247694E+04
   7 F= -.24769669E+04 E0= -.24769669E+04  d E =-.247697E+04
   8 F= -.24769858E+04 E0= -.24769858E+04  d E =-.247699E+04
   9 F= -.24769963E+04 E0= -.24769963E+04  d E =-.247700E+04
  10 F= -.24770058E+04 E0= -.24770058E+04  d E =-.247701E+04
  11 F= -.24770160E+04 E0= -.24770160E+04  d E =-.247702E+04
  12 F= -.24770269E+04 E0= -.24770269E+04  d E =-.247703E+04
  13 F= -.24770354E+04 E0= -.24770354E+04  d E =-.247704E+04
  14 F= -.24770504E+04 E0= -.24770504E+04  d E =-.247705E+04
  15 F= -.24770753E+04 E0= -.24770753E+04  d E =-.247708E+04
  16 F= -.24770848E+04 E0= -.24770848E+04  d E =-.247708E+04
  17 F= -.24770979E+04 E0= -.24770979E+04  d E =-.247710E+04
  18 F= -.24771033E+04 E0= -.24771033E+04  d E =-.247710E+04
  19 F= -.24771764E+04 E0= -.24771764E+04  d E =-.247718E+04
  20 F= -.24771936E+04 E0= -.24771936E+04  d E =-.247719E+04
  21 F= -.24772288E+04 E0= -.24772288E+04  d E =-.247723E+04
  22 F= -.24772349E+04 E0= -.24772349E+04  d E =-.247723E+04
  23 F= -.24772583E+04 E0= -.24772583E+04  d E =-.247726E+04
  24 F= -.24772615E+04 E0= -.24772615E+04  d E =-.247726E+04
  25 F= -.24772712E+04 E0= -.24772712E+04  d E =-.247727E+04
  26 F= -.24772497E+04 E0= -.24772497E+04  d E =-.247725E+04
  27 F= -.24772741E+04 E0= -.24772741E+04  d E =-.247727E+04
  28 F= -.24772764E+04 E0= -.24772764E+04  d E =-.247728E+04
  29 F= -.24772794E+04 E0= -.24772794E+04  d E =-.247728E+04
  30 F= -.24772792E+04 E0= -.24772792E+04  d E =-.247728E+04
   1 F= -.24772807E+04 E0= -.24772807E+04  d E =-.107786E-33

       N       E                     dE             d eps       ncg     rms          rms(c)
...
DAV:   2    -0.247734589906E+04    0.11748E+00   -0.65975E-01   944   0.160E+00    0.139E+00
DAV:   3    -0.247728599753E+04    0.59902E-01   -0.16795E-01  1184   0.104E+00    0.683E-01
DAV:   4    -0.247728290624E+04    0.30913E-02   -0.10368E-01  1056   0.641E-01    0.426E-01
DAV:   5    -0.247728112005E+04    0.17862E-02   -0.18009E-02  1096   0.268E-01    0.218E-01
DAV:   6    -0.247728089779E+04    0.22226E-03   -0.37995E-03   896   0.106E-01    0.128E-01
DAV:   7    -0.247728073191E+04    0.16588E-03   -0.36974E-04   528   0.668E-02
   1 F= -.24772807E+04 E0= -.24772807E+04  d E =-.107786E-33

  free  energy   TOTEN  =     -2477.28073191 eV
  energy  without entropy=    -2477.28073191  energy(sigma->0) =    -2477.28073191
```

It has 2 electrons more than the nominal charges would give. It started from an earlier relaxed structure of charge −1, whose atoms had ended in other places. In 32 steps F fell by 1.35 eV, E0 ended at −2477.2807 eV, and the largest force ended at 0.046 eV/Å. Its electrons are even in number, and this run had no unpaired spins. The relaxation and the second sampling of k took 75 min of wall time on 16 CPU cores.

Its atoms are O 1 to 72, K 73 to 80, Rb 81 to 87, Ta 88 to 111 and Au 112 to 120. These are the relaxed atoms nearest to the defect, and any others that moved far.

| Atom | From the defect (Å) | Offset x, y, z (Å) | Moved (Å) |
|---|---|---|---|
| Au112 (the defect's) | 0.00 | 0.00 0.00 0.00 | 1.01 |
| O12 | 2.17 | −1.02 1.83 −0.57 | 0.05 |
| Au113 | 2.50 | 0.95 −2.30 0.22 | 2.20 |
| O8 | 2.92 | 1.50 −0.86 −2.35 | 0.27 |
| O28 | 3.20 | −1.11 0.00 −3.00 | 0.25 |
| O7 | 3.26 | 1.36 1.98 2.20 | 0.06 |
| O31 | 3.40 | −3.23 0.03 −1.05 | 0.12 |
| Ta94 | 3.40 | −2.28 1.25 −2.19 | 0.07 |
| O34 | 3.43 | 1.25 2.10 −2.42 | 0.21 |
| K76 | 3.44 | −2.32 −2.43 −0.77 | 0.15 |
| Rb83 | 3.52 | −2.30 −0.84 2.54 | 0.32 |
| O11 | 3.54 | 0.78 −1.66 3.03 | 0.71 |
| Ta99 | 3.72 | 0.12 3.44 −1.42 | 0.07 |
| O20 | 3.79 | −3.22 1.46 1.35 | 0.03 |

These pairs are much closer than any of their kind in the perfect crystal: Au–Au at 2.50 Å and Ta–Au at 2.87 Å.

VASP's levels round the last filled one were these, in eV.

```
 k-point     1 :       0.2300    0.2700    0.2920
  band No.  band energies     occupation
    446       0.5807      2.00000
    447       0.6281      2.00000
    448       0.7089      2.00000
    449       0.8875      2.00000
    450       1.0003      2.00000
    451       1.3622      2.00000
    452       3.5038      0.00000
    453       3.6611      0.00000
    454       3.6772      0.00000
    455       3.7394      0.00000
    456       3.7708      0.00000
    457       3.8411      0.00000
```

The mean potential at the atoms differs from the perfect cell's so that −0.065 eV is added to each, and the perfect cell's highest filled level, 0.980 eV, is taken away. The shares are from VASP's projections on the atoms.

| Band | Level (eV) | Filling | Atoms spanned | Largest shares |
|---|---|---|---|---|
| 451 | 0.32 | 1.00 | 5.8 | Au113 35%, Au112 13%, O11 12% |
| 452 | 2.46 | 0.00 | 12 | Ta111 15%, Ta108 15%, Ta109 11% |

VASP's potentials at the atoms were these, in eV.

```
       1 -76.7424       2 -76.7854       3 -77.4658       4 -77.2676       5 -77.0888
       6 -77.1926       7 -76.9431       8 -77.0856       9 -77.4021      10 -77.6949
      11 -76.3653      12 -77.7814      13 -77.0845      14 -76.5756      15 -77.3858
      16 -77.1902      17 -76.9227      18 -77.5573      19 -77.5695      20 -77.1292
      21 -77.5414      22 -77.3320      23 -76.9176      24 -76.8415      25 -77.6923
      26 -77.6549      27 -77.2498      28 -77.6858      29 -77.0701      30 -76.8982
      31 -77.3731      32 -77.0038      33 -77.4942      34 -77.4691      35 -77.7608
      36 -77.6177      37 -76.9064      38 -76.8747      39 -77.5443      40 -77.3581
      41 -77.7004      42 -77.2923      43 -76.8565      44 -77.6273      45 -77.5260
      46 -77.3717      47 -76.6238      48 -77.5091      49 -77.5126      50 -76.5726
      51 -77.4654      52 -77.4253      53 -76.9582      54 -77.6327      55 -77.7441
      56 -77.2173      57 -77.5783      58 -77.2801      59 -76.7494      60 -76.8204
      61 -77.7914      62 -77.8773      63 -77.5492      64 -77.8665      65 -77.3394
      66 -76.9432      67 -77.3177      68 -76.9942      69 -77.5049      70 -77.8187
      71 -77.8508      72 -77.8164      73 -14.7178      74 -14.5726      75 -14.5427
      76 -14.4467      77 -14.5799      78 -14.6092      79 -14.6075      80 -14.6093
      81 -15.3499      82 -14.9145      83 -15.0354      84 -15.0608      85 -15.0065
      86 -14.9016      87 -15.2906      88 -47.6118      89 -47.9258      90 -47.8571
      91 -47.3806      92 -47.3656      93 -47.8373      94 -48.1547      95 -47.5560
      96 -48.0044      97 -47.9253      98 -47.8646      99 -48.0652     100 -47.6144
     101 -47.9294     102 -47.9845     103 -47.3608     104 -47.3133     105 -47.8393
     106 -48.1911     107 -47.6966     108 -48.2916     109 -48.1816     110 -47.8324
     111 -48.2481     112 -75.1753     113 -75.3782     114 -76.1475     115 -76.3236
     116 -76.1030     117 -76.3371     118 -76.3467     119 -76.3484     120 -76.3419
```

The point-charge model gives +0.478 eV for the images. Beyond 4.97 Å the 83 far atoms' potentials differ from the model's by −0.105 V, with a scatter of 0.080 V. So E_corr = 0.478 − (−2)(−0.105) = +0.268 eV.

E_defect − E_perfect = −2477.2807 − (−2449.9307) = −27.350 eV.

With the second sampling of k the same atoms gave this.

```
   1 F= -.24773330E+04 E0= -.24773330E+04  d E =-.885654E-52
```

There the difference is −2477.3330 − (−2449.9197) = −27.413 eV. The error bar is √(0.063² + 0.160² + 0.003²), which is rounded to 0.17 eV.

Against the pure elements, with E_F = 0, E_f = −27.350 + (0.268) + (−13.638) − (−50.383) + (−2)(0.577) = 8.51 ± 0.17 eV. It becomes 8.51 + (−2.97) − (0.06) = 5.48 eV when K-rich and 8.51 + (−3.06) − (0.06) = 5.39 eV when K-poor.

Another start ended at nearly the same energy, in 239 min of wall time on 16 CPU cores.

```
1 F= -.24772778E+04 E0= -.24772778E+04  d E =-.347255E-26  mag=     0.0000
```

##### Its transition levels

Its lowest states cross where E_F = (8.51 − (4.30))/2 = 2.10 eV, from 0 to −2.

#### The Au-on-Ta antisite, on site Ta6

##### Charge 0

VASP printed this energy after each step of the relaxation, in eV, and then these last iterations.

```
   1 F= -.24382796E+04 E0= -.24382754E+04  d E =-.848861E-02  mag=     0.7796
   1 F= -.24386630E+04 E0= -.24386573E+04  d E =-.243866E+04  mag=     0.8083
   2 F= -.24384341E+04 E0= -.24384333E+04  d E =-.243843E+04  mag=     0.0000
   3 F= -.24396535E+04 E0= -.24396503E+04  d E =-.243965E+04  mag=     0.0000
   4 F= -.24389006E+04 E0= -.24389006E+04  d E =-.243890E+04  mag=     0.0000
   5 F= -.24400362E+04 E0= -.24400362E+04  d E =-.244004E+04  mag=    -0.0000
   6 F= -.24399553E+04 E0= -.24399553E+04  d E =-.243996E+04  mag=     0.0000
   7 F= -.24401206E+04 E0= -.24401206E+04  d E =-.244012E+04  mag=    -0.0000
   8 F= -.24400960E+04 E0= -.24400960E+04  d E =-.244010E+04  mag=    -0.0000
   9 F= -.24401312E+04 E0= -.24401312E+04  d E =-.244013E+04  mag=     0.0000
  10 F= -.24401279E+04 E0= -.24401279E+04  d E =-.244013E+04  mag=    -0.0000
  11 F= -.24401365E+04 E0= -.24401365E+04  d E =-.244014E+04  mag=     0.0000
  12 F= -.24401305E+04 E0= -.24401305E+04  d E =-.244013E+04  mag=    -0.0000
  13 F= -.24401370E+04 E0= -.24401370E+04  d E =-.244014E+04  mag=    -0.0000
  14 F= -.24400343E+04 E0= -.24400343E+04  d E =-.244003E+04  mag=     0.0000
  15 F= -.24401370E+04 E0= -.24401370E+04  d E =-.244014E+04  mag=     0.0000
  16 F= -.24401316E+04 E0= -.24401316E+04  d E =-.244013E+04  mag=    -0.0000
   1 F= -.24401319E+04 E0= -.24401319E+04  d E =-.110763E-26  mag=    -0.0000

       N       E                     dE             d eps       ncg     rms          rms(c)
DAV:   1    -0.244013189559E+04   -0.24401E+04   -0.80522E-06   976   0.484E-03    0.744E-03
DAV:   2    -0.244013189532E+04    0.27302E-06   -0.21487E-06   976   0.198E-03    0.654E-03
DAV:   3    -0.244013189567E+04   -0.34586E-06   -0.74968E-07   976   0.986E-04
   1 F= -.24401319E+04 E0= -.24401319E+04  d E =-.110763E-26  mag=    -0.0000

  free  energy   TOTEN  =     -2440.13189567 eV
  energy  without entropy=    -2440.13189567  energy(sigma->0) =    -2440.13189567
```

It has 4 holes more than the nominal charges would give. It started from PET-MAD's structure, with the bonds round one or two ions bent to hold the extra charge, slightly shaken. In 18 steps F fell by 1.85 eV, E0 ended at −2440.1319 eV, and the largest force ended at 0.104 eV/Å. The cell's moment is 0.00 μB. The relaxation and the second sampling of k took 214 min of wall time on 16 CPU cores.

Its atoms are O 1 to 72, K 73 to 80, Rb 81 to 88, Ta 89 to 111 and Au 112 to 120. These are the relaxed atoms nearest to the defect, and any others that moved far or hold much spin, with the moments that VASP found in their spheres.

| Atom | From the defect (Å) | Offset x, y, z (Å) | Moved (Å) | Moment (μB) |
|---|---|---|---|---|
| Au112 (the defect's) | 0.00 | 0.00 0.00 0.00 | 0.13 | 0.00 |
| O26 | 1.99 | −0.86 −1.45 1.06 | 0.18 | 0.00 |
| O8 | 2.02 | 1.40 0.45 1.38 | 0.02 | 0.00 |
| O27 | 2.02 | −1.31 −0.43 −1.48 | 0.10 | 0.00 |
| O19 | 2.03 | 1.36 −1.11 −1.02 | 0.07 | 0.00 |
| O28 | 2.05 | −1.23 1.39 0.87 | 0.08 | 0.00 |
| O13 | 2.09 | 1.08 1.53 −0.94 | 0.06 | 0.00 |
| Ta91 | 3.24 | 2.36 0.39 −2.19 | 0.04 | 0.00 |
| Ta97 | 3.26 | 2.30 2.22 0.64 | 0.07 | 0.00 |
| Au113 | 3.46 | 2.32 −1.13 2.31 | 0.03 | 0.00 |
| Au115 | 3.49 | 0.13 −3.01 1.77 | 0.11 | 0.00 |
| Au114 | 3.53 | 2.25 −2.72 −0.15 | 0.04 | 0.00 |
| K79 | 3.71 | −2.30 −2.85 −0.60 | 0.03 | 0.00 |
| O36 | 3.71 | 3.57 0.89 −0.49 | 0.03 | 0.00 |

VASP's levels round the last filled one were these, in eV. The second spin's were the same.

```
 spin component 1
 k-point     1 :       0.2300    0.2700    0.2920
  band No.  band energies     occupation
    443       0.1684      1.00000
    444       0.3275      1.00000
    445       0.5610      1.00000
    446       0.6818      1.00000
    447       0.9580      1.00000
    448       1.0102      1.00000
    449       1.5424      0.00000
    450       1.8420      0.00000
    451       3.4815      0.00000
    452       3.5769      0.00000
    453       3.6464      0.00000
    454       3.7894      0.00000
```

The mean potential at the atoms differs from the perfect cell's so that −0.007 eV is added to each, and the perfect cell's highest filled level, 0.980 eV, is taken away. The shares are from VASP's projections on the atoms.

| Band | Level (eV) | Filling | Atoms spanned | Largest shares |
|---|---|---|---|---|
| 448 | 0.02 | 1.00 | 6.5 | Au120 23%, Au119 21%, Au118 17% |
| 449 | 0.55 | 0.00 | 5 | Au112 39%, O19 16%, O28 10% |
| 450 | 0.85 | 0.00 | 5 | Au112 38%, O26 18%, O13 10% |

E_defect − E_perfect = −2440.1319 − (−2449.9307) = 9.799 eV.

With the second sampling of k the same atoms gave this.

```
   1 F= -.24401424E+04 E0= -.24401424E+04  d E =-.534286E-37  mag=     0.0000
```

There the difference is −2440.1424 − (−2449.9197) = 9.777 eV. The error bar is √(0.022² + 0.011²), which is rounded to 0.03 eV.

Against the pure elements, with E_F = 0, E_f = 9.799 + (−48.415) − (−50.383) = 11.77 ± 0.03 eV. It becomes 11.77 + (−10.39) − (0.06) = 1.32 eV when K-rich and 11.77 + (−10.31) − (0.06) = 1.40 eV when K-poor.

##### Charge −1

VASP printed this energy after each step of the relaxation, in eV, and then these last iterations.

```
   1 F= -.24334831E+04 E0= -.24334831E+04  d E =-.257527E-04  mag=     0.9995
   1 F= -.24382534E+04 E0= -.24382534E+04  d E =-.243825E+04  mag=     0.9998
   2 F= -.24385990E+04 E0= -.24385990E+04  d E =-.243860E+04  mag=     1.0016
   3 F= -.24387050E+04 E0= -.24387050E+04  d E =-.243871E+04  mag=     0.9987
   4 F= -.24388188E+04 E0= -.24388188E+04  d E =-.243882E+04  mag=     1.0001
   5 F= -.24388875E+04 E0= -.24388875E+04  d E =-.243889E+04  mag=     1.0000
   6 F= -.24389206E+04 E0= -.24389206E+04  d E =-.243892E+04  mag=     0.9999
   7 F= -.24389492E+04 E0= -.24389492E+04  d E =-.243895E+04  mag=     1.0001
   8 F= -.24389559E+04 E0= -.24389559E+04  d E =-.243896E+04  mag=     0.9998
   9 F= -.24389635E+04 E0= -.24389635E+04  d E =-.243896E+04  mag=     0.9997
  10 F= -.24389626E+04 E0= -.24389626E+04  d E =-.243896E+04  mag=     1.0000
  11 F= -.24389668E+04 E0= -.24389668E+04  d E =-.243897E+04  mag=     1.0001
  12 F= -.24389663E+04 E0= -.24389663E+04  d E =-.243897E+04  mag=     0.9999
  13 F= -.24389692E+04 E0= -.24389692E+04  d E =-.243897E+04  mag=     0.9999
  14 F= -.24389683E+04 E0= -.24389683E+04  d E =-.243897E+04  mag=     1.0001
  15 F= -.24389705E+04 E0= -.24389705E+04  d E =-.243897E+04  mag=     1.0000
  16 F= -.24389700E+04 E0= -.24389700E+04  d E =-.243897E+04  mag=     1.0000
  17 F= -.24389720E+04 E0= -.24389720E+04  d E =-.243897E+04  mag=     1.0001
   1 F= -.24389715E+04 E0= -.24389715E+04  d E =-.382740E-51  mag=     1.0000

       N       E                     dE             d eps       ncg     rms          rms(c)
...
DAV:   6    -0.243897962213E+04    0.69511E-02   -0.40415E-02  1936   0.367E-01    0.315E-01
DAV:   7    -0.243897590781E+04    0.37143E-02   -0.60030E-03  2104   0.233E-01    0.182E-01
DAV:   8    -0.243897258368E+04    0.33241E-02   -0.99276E-03  2456   0.373E-01    0.953E-02
DAV:   9    -0.243897191120E+04    0.67249E-03   -0.76503E-03  2160   0.257E-01    0.138E-01
DAV:  10    -0.243897164905E+04    0.26215E-03   -0.19267E-03  1792   0.876E-02    0.847E-02
DAV:  11    -0.243897150938E+04    0.13966E-03   -0.87864E-04  1464   0.601E-02
   1 F= -.24389715E+04 E0= -.24389715E+04  d E =-.382740E-51  mag=     1.0000

  free  energy   TOTEN  =     -2438.97150938 eV
  energy  without entropy=    -2438.97150938  energy(sigma->0) =    -2438.97150938
```

It has 3 holes more than the nominal charges would give. It started from the perfect crystal's positions, with the bonds round one or two ions bent to hold the extra charge, slightly shaken. In 19 steps F fell by 5.49 eV, E0 ended at −2438.9715 eV, and the largest force ended at 0.060 eV/Å. The cell's moment is 1.00 μB. The relaxation and the second sampling of k took 84 min of wall time on 16 CPU cores.

Its atoms are O 1 to 72, K 73 to 80, Rb 81 to 88, Ta 89 to 111 and Au 112 to 120. These are the relaxed atoms nearest to the defect, and any others that moved far or hold much spin, with the moments that VASP found in their spheres.

| Atom | From the defect (Å) | Offset x, y, z (Å) | Moved (Å) | Moment (μB) |
|---|---|---|---|---|
| Au112 (the defect's) | 0.00 | 0.00 0.00 0.00 | 0.17 | 0.37 |
| O26 | 1.98 | −0.90 −1.41 1.05 | 0.20 | 0.02 |
| O27 | 2.04 | −1.32 −0.41 −1.50 | 0.17 | 0.02 |
| O8 | 2.04 | 1.41 0.48 1.39 | 0.07 | 0.04 |
| O13 | 2.10 | 1.08 1.55 −0.92 | 0.07 | 0.01 |
| O28 | 2.27 | −1.29 1.55 1.04 | 0.22 | 0.11 |
| O19 | 2.27 | 1.54 −1.15 −1.21 | 0.35 | 0.26 |
| Ta91 | 3.23 | 2.34 0.43 −2.19 | 0.06 | −0.01 |
| Ta97 | 3.25 | 2.26 2.24 0.67 | 0.03 | 0.00 |
| Au115 | 3.43 | 0.10 −2.92 1.80 | 0.10 | 0.01 |
| Au113 | 3.46 | 2.33 −1.08 2.33 | 0.05 | 0.01 |
| Au114 | 3.55 | 2.31 −2.69 −0.20 | 0.13 | 0.05 |
| K79 | 3.68 | −2.33 −2.79 −0.59 | 0.06 | 0.00 |
| O36 | 3.73 | 3.57 0.95 −0.49 | 0.04 | 0.00 |

VASP's levels round the last filled one were these, in eV.

```
 spin component 1
 k-point     1 :       0.2300    0.2700    0.2920
  band No.  band energies     occupation
    444       0.5576      1.00000
    445       0.5976      1.00000
    446       0.6597      1.00000
    447       0.8421      1.00000
    448       0.9276      1.00000
    449       1.0762      1.00000
    450       2.2144      0.00000
    451       3.4684      0.00000
    452       3.6078      0.00000
    453       3.6289      0.00000
    454       3.7504      0.00000
    455       3.8265      0.00000
 spin component 2
 k-point     1 :       0.2300    0.2700    0.2920
  band No.  band energies     occupation
    443       0.2087      1.00000
    444       0.5955      1.00000
    445       0.6319      1.00000
    446       0.6784      1.00000
    447       0.9267      1.00000
    448       1.0852      1.00000
    449       1.7008      0.00000
    450       2.4110      0.00000
    451       3.4694      0.00000
    452       3.6105      0.00000
    453       3.6300      0.00000
    454       3.7508      0.00000
```

The mean potential at the atoms differs from the perfect cell's so that −0.028 eV is added to each, and the perfect cell's highest filled level, 0.980 eV, is taken away. The shares are from VASP's projections on the atoms.

| Spin | Band | Level (eV) | Filling | Atoms spanned | Largest shares |
|---|---|---|---|---|---|
| up | 449 | 0.07 | 1.00 | 5.8 | Au115 26%, Au113 21%, Au116 20% |
| up | 450 | 1.21 | 0.00 | 4.5 | Au112 42%, O26 15%, O8 10% |
| down | 448 | 0.08 | 1.00 | 5.8 | Au115 26%, Au116 20%, Au113 20% |
| down | 449 | 0.69 | 0.00 | 4.6 | Au112 40%, O19 20%, O28 9% |
| down | 450 | 1.40 | 0.00 | 4.4 | Au112 43%, O26 15%, O8 10% |

VASP's potentials at the atoms were these, in eV.

```
       1 -76.7248       2 -76.8781       3 -77.5792       4 -77.2601       5 -77.6141
       6 -77.2397       7 -76.9108       8 -78.1580       9 -77.4624      10 -77.3753
      11 -76.6332      12 -77.3767      13 -77.7365      14 -76.6659      15 -77.3703
      16 -77.4082      17 -76.8875      18 -77.5561      19 -77.7603      20 -77.2167
      21 -77.3431      22 -77.2154      23 -76.7975      24 -76.8481      25 -77.5171
      26 -77.2952      27 -77.3939      28 -77.0317      29 -77.4556      30 -77.0541
      31 -77.2264      32 -77.0587      33 -77.4875      34 -77.7822      35 -77.7784
      36 -77.6602      37 -76.9248      38 -76.8359      39 -77.5514      40 -77.3421
      41 -77.6897      42 -77.2039      43 -76.9772      44 -77.6237      45 -77.4801
      46 -77.4228      47 -76.6700      48 -77.5491      49 -77.5035      50 -76.5498
      51 -77.4896      52 -77.3703      53 -76.9771      54 -77.6303      55 -77.6876
      56 -77.2647      57 -77.5864      58 -77.3958      59 -76.8730      60 -76.9340
      61 -77.8053      62 -77.8713      63 -77.5731      64 -77.8450      65 -77.2990
      66 -77.0259      67 -77.3512      68 -76.9868      69 -77.5782      70 -77.8469
      71 -77.8810      72 -77.8148      73 -14.5401      74 -14.5883      75 -14.6699
      76 -14.3239      77 -14.7355      78 -14.5393      79 -14.2481      80 -14.6418
      81 -15.3095      82 -14.9255      83 -14.9240      84 -15.3451      85 -15.3020
      86 -15.0317      87 -15.0116      88 -15.3539      89 -47.5835      90 -47.9193
      91 -47.9344      92 -47.4090      93 -47.3967      94 -47.7264      95 -47.6207
      96 -47.6682      97 -48.2134      98 -47.8767      99 -48.2045     100 -47.6558
     101 -47.9822     102 -47.9421     103 -47.3862     104 -47.3444     105 -47.9577
     106 -48.1995     107 -47.5737     108 -48.2808     109 -48.1798     110 -47.9257
     111 -48.2627     112 -78.8654     113 -76.3285     114 -76.3697     115 -76.2814
     116 -76.2541     117 -76.3202     118 -76.3016     119 -76.3500     120 -76.3198
```

The point-charge model gives +0.119 eV for the images. Beyond 4.97 Å the 85 far atoms' potentials differ from the model's by −0.042 V, with a scatter of 0.052 V. So E_corr = 0.119 − (−1)(−0.042) = +0.078 eV.

E_defect − E_perfect = −2438.9715 − (−2449.9307) = 10.959 eV.

With the second sampling of k the same atoms gave this.

```
   1 F= -.24389675E+04 E0= -.24389675E+04  d E =-.254755E-19  mag=     1.0000
```

There the difference is −2438.9675 − (−2449.9197) = 10.952 eV. The error bar is √(0.007² + 0.052² + 0.002²), which is rounded to 0.05 eV.

Against the pure elements, with E_F = 0, E_f = 10.959 + (0.078) + (−48.415) − (−50.383) + (−1)(0.577) = 12.43 ± 0.05 eV. It becomes 12.43 + (−10.39) − (0.06) = 1.98 eV when K-rich and 12.43 + (−10.31) − (0.06) = 2.06 eV when K-poor.

##### Charge −2

VASP printed this energy after each step of the relaxation, in eV, and then these last iterations.

```
   1 F= -.24301569E+04 E0= -.24301569E+04  d E =-.149250E-04  mag=     2.0000
   1 F= -.24353951E+04 E0= -.24353951E+04  d E =-.243540E+04  mag=     2.0000
   2 F= -.24366402E+04 E0= -.24366402E+04  d E =-.243664E+04  mag=     2.0000
   3 F= -.24364188E+04 E0= -.24364188E+04  d E =-.243642E+04  mag=     2.0000
   4 F= -.24369893E+04 E0= -.24369893E+04  d E =-.243699E+04  mag=     2.0000
   5 F= -.24369370E+04 E0= -.24369370E+04  d E =-.243694E+04  mag=     2.0000
   6 F= -.24370905E+04 E0= -.24370905E+04  d E =-.243709E+04  mag=     2.0000
   7 F= -.24371030E+04 E0= -.24371030E+04  d E =-.243710E+04  mag=     2.0000
   8 F= -.24371302E+04 E0= -.24371302E+04  d E =-.243713E+04  mag=     2.0000
   9 F= -.24371318E+04 E0= -.24371318E+04  d E =-.243713E+04  mag=     2.0000
  10 F= -.24371448E+04 E0= -.24371448E+04  d E =-.243714E+04  mag=     2.0000
  11 F= -.24371376E+04 E0= -.24371376E+04  d E =-.243714E+04  mag=     2.0000
  12 F= -.24371420E+04 E0= -.24371420E+04  d E =-.243714E+04  mag=     2.0000
  13 F= -.24371177E+04 E0= -.24371177E+04  d E =-.243712E+04  mag=     2.0000
  14 F= -.24371514E+04 E0= -.24371514E+04  d E =-.243715E+04  mag=     2.0000
  15 F= -.24371458E+04 E0= -.24371458E+04  d E =-.243715E+04  mag=     2.0000
  16 F= -.24371499E+04 E0= -.24371499E+04  d E =-.243715E+04  mag=     2.0000
  17 F= -.24371183E+04 E0= -.24371183E+04  d E =-.243712E+04  mag=     2.0000
  18 F= -.24371537E+04 E0= -.24371537E+04  d E =-.243715E+04  mag=     2.0000
  19 F= -.24371513E+04 E0= -.24371513E+04  d E =-.243715E+04  mag=     2.0000
  20 F= -.24371449E+04 E0= -.24371449E+04  d E =-.243714E+04  mag=     2.0000
  21 F= -.24371520E+04 E0= -.24371520E+04  d E =-.243715E+04  mag=     2.0000
   1 F= -.24371525E+04 E0= -.24371525E+04  d E =-.228865E-37  mag=     2.0000

       N       E                     dE             d eps       ncg     rms          rms(c)
DAV:   1    -0.243715245363E+04   -0.24372E+04   -0.13674E-05   976   0.561E-03    0.251E-03
DAV:   2    -0.243715245424E+04   -0.60532E-06   -0.25044E-06   952   0.211E-03    0.242E-03
DAV:   3    -0.243715245410E+04    0.13868E-06   -0.94060E-07   928   0.117E-03
   1 F= -.24371525E+04 E0= -.24371525E+04  d E =-.228865E-37  mag=     2.0000

  free  energy   TOTEN  =     -2437.15245410 eV
  energy  without entropy=    -2437.15245410  energy(sigma->0) =    -2437.15245410
```

It has 2 holes more than the nominal charges would give. It started from the perfect crystal's positions, with the bonds round one or two ions bent to hold the extra charge, slightly shaken. In 23 steps F fell by 7.00 eV, E0 ended at −2437.1525 eV, and the largest force ended at 0.087 eV/Å. The cell's moment is 2.00 μB. The relaxation and the second sampling of k took 165 min of wall time on 16 CPU cores.

Its atoms are O 1 to 72, K 73 to 80, Rb 81 to 88, Ta 89 to 111 and Au 112 to 120. These are the relaxed atoms nearest to the defect, and any others that moved far or hold much spin, with the moments that VASP found in their spheres.

| Atom | From the defect (Å) | Offset x, y, z (Å) | Moved (Å) | Moment (μB) |
|---|---|---|---|---|
| Au112 (the defect's) | 0.00 | 0.00 0.00 0.00 | 0.10 | 0.83 |
| O26 | 2.13 | −0.95 −1.47 1.21 | 0.38 | 0.32 |
| O27 | 2.13 | −1.32 −0.51 −1.60 | 0.26 | 0.10 |
| O8 | 2.18 | 1.58 0.58 1.39 | 0.17 | 0.14 |
| O28 | 2.18 | −1.24 1.54 0.93 | 0.16 | 0.09 |
| O19 | 2.21 | 1.55 −1.05 −1.17 | 0.21 | 0.17 |
| O13 | 2.42 | 1.28 1.77 −1.03 | 0.31 | 0.07 |
| Ta91 | 3.24 | 2.35 0.50 −2.18 | 0.06 | 0.00 |
| Ta97 | 3.32 | 2.35 2.26 0.62 | 0.06 | 0.00 |
| Au113 | 3.49 | 2.41 −1.04 2.30 | 0.05 | 0.01 |
| Au115 | 3.50 | 0.10 −2.96 1.86 | 0.07 | 0.07 |
| Au114 | 3.53 | 2.32 −2.65 −0.21 | 0.05 | 0.02 |
| K79 | 3.63 | −2.24 −2.79 −0.60 | 0.03 | 0.00 |
| Rb83 | 3.81 | −0.96 3.25 −1.74 | 0.16 | 0.00 |

VASP's levels round the last filled one were these, in eV.

```
 spin component 1
 k-point     1 :       0.2300    0.2700    0.2920
  band No.  band energies     occupation
    445       0.7314      1.00000
    446       0.8655      1.00000
    447       0.9067      1.00000
    448       1.1389      1.00000
    449       1.2023      1.00000
    450       1.4242      1.00000
    451       3.4647      0.00000
    452       3.6284      0.00000
    453       3.6666      0.00000
    454       3.7180      0.00000
    455       3.8154      0.00000
    456       3.9009      0.00000
 spin component 2
 k-point     1 :       0.2300    0.2700    0.2920
  band No.  band energies     occupation
    443       0.3286      1.00000
    444       0.5379      1.00000
    445       0.7539      1.00000
    446       0.8672      1.00000
    447       1.1394      1.00000
    448       1.1869      1.00000
    449       2.3283      0.00000
    450       2.6485      0.00000
    451       3.4660      0.00000
    452       3.6306      0.00000
    453       3.6719      0.00000
    454       3.7193      0.00000
```

The mean potential at the atoms differs from the perfect cell's so that −0.046 eV is added to each, and the perfect cell's highest filled level, 0.980 eV, is taken away. The shares are from VASP's projections on the atoms.

| Spin | Band | Level (eV) | Filling | Atoms spanned | Largest shares |
|---|---|---|---|---|---|
| up | 448 | 0.11 | 1.00 | 6 | Au115 27%, Au113 20%, Au116 18% |
| up | 449 | 0.18 | 1.00 | 6.3 | Au112 34%, O19 14%, O28 8% |
| up | 450 | 0.40 | 1.00 | 5 | Au112 37%, O26 19%, Au115 11% |
| up | 451 | 2.44 | 0.00 | 11 | Ta111 18%, Ta109 14%, Ta108 12% |
| down | 447 | 0.11 | 1.00 | 3.3 | O26 40%, Au115 36%, Au112 6% |
| down | 448 | 0.16 | 1.00 | 6 | Au115 28%, Au113 19%, Au116 17% |
| down | 449 | 1.30 | 0.00 | 3.6 | Au112 50%, O19 13%, O28 7% |
| down | 450 | 1.62 | 0.00 | 4 | Au112 43%, O26 22%, Au115 8% |

VASP's potentials at the atoms were these, in eV.

```
       1 -76.7038       2 -76.8377       3 -77.3368       4 -77.2454       5 -77.5832
       6 -77.1247       7 -76.9103       8 -77.5573       9 -77.4325      10 -77.4383
      11 -76.6884      12 -77.3945      13 -77.1529      14 -76.6732      15 -77.3720
      16 -77.1808      17 -76.8657      18 -77.5369      19 -77.5965      20 -77.2157
      21 -77.3836      22 -77.2090      23 -76.8352      24 -76.8371      25 -77.5439
      26 -76.5197      27 -77.0028      28 -77.1729      29 -77.2595      30 -77.0688
      31 -77.2299      32 -77.1028      33 -77.4917      34 -77.7452      35 -77.7827
      36 -77.5296      37 -76.9727      38 -76.9122      39 -77.5890      40 -77.4059
      41 -77.7153      42 -77.2425      43 -76.9808      44 -77.6703      45 -77.5208
      46 -77.4481      47 -76.7254      48 -77.5531      49 -77.5435      50 -76.5692
      51 -77.5135      52 -77.4103      53 -77.0236      54 -77.6782      55 -77.7331
      56 -77.2659      57 -77.5479      58 -77.3520      59 -76.7934      60 -76.9673
      61 -77.8493      62 -77.9280      63 -77.6177      64 -77.8829      65 -77.3431
      66 -77.0401      67 -77.3468      68 -76.9427      69 -77.5992      70 -77.8907
      71 -77.9034      72 -77.8659      73 -14.6246      74 -14.6322      75 -14.6968
      76 -14.2403      77 -14.7778      78 -14.5867      79 -14.1610      80 -14.6897
      81 -15.4994      82 -14.9511      83 -14.8973      84 -15.3934      85 -15.3544
      86 -15.1317      87 -15.1081      88 -15.4016      89 -47.6499      90 -47.9475
      91 -47.8671      92 -47.4400      93 -47.4069      94 -47.5293      95 -47.6820
      96 -47.5633      97 -48.0139      98 -47.8629      99 -48.1854     100 -47.5939
     101 -48.0081     102 -47.9941     103 -47.4348     104 -47.3470     105 -47.9475
     106 -48.1835     107 -47.5984     108 -48.3219     109 -48.2296     110 -47.9656
     111 -48.2751     112 -77.3861     113 -76.1745     114 -76.1867     115 -76.0336
     116 -76.2003     117 -76.3890     118 -76.3693     119 -76.3919     120 -76.3902
```

The point-charge model gives +0.478 eV for the images. Beyond 4.97 Å the 84 far atoms' potentials differ from the model's by −0.052 V, with a scatter of 0.067 V. So E_corr = 0.478 − (−2)(−0.052) = +0.374 eV.

E_defect − E_perfect = −2437.1525 − (−2449.9307) = 12.778 eV.

With the second sampling of k the same atoms gave this.

```
   1 F= -.24371406E+04 E0= -.24371406E+04  d E =-.619433E-21  mag=     2.0000
```

There the difference is −2437.1406 − (−2449.9197) = 12.779 eV. The error bar is √(0.001² + 0.133² + 0.007²), which is rounded to 0.14 eV.

Against the pure elements, with E_F = 0, E_f = 12.778 + (0.374) + (−48.415) − (−50.383) + (−2)(0.577) = 13.97 ± 0.14 eV. It becomes 13.97 + (−10.39) − (0.06) = 3.52 eV when K-rich and 13.97 + (−10.31) − (0.06) = 3.60 eV when K-poor.

##### Charge −3, from the atoms of charge −4

VASP printed this energy after each step of the relaxation, in eV, and then these last iterations.

```
   1 F= -.24349495E+04 E0= -.24349495E+04  d E =-.122917E-18  mag=     1.0000
   1 F= -.24349171E+04 E0= -.24349171E+04  d E =-.243492E+04  mag=     1.0000
   2 F= -.24352486E+04 E0= -.24352486E+04  d E =-.243525E+04  mag=     0.9999
   3 F= -.24352463E+04 E0= -.24352463E+04  d E =-.243525E+04  mag=     1.0000
   4 F= -.24353723E+04 E0= -.24353723E+04  d E =-.243537E+04  mag=     1.0000
   5 F= -.24353590E+04 E0= -.24353590E+04  d E =-.243536E+04  mag=     1.0000
   6 F= -.24354036E+04 E0= -.24354036E+04  d E =-.243540E+04  mag=     1.0000
   7 F= -.24354006E+04 E0= -.24354006E+04  d E =-.243540E+04  mag=     1.0000
   8 F= -.24354116E+04 E0= -.24354116E+04  d E =-.243541E+04  mag=     1.0000
   9 F= -.24354114E+04 E0= -.24354114E+04  d E =-.243541E+04  mag=     1.0000
  10 F= -.24354146E+04 E0= -.24354146E+04  d E =-.243541E+04  mag=     1.0000
  11 F= -.24354133E+04 E0= -.24354133E+04  d E =-.243541E+04  mag=     1.0000
  12 F= -.24354158E+04 E0= -.24354158E+04  d E =-.243542E+04  mag=     1.0000
  13 F= -.24354148E+04 E0= -.24354148E+04  d E =-.243541E+04  mag=     1.0000
  14 F= -.24354163E+04 E0= -.24354163E+04  d E =-.243542E+04  mag=     1.0000
   1 F= -.24354158E+04 E0= -.24354158E+04  d E =-.154453E-30  mag=     1.0000

       N       E                     dE             d eps       ncg     rms          rms(c)
...
DAV:   3    -0.243542187543E+04    0.81190E-01   -0.21271E-01  2200   0.114E+00    0.619E-01
DAV:   4    -0.243541943453E+04    0.24409E-02   -0.10977E-01  2016   0.617E-01    0.440E-01
DAV:   5    -0.243541716451E+04    0.22700E-02   -0.22947E-02  2104   0.298E-01    0.193E-01
DAV:   6    -0.243541667078E+04    0.49373E-03   -0.21833E-03  1824   0.104E-01    0.124E-01
DAV:   7    -0.243541605949E+04    0.61129E-03   -0.12684E-03  1544   0.122E-01    0.466E-02
DAV:   8    -0.243541584061E+04    0.21888E-03   -0.11100E-03  1512   0.101E-01
   1 F= -.24354158E+04 E0= -.24354158E+04  d E =-.154453E-30  mag=     1.0000

  free  energy   TOTEN  =     -2435.41584061 eV
  energy  without entropy=    -2435.41584061  energy(sigma->0) =    -2435.41584061
```

It has 1 hole more than the nominal charges would give. It started from an earlier relaxed structure of charge −4, whose atoms had ended in other places. In 16 steps F fell by 0.47 eV, E0 ended at −2435.4158 eV, and the largest force ended at 0.042 eV/Å. The cell's moment is 1.00 μB. The relaxation and the second sampling of k took 68 min of wall time on 16 CPU cores.

Its atoms are O 1 to 72, K 73 to 80, Rb 81 to 88, Ta 89 to 111 and Au 112 to 120. These are the relaxed atoms nearest to the defect, and any others that moved far or hold much spin, with the moments that VASP found in their spheres.

| Atom | From the defect (Å) | Offset x, y, z (Å) | Moved (Å) | Moment (μB) |
|---|---|---|---|---|
| Au112 (the defect's) | 0.00 | 0.00 0.00 0.00 | 1.02 | 0.41 |
| O26 | 2.01 | −1.27 −0.40 1.50 | 0.87 | 0.13 |
| O19 | 2.09 | 1.59 −0.08 −1.37 | 0.29 | 0.03 |
| O27 | 2.22 | −1.30 0.35 −1.76 | 0.35 | 0.12 |
| O8 | 2.67 | 1.65 1.56 1.40 | 0.30 | 0.03 |
| Au115 | 2.81 | −0.16 −1.97 1.99 | 0.42 | 0.10 |
| Au114 | 2.95 | 2.40 −1.67 −0.40 | 0.16 | 0.02 |
| O28 | 2.99 | −1.22 2.65 0.67 | 0.22 | 0.00 |
| K79 | 3.10 | −2.38 −1.87 −0.65 | 0.18 | 0.00 |
| O13 | 3.23 | 1.28 2.74 −1.14 | 0.33 | 0.00 |
| Au113 | 3.29 | 2.42 −0.10 2.23 | 0.08 | 0.01 |
| Ta91 | 3.58 | 2.29 1.53 −2.29 | 0.16 | 0.00 |
| Ta97 | 3.90 | 2.26 3.13 0.55 | 0.07 | 0.01 |
| Rb82 | 3.92 | −0.15 1.94 3.40 | 1.17 | 0.00 |
| K76 | 4.42 | −3.26 0.07 2.99 | 0.75 | 0.00 |

VASP's levels round the last filled one were these, in eV.

```
 spin component 1
 k-point     1 :       0.2300    0.2700    0.2920
  band No.  band energies     occupation
    445       0.4736      1.00000
    446       0.6761      1.00000
    447       0.8122      1.00000
    448       0.9487      1.00000
    449       1.0552      1.00000
    450       1.4563      1.00000
    451       3.4299      0.00000
    452       3.6215      0.00000
    453       3.6768      0.00000
    454       3.7695      0.00000
    455       3.8201      0.00000
    456       3.8951      0.00000
 spin component 2
 k-point     1 :       0.2300    0.2700    0.2920
  band No.  band energies     occupation
    444       0.4697      1.00000
    445       0.4855      1.00000
    446       0.7169      1.00000
    447       0.8142      1.00000
    448       1.0263      1.00000
    449       1.1345      1.00000
    450       2.1744      0.00000
    451       3.4303      0.00000
    452       3.6218      0.00000
    453       3.6771      0.00000
    454       3.7707      0.00000
    455       3.8227      0.00000
```

The mean potential at the atoms differs from the perfect cell's so that −0.053 eV is added to each, and the perfect cell's highest filled level, 0.980 eV, is taken away. The shares are from VASP's projections on the atoms.

| Spin | Band | Level (eV) | Filling | Atoms spanned | Largest shares |
|---|---|---|---|---|---|
| up | 450 | 0.42 | 1.00 | 5.1 | Au112 39%, Au115 14%, O26 11% |
| up | 451 | 2.40 | 0.00 | 9.1 | Ta111 22%, Ta109 16%, Ta110 11% |
| down | 449 | 0.10 | 1.00 | 5.6 | O26 31%, Au115 21%, Au112 14% |
| down | 450 | 1.14 | 0.00 | 4 | Au112 46%, Au115 12%, O26 10% |

VASP's potentials at the atoms were these, in eV.

```
       1 -76.6956       2 -76.6953       3 -76.9911       4 -77.2248       5 -77.5845
       6 -77.0362       7 -76.9226       8 -77.1623       9 -77.3890      10 -77.4610
      11 -76.7161      12 -77.4131      13 -76.9180      14 -76.6567      15 -77.3483
      16 -76.9928      17 -76.8623      18 -77.5615      19 -77.6731      20 -77.2445
      21 -77.3180      22 -77.1835      23 -76.8454      24 -76.8462      25 -77.4063
      26 -76.6517      27 -76.9175      28 -76.3518      29 -76.9061      30 -77.1170
      31 -77.2188      32 -77.1260      33 -77.4856      34 -77.6767      35 -77.7139
      36 -77.3953      37 -77.0117      38 -76.9896      39 -77.6357      40 -77.4616
      41 -77.7256      42 -77.2726      43 -77.0131      44 -77.6973      45 -77.5673
      46 -77.4766      47 -76.7677      48 -77.6329      49 -77.5867      50 -76.5818
      51 -77.5186      52 -77.4290      53 -77.0920      54 -77.7339      55 -77.7915
      56 -77.2216      57 -77.5587      58 -77.3073      59 -76.7461      60 -76.9870
      61 -77.8830      62 -77.9683      63 -77.6558      64 -77.9056      65 -77.3671
      66 -77.0110      67 -77.3250      68 -76.9447      69 -77.6300      70 -77.9569
      71 -77.9464      72 -77.9695      73 -14.6610      74 -14.6471      75 -14.7002
      76 -14.4718      77 -14.8923      78 -14.6584      79 -14.4365      80 -14.6832
      81 -15.7204      82 -15.0170      83 -14.7580      84 -15.5488      85 -15.3163
      86 -15.2766      87 -15.2337      88 -15.3949      89 -47.7386      90 -47.9545
      91 -47.7258      92 -47.4519      93 -47.3580      94 -47.5088      95 -47.2604
      96 -47.4580      97 -47.7393      98 -47.8499      99 -48.1376     100 -47.4571
     101 -48.0091     102 -48.0230     103 -47.4630     104 -47.3749     105 -47.9561
     106 -48.1590     107 -47.6126     108 -48.3580     109 -48.2903     110 -48.0405
     111 -48.2835     112 -76.6089     113 -76.2008     114 -76.2729     115 -76.1665
     116 -76.2026     117 -76.4670     118 -76.4292     119 -76.4499     120 -76.5040
```

The point-charge model gives +1.074 eV for the images. Beyond 4.97 Å the 84 far atoms' potentials differ from the model's by −0.078 V, with a scatter of 0.138 V. So E_corr = 1.074 − (−3)(−0.078) = +0.840 eV.

E_defect − E_perfect = −2435.4158 − (−2449.9307) = 14.515 eV.

With the second sampling of k the same atoms gave this.

```
   1 F= -.24353976E+04 E0= -.24353976E+04  d E =-.288515E-14  mag=     1.0000
```

There the difference is −2435.3976 − (−2449.9197) = 14.522 eV. The error bar is √(0.007² + 0.414² + 0.002²), which is rounded to 0.42 eV.

Against the pure elements, with E_F = 0, E_f = 14.515 + (0.840) + (−48.415) − (−50.383) + (−3)(0.577) = 15.59 ± 0.42 eV. It becomes 15.59 + (−10.39) − (0.06) = 5.14 eV when K-rich and 15.59 + (−10.31) − (0.06) = 5.23 eV when K-poor.

##### Charge −3, another start

VASP printed this energy after each step of the relaxation, in eV, and then these last iterations.

```
   1 F= -.24266842E+04 E0= -.24266842E+04  d E =-.585139E-04  mag=     0.9990
   1 F= -.24322429E+04 E0= -.24322429E+04  d E =-.243224E+04  mag=     1.0381
   2 F= -.24337014E+04 E0= -.24336972E+04  d E =-.243370E+04  mag=     1.0271
   3 F= -.24341332E+04 E0= -.24341332E+04  d E =-.243413E+04  mag=     1.0072
   4 F= -.24346172E+04 E0= -.24346172E+04  d E =-.243462E+04  mag=     0.9989
   5 F= -.24342379E+04 E0= -.24342379E+04  d E =-.243424E+04  mag=     0.9985
   6 F= -.24350222E+04 E0= -.24350222E+04  d E =-.243502E+04  mag=     1.0015
   7 F= -.24349619E+04 E0= -.24349619E+04  d E =-.243496E+04  mag=     1.0010
   8 F= -.24351001E+04 E0= -.24351001E+04  d E =-.243510E+04  mag=     1.0002
   9 F= -.24351389E+04 E0= -.24351389E+04  d E =-.243514E+04  mag=     0.9995
  10 F= -.24351610E+04 E0= -.24351610E+04  d E =-.243516E+04  mag=     0.9987
  11 F= -.24351760E+04 E0= -.24351760E+04  d E =-.243518E+04  mag=     1.0005
  12 F= -.24351812E+04 E0= -.24351812E+04  d E =-.243518E+04  mag=     0.9997
  13 F= -.24352001E+04 E0= -.24352001E+04  d E =-.243520E+04  mag=     0.9999
  14 F= -.24352094E+04 E0= -.24352094E+04  d E =-.243521E+04  mag=     0.9993
  15 F= -.24352207E+04 E0= -.24352207E+04  d E =-.243522E+04  mag=     1.0004
  16 F= -.24352229E+04 E0= -.24352229E+04  d E =-.243522E+04  mag=     1.0004
  17 F= -.24352268E+04 E0= -.24352268E+04  d E =-.243523E+04  mag=     0.9997
  18 F= -.24352274E+04 E0= -.24352274E+04  d E =-.243523E+04  mag=     0.9998
  19 F= -.24352296E+04 E0= -.24352296E+04  d E =-.243523E+04  mag=     0.9997
  20 F= -.24352292E+04 E0= -.24352292E+04  d E =-.243523E+04  mag=     0.9999
  21 F= -.24352313E+04 E0= -.24352313E+04  d E =-.243523E+04  mag=     0.9998
  22 F= -.24352305E+04 E0= -.24352305E+04  d E =-.243523E+04  mag=     0.9999
   1 F= -.24352322E+04 E0= -.24352322E+04  d E =-.993181E-12  mag=     1.0000

       N       E                     dE             d eps       ncg     rms          rms(c)
...
DAV:   4    -0.243523759802E+04    0.14415E-01   -0.10951E-01  2416   0.835E-01    0.365E-01
DAV:   5    -0.243523573268E+04    0.18653E-02   -0.25163E-02  2192   0.290E-01    0.246E-01
DAV:   6    -0.243523400688E+04    0.17258E-02   -0.67243E-03  1856   0.147E-01    0.133E-01
DAV:   7    -0.243523300490E+04    0.10020E-02   -0.14756E-03  1632   0.119E-01    0.737E-02
DAV:   8    -0.243523212485E+04    0.88005E-03   -0.45393E-03  2352   0.237E-01    0.605E-02
DAV:   9    -0.243523217389E+04   -0.49039E-04   -0.20346E-03  1744   0.808E-02
   1 F= -.24352322E+04 E0= -.24352322E+04  d E =-.993181E-12  mag=     1.0000

  free  energy   TOTEN  =     -2435.23217389 eV
  energy  without entropy=    -2435.23217389  energy(sigma->0) =    -2435.23217389
```

It has 1 hole more than the nominal charges would give. It started from the perfect crystal's positions, with the bonds round one or two ions bent to hold the extra charge, slightly shaken. In 24 steps F fell by 8.55 eV, E0 ended at −2435.2322 eV, and the largest force ended at 0.037 eV/Å. The cell's moment is 1.00 μB. The relaxation and the second sampling of k took 159 min of wall time on 16 CPU cores.

Its atoms are O 1 to 72, K 73 to 80, Rb 81 to 88, Ta 89 to 111 and Au 112 to 120. These are the relaxed atoms nearest to the defect, and any others that moved far or hold much spin, with the moments that VASP found in their spheres.

| Atom | From the defect (Å) | Offset x, y, z (Å) | Moved (Å) | Moment (μB) |
|---|---|---|---|---|
| Au112 (the defect's) | 0.00 | 0.00 0.00 0.00 | 0.28 | 0.47 |
| O26 | 2.09 | −1.02 −1.28 1.30 | 0.57 | 0.23 |
| O27 | 2.12 | −1.21 −0.43 −1.69 | 0.40 | 0.06 |
| O8 | 2.22 | 1.62 0.70 1.36 | 0.12 | 0.08 |
| O28 | 2.42 | −1.09 1.93 0.97 | 0.33 | 0.00 |
| O13 | 2.53 | 1.32 1.89 −1.04 | 0.22 | 0.04 |
| O19 | 2.56 | 1.88 −0.96 −1.44 | 0.58 | 0.00 |
| Ta91 | 3.33 | 2.40 0.67 −2.22 | 0.05 | 0.00 |
| Au115 | 3.36 | 0.09 −2.76 1.90 | 0.17 | 0.04 |
| Ta97 | 3.39 | 2.35 2.37 0.61 | 0.08 | 0.00 |
| K79 | 3.45 | −2.17 −2.62 −0.60 | 0.09 | 0.00 |
| Au113 | 3.47 | 2.47 −0.89 2.27 | 0.04 | 0.01 |
| Au114 | 3.52 | 2.47 −2.48 −0.32 | 0.16 | 0.00 |
| Ta94 | 3.85 | −2.33 0.00 −3.07 | 0.21 | 0.02 |
| Rb82 | 4.06 | 0.46 1.60 3.71 | 0.48 | 0.00 |
| K76 | 4.07 | −2.82 −0.66 2.86 | 0.34 | 0.01 |
| O16 | 4.93 | 3.77 −0.33 −3.16 | 0.43 | 0.00 |

VASP's levels round the last filled one were these, in eV.

```
 spin component 1
 k-point     1 :       0.2300    0.2700    0.2920
  band No.  band energies     occupation
    445       0.7650      1.00000
    446       0.8090      1.00000
    447       1.1637      1.00000
    448       1.2671      1.00000
    449       1.4316      1.00000
    450       1.9559      1.00000
    451       3.4494      0.00000
    452       3.6141      0.00000
    453       3.6746      0.00000
    454       3.7221      0.00000
    455       3.7969      0.00000
    456       3.8960      0.00000
 spin component 2
 k-point     1 :       0.2300    0.2700    0.2920
  band No.  band energies     occupation
    444       0.6202      1.00000
    445       0.7709      1.00000
    446       0.8101      1.00000
    447       1.2209      1.00000
    448       1.4133      1.00000
    449       1.6131      1.00000
    450       3.0215      0.00000
    451       3.4500      0.00000
    452       3.6151      0.00000
    453       3.6749      0.00000
    454       3.7242      0.00000
    455       3.7982      0.00000
```

The mean potential at the atoms differs from the perfect cell's so that −0.060 eV is added to each, and the perfect cell's highest filled level, 0.980 eV, is taken away. The shares are from VASP's projections on the atoms.

| Spin | Band | Level (eV) | Filling | Atoms spanned | Largest shares |
|---|---|---|---|---|---|
| up | 447 | 0.12 | 1.00 | 6.8 | Au115 27%, Au112 18%, Au113 15% |
| up | 448 | 0.23 | 1.00 | 6 | O26 25%, Au115 24%, Au112 16% |
| up | 449 | 0.39 | 1.00 | 5.2 | Au112 37%, O26 16%, Au115 13% |
| up | 450 | 0.92 | 1.00 | 4 | Au112 44%, O26 19%, Au115 8% |
| up | 451 | 2.41 | 0.00 | 10 | Ta111 21%, Ta109 15%, Ta108 10% |
| down | 447 | 0.18 | 1.00 | 5.9 | Au115 30%, Au113 20%, Au116 13% |
| down | 448 | 0.37 | 1.00 | 4.6 | O26 33%, Au112 23%, Au115 22% |
| down | 449 | 0.57 | 1.00 | 4.6 | Au112 42%, O26 13%, Au115 10% |
| down | 450 | 1.98 | 0.00 | 3.2 | Au112 52%, O26 17%, O8 6% |

VASP's potentials at the atoms were these, in eV.

```
       1 -76.7251       2 -76.8222       3 -77.2232       4 -77.2602       5 -77.5340
       6 -76.8841       7 -76.9396       8 -77.3742       9 -77.3208      10 -77.4293
      11 -76.7082      12 -77.3275      13 -77.0390      14 -76.6352      15 -77.3715
      16 -76.9339      17 -76.8746      18 -77.5836      19 -77.1814      20 -77.2144
      21 -77.3539      22 -77.2099      23 -76.8610      24 -76.8734      25 -77.5032
      26 -76.2353      27 -76.9935      28 -76.4889      29 -77.0967      30 -77.1166
      31 -77.2067      32 -77.1202      33 -77.5003      34 -77.6991      35 -77.7174
      36 -77.4225      37 -77.0055      38 -76.9590      39 -77.6205      40 -77.4432
      41 -77.7425      42 -77.2788      43 -77.0113      44 -77.7185      45 -77.5646
      46 -77.4615      47 -76.7763      48 -77.5903      49 -77.5794      50 -76.6052
      51 -77.5066      52 -77.4304      53 -77.0884      54 -77.7220      55 -77.7953
      56 -77.2420      57 -77.5263      58 -77.3561      59 -76.7610      60 -76.9790
      61 -77.9053      62 -77.9685      63 -77.6675      64 -77.9151      65 -77.3743
      66 -77.0313      67 -77.3555      68 -76.9593      69 -77.6463      70 -77.9460
      71 -77.9468      72 -77.9530      73 -14.6115      74 -14.6305      75 -14.7814
      76 -14.2170      77 -14.8290      78 -14.5998      79 -14.1613      80 -14.7380
      81 -15.5635      82 -14.9602      83 -14.9432      84 -15.5050      85 -15.4096
      86 -15.2826      87 -15.2247      88 -15.4671      89 -47.6773      90 -47.9192
      91 -47.5798      92 -47.4530      93 -47.3227      94 -47.5209      95 -47.2953
      96 -47.4772      97 -47.9450      98 -47.8768      99 -48.1515     100 -47.5809
     101 -48.0052     102 -48.0262     103 -47.4759     104 -47.3873     105 -47.9886
     106 -48.1648     107 -47.6318     108 -48.3671     109 -48.2809     110 -48.0067
     111 -48.3092     112 -75.8184     113 -76.0934     114 -76.1070     115 -75.8013
     116 -76.1733     117 -76.4629     118 -76.4359     119 -76.4756     120 -76.4782
```

The point-charge model gives +1.074 eV for the images. Beyond 4.97 Å the 86 far atoms' potentials differ from the model's by −0.073 V, with a scatter of 0.104 V. So E_corr = 1.074 − (−3)(−0.073) = +0.856 eV.

E_defect − E_perfect = −2435.2322 − (−2449.9307) = 14.699 eV.

With the second sampling of k the same atoms gave this.

```
   1 F= -.24352162E+04 E0= -.24352162E+04  d E =-.919751E-31  mag=     1.0000
```

There the difference is −2435.2162 − (−2449.9197) = 14.703 eV. The error bar is √(0.005² + 0.311² + 0.001²), which is rounded to 0.31 eV.

Against the pure elements, with E_F = 0, E_f = 14.699 + (0.856) + (−48.415) − (−50.383) + (−3)(0.577) = 15.79 ± 0.31 eV. It becomes 15.79 + (−10.39) − (0.06) = 5.34 eV when K-rich and 15.79 + (−10.31) − (0.06) = 5.43 eV when K-poor. The first start shown for this charge has a formation energy lower by 0.200 eV, and that one counts.

##### Charge −4

VASP printed this energy after each step of the relaxation, in eV, and then these last iterations.

```
   1 F= -.24262829E+04 E0= -.24262810E+04  d E =-.381349E-02
   1 F= -.24299883E+04 E0= -.24299877E+04  d E =-.242999E+04
   2 F= -.24312795E+04 E0= -.24312763E+04  d E =-.243128E+04
   3 F= -.24317317E+04 E0= -.24317317E+04  d E =-.243173E+04
   4 F= -.24319590E+04 E0= -.24319590E+04  d E =-.243196E+04
   5 F= -.24320141E+04 E0= -.24320141E+04  d E =-.243201E+04
   6 F= -.24322886E+04 E0= -.24322886E+04  d E =-.243229E+04
   7 F= -.24322864E+04 E0= -.24322864E+04  d E =-.243229E+04
   8 F= -.24324487E+04 E0= -.24324487E+04  d E =-.243245E+04
   9 F= -.24324803E+04 E0= -.24324803E+04  d E =-.243248E+04
  10 F= -.24327102E+04 E0= -.24327102E+04  d E =-.243271E+04
  11 F= -.24327368E+04 E0= -.24327368E+04  d E =-.243274E+04
  12 F= -.24328586E+04 E0= -.24328586E+04  d E =-.243286E+04
  13 F= -.24328805E+04 E0= -.24328805E+04  d E =-.243288E+04
  14 F= -.24329501E+04 E0= -.24329501E+04  d E =-.243295E+04
  15 F= -.24329766E+04 E0= -.24329766E+04  d E =-.243298E+04
  16 F= -.24330454E+04 E0= -.24330454E+04  d E =-.243305E+04
  17 F= -.24330994E+04 E0= -.24330994E+04  d E =-.243310E+04
  18 F= -.24331933E+04 E0= -.24331933E+04  d E =-.243319E+04
  19 F= -.24332305E+04 E0= -.24332305E+04  d E =-.243323E+04
  20 F= -.24332803E+04 E0= -.24332803E+04  d E =-.243328E+04
  21 F= -.24333039E+04 E0= -.24333039E+04  d E =-.243330E+04
  22 F= -.24333273E+04 E0= -.24333273E+04  d E =-.243333E+04
  23 F= -.24333327E+04 E0= -.24333327E+04  d E =-.243333E+04
  24 F= -.24333416E+04 E0= -.24333416E+04  d E =-.243334E+04
  25 F= -.24333437E+04 E0= -.24333437E+04  d E =-.243334E+04
  26 F= -.24333467E+04 E0= -.24333467E+04  d E =-.243335E+04
  27 F= -.24333474E+04 E0= -.24333474E+04  d E =-.243335E+04
   1 F= -.24333484E+04 E0= -.24333484E+04  d E =-.153062E-31

       N       E                     dE             d eps       ncg     rms          rms(c)
...
DAV:   2    -0.243341455530E+04    0.11395E+00   -0.63992E-01   944   0.151E+00    0.148E+00
DAV:   3    -0.243334837724E+04    0.66178E-01   -0.16737E-01  1056   0.106E+00    0.613E-01
DAV:   4    -0.243335012057E+04   -0.17433E-02   -0.10768E-01  1024   0.602E-01    0.429E-01
DAV:   5    -0.243334862651E+04    0.14941E-02   -0.20111E-02  1104   0.279E-01    0.197E-01
DAV:   6    -0.243334857498E+04    0.51536E-04   -0.24924E-03   888   0.900E-02    0.127E-01
DAV:   7    -0.243334842222E+04    0.15276E-03   -0.34675E-04   512   0.644E-02
   1 F= -.24333484E+04 E0= -.24333484E+04  d E =-.153062E-31

  free  energy   TOTEN  =     -2433.34842222 eV
  energy  without entropy=    -2433.34842222  energy(sigma->0) =    -2433.34842222
```

At this charge every ion could keep its nominal one. It started from the perfect crystal's positions, slightly shaken. In 29 steps F fell by 7.07 eV, E0 ended at −2433.3484 eV, and the largest force ended at 0.063 eV/Å. Its electrons are even in number, and this run had no unpaired spins. The relaxation and the second sampling of k took 85 min of wall time on 16 CPU cores.

Its atoms are O 1 to 72, K 73 to 80, Rb 81 to 88, Ta 89 to 111 and Au 112 to 120. These are the relaxed atoms nearest to the defect, and any others that moved far.

| Atom | From the defect (Å) | Offset x, y, z (Å) | Moved (Å) |
|---|---|---|---|
| Au112 (the defect's) | 0.00 | 0.00 0.00 0.00 | 1.12 |
| O26 | 2.03 | −1.38 −0.37 1.44 | 0.94 |
| O19 | 2.11 | 1.50 0.02 −1.49 | 0.30 |
| O27 | 2.56 | −1.36 0.29 −2.15 | 0.55 |
| O8 | 2.75 | 1.62 1.75 1.36 | 0.51 |
| Au115 | 2.81 | −0.36 −2.01 1.93 | 0.53 |
| Au114 | 2.84 | 2.26 −1.63 −0.56 | 0.15 |
| O28 | 3.05 | −1.35 2.69 0.49 | 0.22 |
| K79 | 3.06 | −2.38 −1.75 −0.80 | 0.13 |
| Au113 | 3.09 | 2.28 −0.01 2.09 | 0.12 |
| O13 | 3.34 | 1.17 2.85 −1.28 | 0.38 |
| Ta91 | 3.60 | 2.12 1.60 −2.43 | 0.21 |
| Rb82 | 3.71 | −0.38 1.87 3.18 | 1.32 |
| Ta97 | 3.91 | 2.16 3.24 0.39 | 0.05 |
| K76 | 4.44 | −3.41 0.07 2.85 | 0.78 |
| O3 | 5.21 | 3.62 3.36 1.67 | 0.41 |

VASP's levels round the last filled one were these, in eV.

```
 k-point     1 :       0.2300    0.2700    0.2920
  band No.  band energies     occupation
    445       0.6431      2.00000
    446       0.7605      2.00000
    447       0.9394      2.00000
    448       1.3778      2.00000
    449       1.6120      2.00000
    450       2.0004      2.00000
    451       3.3697      0.00000
    452       3.5778      0.00000
    453       3.6229      0.00000
    454       3.7438      0.00000
    455       3.8332      0.00000
    456       3.8578      0.00000
```

The mean potential at the atoms differs from the perfect cell's so that −0.056 eV is added to each, and the perfect cell's highest filled level, 0.980 eV, is taken away. The shares are from VASP's projections on the atoms.

| Band | Level (eV) | Filling | Atoms spanned | Largest shares |
|---|---|---|---|---|
| 448 | 0.34 | 1.00 | 5.6 | Au112 32%, Au115 20%, Au114 14% |
| 449 | 0.58 | 1.00 | 3.5 | O26 42%, Au112 26%, Au115 20% |
| 450 | 0.96 | 1.00 | 3.9 | Au112 45%, Au115 18%, O26 10% |
| 451 | 2.33 | 0.00 | 8.4 | Ta111 24%, Ta109 17%, Ta110 12% |

VASP's potentials at the atoms were these, in eV.

```
       1 -76.6593       2 -76.6942       3 -76.9037       4 -77.2114       5 -77.6190
       6 -76.9474       7 -76.9045       8 -77.0970       9 -77.3311      10 -77.5282
      11 -76.7814      12 -77.4114      13 -76.9013      14 -76.6695      15 -77.3435
      16 -76.9517      17 -76.8298      18 -77.5700      19 -77.5374      20 -77.2216
      21 -77.3450      22 -77.1847      23 -76.8986      24 -76.8291      25 -77.4777
      26 -75.9883      27 -76.2168      28 -76.3379      29 -76.8429      30 -77.1618
      31 -77.2045      32 -77.1721      33 -77.4744      34 -77.6827      35 -77.7152
      36 -77.3948      37 -77.0525      38 -77.0025      39 -77.6785      40 -77.4979
      41 -77.7798      42 -77.3440      43 -77.0424      44 -77.7481      45 -77.6199
      46 -77.4988      47 -76.7660      48 -77.6351      49 -77.6308      50 -76.5883
      51 -77.5553      52 -77.4753      53 -77.1525      54 -77.8115      55 -77.8578
      56 -77.2778      57 -77.5715      58 -77.3454      59 -76.7497      60 -77.0271
      61 -77.9504      62 -78.0185      63 -77.7124      64 -77.9729      65 -77.4161
      66 -76.9767      67 -77.3504      68 -76.8991      69 -77.6890      70 -78.0275
      71 -77.9743      72 -78.0531      73 -14.7832      74 -14.6462      75 -14.7284
      76 -14.4244      77 -14.8900      78 -14.7205      79 -14.2798      80 -14.7230
      81 -15.8023      82 -14.9485      83 -14.7661      84 -15.5614      85 -15.4551
      86 -15.3580      87 -15.3722      88 -15.4249      89 -47.7907      90 -47.9890
      91 -47.6679      92 -47.4925      93 -47.3653      94 -47.1546      95 -47.2636
      96 -47.4369      97 -47.6448      98 -47.8149      99 -48.1359     100 -47.4472
     101 -48.0524     102 -48.0838     103 -47.4917     104 -47.3695     105 -47.9874
     106 -48.2017     107 -47.6536     108 -48.4184     109 -48.3477     110 -48.1195
     111 -48.3324     112 -75.1857     113 -76.0600     114 -76.0839     115 -75.5732
     116 -76.2193     117 -76.5400     118 -76.5292     119 -76.5128     120 -76.5802
```

The point-charge model gives +1.910 eV for the images. Beyond 4.97 Å the 86 far atoms' potentials differ from the model's by −0.084 V, with a scatter of 0.169 V. So E_corr = 1.910 − (−4)(−0.084) = +1.575 eV.

E_defect − E_perfect = −2433.3484 − (−2449.9307) = 16.582 eV.

With the second sampling of k the same atoms gave this.

```
   1 F= -.24333300E+04 E0= -.24333300E+04  d E =-.105687E-38
```

There the difference is −2433.3300 − (−2449.9197) = 16.590 eV. The error bar is √(0.007² + 0.677² + 0.002²), which is rounded to 0.68 eV.

Against the pure elements, with E_F = 0, E_f = 16.582 + (1.575) + (−48.415) − (−50.383) + (−4)(0.577) = 17.82 ± 0.68 eV. It becomes 17.82 + (−10.39) − (0.06) = 7.37 eV when K-rich and 17.82 + (−10.31) − (0.06) = 7.45 eV when K-poor.

Another start, from the atoms of charge −3, ended at nearly the same energy, in 59 min of wall time on 16 CPU cores.

```
1 F= -.24333490E+04 E0= -.24333490E+04  d E =-.599703E-28
```

##### Its transition levels

Its lowest states cross where E_F = (12.43 − (11.77))/1 = 0.66 eV, from 0 to −1, E_F = (13.97 − (12.43))/1 = 1.54 eV, from −1 to −2, E_F = (15.59 − (13.97))/1 = 1.62 eV, from −2 to −3 and E_F = (17.82 − (15.59))/1 = 2.23 eV, from −3 to −4.

#### The O vacancy, on site O5

##### Charge +2

VASP printed this energy after each step of the relaxation, in eV, and then these last iterations.

```
   1 F= -.24406954E+04 E0= -.24406877E+04  d E =-.154728E-01
   1 F= -.24422320E+04 E0= -.24422269E+04  d E =-.244223E+04
   2 F= -.24424256E+04 E0= -.24424256E+04  d E =-.244243E+04
   3 F= -.24427116E+04 E0= -.24427116E+04  d E =-.244271E+04
   4 F= -.24426713E+04 E0= -.24426713E+04  d E =-.244267E+04
   5 F= -.24428353E+04 E0= -.24428353E+04  d E =-.244284E+04
   6 F= -.24428167E+04 E0= -.24428167E+04  d E =-.244282E+04
   7 F= -.24428832E+04 E0= -.24428832E+04  d E =-.244288E+04
   8 F= -.24428764E+04 E0= -.24428764E+04  d E =-.244288E+04
   9 F= -.24429009E+04 E0= -.24429009E+04  d E =-.244290E+04
  10 F= -.24428959E+04 E0= -.24428959E+04  d E =-.244290E+04
  11 F= -.24429037E+04 E0= -.24429037E+04  d E =-.244290E+04
  12 F= -.24429005E+04 E0= -.24429005E+04  d E =-.244290E+04
  13 F= -.24429047E+04 E0= -.24429047E+04  d E =-.244290E+04
  14 F= -.24429028E+04 E0= -.24429028E+04  d E =-.244290E+04
  15 F= -.24429052E+04 E0= -.24429052E+04  d E =-.244291E+04
   1 F= -.24429046E+04 E0= -.24429046E+04  d E =-.985664E-36

       N       E                     dE             d eps       ncg     rms          rms(c)
...
DAV:   4    -0.244290746481E+04    0.95142E-02   -0.10815E-01  1168   0.752E-01    0.377E-01
DAV:   5    -0.244290615515E+04    0.13097E-02   -0.19392E-02  1064   0.258E-01    0.260E-01
DAV:   6    -0.244290510115E+04    0.10540E-02   -0.92474E-03   880   0.165E-01    0.121E-01
DAV:   7    -0.244290485744E+04    0.24371E-03   -0.10643E-03   752   0.812E-02    0.712E-02
DAV:   8    -0.244290455858E+04    0.29886E-03   -0.10158E-03   688   0.112E-01    0.327E-02
DAV:   9    -0.244290462247E+04   -0.63893E-04   -0.13551E-03   760   0.672E-02
   1 F= -.24429046E+04 E0= -.24429046E+04  d E =-.985664E-36

  free  energy   TOTEN  =     -2442.90462247 eV
  energy  without entropy=    -2442.90462247  energy(sigma->0) =    -2442.90462247
```

At this charge every ion could keep its nominal one. It started from the perfect crystal's positions, slightly shaken. In 17 steps F fell by 2.21 eV, E0 ended at −2442.9046 eV, and the largest force ended at 0.041 eV/Å. Its electrons are even in number, and this run had no unpaired spins. The relaxation and the second sampling of k took 105 min of wall time on 16 CPU cores.

Its atoms are O 1 to 71, K 72 to 79, Rb 80 to 87, Ta 88 to 111 and Au 112 to 119. These are the relaxed atoms nearest to the defect, and any others that moved far.

| Atom | From the defect (Å) | Offset x, y, z (Å) | Moved (Å) |
|---|---|---|---|
| Au112 | 1.88 | −0.82 1.39 −0.98 | 0.29 |
| O11 | 2.25 | 0.28 −2.24 −0.06 | 0.34 |
| Ta89 | 2.28 | −1.09 −1.54 1.27 | 0.21 |
| Ta99 | 2.28 | 1.63 −1.15 −1.12 | 0.21 |
| O9 | 2.55 | −1.96 0.07 1.63 | 0.34 |
| O32 | 2.59 | 2.47 −0.58 0.48 | 0.22 |
| O17 | 2.80 | −0.01 −1.46 −2.39 | 0.08 |
| O24 | 2.94 | −2.22 −1.87 −0.51 | 0.09 |
| O14 | 2.94 | 0.17 −1.34 2.61 | 0.10 |
| O34 | 2.99 | 2.10 0.36 −2.10 | 0.09 |
| K72 | 3.03 | 0.34 1.34 2.69 | 0.13 |
| Au114 | 3.31 | −3.06 −0.20 −1.24 | 0.16 |
| Au113 | 3.54 | −1.00 0.07 −3.39 | 0.02 |
| Au115 | 3.63 | 1.20 1.98 −2.79 | 0.12 |

VASP's levels round the last filled one were these, in eV.

```
 k-point     1 :       0.2300    0.2700    0.2920
  band No.  band energies     occupation
    439       0.0583      2.00000
    440       0.0736      2.00000
    441       0.2328      2.00000
    442       0.4693      2.00000
    443       0.7649      2.00000
    444       1.0672      2.00000
    445       1.5201      0.00000
    446       3.4075      0.00000
    447       3.5043      0.00000
    448       3.5403      0.00000
    449       3.6134      0.00000
    450       3.6835      0.00000
```

The mean potential at the atoms differs from the perfect cell's so that +0.043 eV is added to each, and the perfect cell's highest filled level, 0.980 eV, is taken away. The shares are from VASP's projections on the atoms.

| Band | Level (eV) | Filling | Atoms spanned | Largest shares |
|---|---|---|---|---|
| 444 | 0.13 | 1.00 | 5.6 | Au118 24%, Au119 23%, Au116 20% |
| 445 | 0.58 | 0.00 | 5.6 | Au112 36%, Au115 15%, Au114 13% |

VASP's potentials at the atoms were these, in eV.

```
       1 -76.8817       2 -76.8449       3 -77.6866       4 -77.3636       5 -77.3049
       6 -76.9704       7 -77.3933       8 -77.5682       9 -77.6957      10 -76.6357
      11 -78.2836      12 -77.5112      13 -76.5964      14 -77.6435      15 -77.3327
      16 -76.9797      17 -78.1243      18 -77.7235      19 -77.9258      20 -77.9169
      21 -77.4036      22 -76.8724      23 -76.9870      24 -78.1472      25 -77.9332
      26 -77.5050      27 -77.9573      28 -77.2377      29 -76.9950      30 -77.5963
      31 -76.9850      32 -77.7219      33 -78.5639      34 -78.2903      35 -78.1315
      36 -76.8862      37 -76.9722      38 -77.7107      39 -77.3912      40 -77.6084
      41 -77.3059      42 -76.8751      43 -77.5665      44 -77.4720      45 -77.3555
      46 -76.5941      47 -77.4214      48 -77.5391      49 -76.5655      50 -77.4342
      51 -77.4244      52 -76.9622      53 -77.5377      54 -77.6277      55 -77.2908
      56 -77.5009      57 -77.2979      58 -76.8865      59 -76.8351      60 -77.6837
      61 -77.7913      62 -77.4730      63 -77.7343      64 -77.3641      65 -77.0343
      66 -77.2564      67 -77.0257      68 -77.4582      69 -77.7794      70 -77.7575
      71 -77.6843      72 -14.5664      73 -14.4683      74 -14.5609      75 -14.5800
      76 -14.4387      77 -14.4020      78 -14.4875      79 -14.4646      80 -15.1674
      81 -15.0944      82 -14.9539      83 -15.1986      84 -15.1644      85 -14.7668
      86 -14.7401      87 -15.2283      88 -47.7561      89 -48.1245      90 -47.9428
      91 -47.4601      92 -47.3535      93 -47.9356      94 -48.4229      95 -47.5778
      96 -48.3182      97 -48.2273      98 -47.9948      99 -48.4772     100 -47.6287
     101 -47.9435     102 -47.9891     103 -47.3462     104 -47.3391     105 -47.8716
     106 -48.1249     107 -47.6710     108 -48.1692     109 -48.2145     110 -47.8797
     111 -48.1709     112 -76.6384     113 -76.7989     114 -77.1201     115 -77.2509
     116 -76.1028     117 -76.1394     118 -76.1755     119 -76.1787
```

The point-charge model gives +0.478 eV for the images. Beyond 4.97 Å the 88 far atoms' potentials differ from the model's by +0.039 V, with a scatter of 0.074 V. So E_corr = 0.478 − (+2)(0.039) = +0.399 eV.

E_defect − E_perfect = −2442.9046 − (−2449.9307) = 7.026 eV.

With the second sampling of k the same atoms gave this.

```
   1 F= -.24428959E+04 E0= -.24428959E+04  d E =-.914950E-30
```

There the difference is −2442.8959 − (−2449.9197) = 7.024 eV. The error bar is √(0.002² + 0.148² + 0.001²), which is rounded to 0.15 eV.

Against the pure elements, with E_F = 0, E_f = 7.026 + (0.399) + (−5.676) + (+2)(0.577) = 2.90 ± 0.15 eV. It becomes 2.90 + (−0.29) = 2.61 eV when K-rich and 2.90 + (−0.29) = 2.61 eV when K-poor.

##### Charge +1

VASP printed this energy after each step of the relaxation, in eV, and then these last iterations.

```
   1 F= -.24385616E+04 E0= -.24385573E+04  d E =-.851695E-02  mag=     0.8722
   1 F= -.24409527E+04 E0= -.24409527E+04  d E =-.244095E+04  mag=     1.0000
   2 F= -.24409193E+04 E0= -.24409193E+04  d E =-.244092E+04  mag=     1.0000
   3 F= -.24412556E+04 E0= -.24412556E+04  d E =-.244126E+04  mag=     1.0000
   4 F= -.24415282E+04 E0= -.24415282E+04  d E =-.244153E+04  mag=     1.0000
   5 F= -.24415206E+04 E0= -.24415206E+04  d E =-.244152E+04  mag=     1.0000
   6 F= -.24416574E+04 E0= -.24416574E+04  d E =-.244166E+04  mag=     1.0000
   7 F= -.24416629E+04 E0= -.24416629E+04  d E =-.244166E+04  mag=     1.0001
   8 F= -.24417078E+04 E0= -.24417078E+04  d E =-.244171E+04  mag=     1.0001
   9 F= -.24417057E+04 E0= -.24417057E+04  d E =-.244171E+04  mag=     1.0000
  10 F= -.24417206E+04 E0= -.24417206E+04  d E =-.244172E+04  mag=     0.9999
  11 F= -.24417187E+04 E0= -.24417187E+04  d E =-.244172E+04  mag=     1.0000
  12 F= -.24417236E+04 E0= -.24417236E+04  d E =-.244172E+04  mag=     1.0000
  13 F= -.24417230E+04 E0= -.24417230E+04  d E =-.244172E+04  mag=     1.0000
  14 F= -.24417245E+04 E0= -.24417245E+04  d E =-.244172E+04  mag=     1.0000
   1 F= -.24417239E+04 E0= -.24417239E+04  d E =-.271223E-41  mag=     1.0000

       N       E                     dE             d eps       ncg     rms          rms(c)
...
DAV:   4    -0.244172713152E+04    0.88566E-02   -0.84953E-02  2400   0.684E-01    0.334E-01
DAV:   5    -0.244172579955E+04    0.13320E-02   -0.16967E-02  2176   0.239E-01    0.205E-01
DAV:   6    -0.244172486197E+04    0.93758E-03   -0.41984E-03  1744   0.117E-01    0.110E-01
DAV:   7    -0.244172429478E+04    0.56719E-03   -0.59170E-04  1160   0.874E-02    0.579E-02
DAV:   8    -0.244172381521E+04    0.47957E-03   -0.25579E-03  1952   0.181E-01    0.438E-02
DAV:   9    -0.244172390761E+04   -0.92394E-04   -0.16010E-03  1688   0.679E-02
   1 F= -.24417239E+04 E0= -.24417239E+04  d E =-.271223E-41  mag=     1.0000

  free  energy   TOTEN  =     -2441.72390761 eV
  energy  without entropy=    -2441.72390761  energy(sigma->0) =    -2441.72390761
```

It has 1 electron more than the nominal charges would give. It started from the perfect crystal's positions, with the bonds round one or two ions bent to hold the extra charge, slightly shaken. In 16 steps F fell by 3.16 eV, E0 ended at −2441.7239 eV, and the largest force ended at 0.054 eV/Å. The cell's moment is 1.00 μB. The relaxation and the second sampling of k took 48 min of wall time on 16 CPU cores.

Its atoms are O 1 to 71, K 72 to 79, Rb 80 to 87, Ta 88 to 111 and Au 112 to 119. These are the relaxed atoms nearest to the defect, and any others that moved far or hold much spin, with the moments that VASP found in their spheres.

| Atom | From the defect (Å) | Offset x, y, z (Å) | Moved (Å) | Moment (μB) |
|---|---|---|---|---|
| Au112 | 1.34 | −0.52 1.00 −0.73 | 0.76 | 0.24 |
| Ta89 | 2.17 | −1.07 −1.47 1.19 | 0.11 | 0.01 |
| Ta99 | 2.27 | 1.60 −1.14 −1.15 | 0.20 | 0.01 |
| O11 | 2.35 | 0.28 −2.33 −0.11 | 0.23 | 0.02 |
| O32 | 2.62 | 2.51 −0.61 0.44 | 0.17 | 0.01 |
| O9 | 2.73 | −2.09 −0.01 1.76 | 0.15 | 0.03 |
| O14 | 2.85 | 0.21 −1.30 2.53 | 0.09 | 0.00 |
| O17 | 2.88 | −0.01 −1.52 −2.45 | 0.06 | 0.01 |
| O24 | 2.97 | −2.23 −1.90 −0.54 | 0.04 | 0.02 |
| K72 | 3.03 | 0.30 1.37 2.68 | 0.12 | 0.01 |
| O34 | 3.11 | 2.16 0.29 −2.21 | 0.22 | 0.03 |
| Au114 | 3.31 | −3.05 −0.22 −1.28 | 0.13 | 0.10 |
| Au113 | 3.52 | −1.00 0.07 −3.38 | 0.01 | 0.03 |
| Au115 | 3.65 | 1.22 1.93 −2.85 | 0.11 | 0.11 |

VASP's levels round the last filled one were these, in eV.

```
 spin component 1
 k-point     1 :       0.2300    0.2700    0.2920
  band No.  band energies     occupation
    440       0.0110      1.00000
    441       0.1538      1.00000
    442       0.5416      1.00000
    443       0.6775      1.00000
    444       0.8416      1.00000
    445       0.9913      1.00000
    446       3.4197      0.00000
    447       3.4723      0.00000
    448       3.5701      0.00000
    449       3.6012      0.00000
    450       3.6501      0.00000
    451       3.7583      0.00000
 spin component 2
 k-point     1 :       0.2300    0.2700    0.2920
  band No.  band energies     occupation
    439      -0.0042      1.00000
    440       0.0113      1.00000
    441       0.1550      1.00000
    442       0.6485      1.00000
    443       0.6785      1.00000
    444       0.9914      1.00000
    445       1.3961      0.00000
    446       3.4264      0.00000
    447       3.4813      0.00000
    448       3.5802      0.00000
    449       3.6165      0.00000
    450       3.6574      0.00000
```

The mean potential at the atoms differs from the perfect cell's so that +0.040 eV is added to each, and the perfect cell's highest filled level, 0.980 eV, is taken away. The shares are from VASP's projections on the atoms.

| Spin | Band | Level (eV) | Filling | Atoms spanned | Largest shares |
|---|---|---|---|---|---|
| up | 445 | 0.05 | 1.00 | 5.6 | Au118 24%, Au119 23%, Au116 19% |
| up | 446 | 2.48 | 0.00 | 18.4 | Ta109 10%, Ta111 10%, Ta88 9% |
| down | 444 | 0.05 | 1.00 | 5.6 | Au118 24%, Au119 23%, Au116 19% |
| down | 445 | 0.46 | 0.00 | 5.3 | Au112 37%, Au114 15%, Au115 15% |

VASP's potentials at the atoms were these, in eV.

```
       1 -76.8548       2 -76.8481       3 -77.6702       4 -77.3579       5 -77.3179
       6 -76.9794       7 -77.1742       8 -77.5612       9 -77.5721      10 -76.6244
      11 -77.9590      12 -77.4142      13 -76.6217      14 -77.6004      15 -77.3267
      16 -76.9992      17 -77.9137      18 -77.6918      19 -77.8366      20 -77.7988
      21 -77.4018      22 -76.9004      23 -76.9536      24 -78.0780      25 -77.8647
      26 -77.4265      27 -77.8918      28 -77.1913      29 -77.0076      30 -77.5026
      31 -77.0190      32 -77.6824      33 -78.2834      34 -78.0235      35 -78.0070
      36 -76.9098      37 -76.9885      38 -77.7335      39 -77.4131      40 -77.6769
      41 -77.3003      42 -76.9256      43 -77.6080      44 -77.4801      45 -77.4058
      46 -76.6437      47 -77.4871      48 -77.5666      49 -76.6079      50 -77.4808
      51 -77.4619      52 -76.9681      53 -77.5945      54 -77.6788      55 -77.3033
      56 -77.5624      57 -77.3319      58 -76.9125      59 -76.8787      60 -77.7501
      61 -77.8379      62 -77.5143      63 -77.8109      64 -77.3856      65 -77.0633
      66 -77.3035      67 -77.0629      68 -77.5098      69 -77.8430      70 -77.8259
      71 -77.7644      72 -14.5767      73 -14.5204      74 -14.5185      75 -14.5920
      76 -14.5511      77 -14.5486      78 -14.5690      79 -14.5043      80 -15.2747
      81 -15.0631      82 -14.9416      83 -15.2703      84 -15.2249      85 -14.8791
      86 -14.9150      87 -15.2497      88 -47.7933      89 -48.1260      90 -47.9506
      91 -47.4263      92 -47.3856      93 -47.9465      94 -48.3457      95 -47.6107
      96 -48.2509      97 -48.1784      98 -48.0095      99 -48.3625     100 -47.6471
     101 -47.9705     102 -48.0002     103 -47.4014     104 -47.4089     105 -47.8989
     106 -48.1753     107 -47.6902     108 -48.2155     109 -48.2506     110 -47.9299
     111 -48.2333     112 -76.4554     113 -76.5814     114 -76.8549     115 -76.8559
     116 -76.2023     117 -76.2292     118 -76.2471     119 -76.2713
```

The point-charge model gives +0.119 eV for the images. Beyond 4.97 Å the 88 far atoms' potentials differ from the model's by +0.035 V, with a scatter of 0.056 V. So E_corr = 0.119 − (+1)(0.035) = +0.085 eV.

E_defect − E_perfect = −2441.7239 − (−2449.9307) = 8.207 eV.

With the second sampling of k the same atoms gave this.

```
   1 F= -.24417244E+04 E0= -.24417244E+04  d E =-.193370E-35  mag=     1.0000
```

There the difference is −2441.7244 − (−2449.9197) = 8.195 eV. The error bar is √(0.011² + 0.056² + 0.001²), which is rounded to 0.06 eV.

Against the pure elements, with E_F = 0, E_f = 8.207 + (0.085) + (−5.676) + (+1)(0.577) = 3.19 ± 0.06 eV. It becomes 3.19 + (−0.29) = 2.90 eV when K-rich and 3.19 + (−0.29) = 2.90 eV when K-poor.

##### Charge 0

VASP printed this energy after each step of the relaxation, in eV, and then these last iterations.

```
   1 F= -.24381750E+04 E0= -.24381750E+04  d E =-.472848E-22  mag=     0.0001
   1 F= -.24395050E+04 E0= -.24395050E+04  d E =-.243951E+04  mag=     0.0000
   2 F= -.24403920E+04 E0= -.24403920E+04  d E =-.244039E+04  mag=    -0.0001
   3 F= -.24401616E+04 E0= -.24401616E+04  d E =-.244016E+04  mag=     0.0000
   4 F= -.24405334E+04 E0= -.24405334E+04  d E =-.244053E+04  mag=    -0.0000
   5 F= -.24405637E+04 E0= -.24405637E+04  d E =-.244056E+04  mag=     0.0000
   6 F= -.24405963E+04 E0= -.24405963E+04  d E =-.244060E+04  mag=     0.0000
   7 F= -.24405988E+04 E0= -.24405988E+04  d E =-.244060E+04  mag=    -0.0000
   8 F= -.24406063E+04 E0= -.24406063E+04  d E =-.244061E+04  mag=     0.0000
   9 F= -.24406067E+04 E0= -.24406067E+04  d E =-.244061E+04  mag=     0.0000
  10 F= -.24406094E+04 E0= -.24406094E+04  d E =-.244061E+04  mag=     0.0000
  11 F= -.24406092E+04 E0= -.24406092E+04  d E =-.244061E+04  mag=     0.0000
  12 F= -.24406098E+04 E0= -.24406098E+04  d E =-.244061E+04  mag=     0.0000
   1 F= -.24406096E+04 E0= -.24406096E+04  d E =-.131961E-19  mag=    -0.0000

       N       E                     dE             d eps       ncg     rms          rms(c)
...
DAV:   4    -0.244061488158E+04    0.13937E-01   -0.15871E-01  2384   0.958E-01    0.473E-01
DAV:   5    -0.244061290104E+04    0.19805E-02   -0.32045E-02  2224   0.329E-01    0.305E-01
DAV:   6    -0.244061122803E+04    0.16730E-02   -0.10354E-02  1920   0.193E-01    0.160E-01
DAV:   7    -0.244061037757E+04    0.85046E-03   -0.14421E-03  1648   0.124E-01    0.900E-02
DAV:   8    -0.244060967830E+04    0.69927E-03   -0.32656E-03  2112   0.196E-01    0.556E-02
DAV:   9    -0.244060962224E+04    0.56061E-04   -0.17626E-03  1760   0.952E-02
   1 F= -.24406096E+04 E0= -.24406096E+04  d E =-.131961E-19  mag=    -0.0000

  free  energy   TOTEN  =     -2440.60962224 eV
  energy  without entropy=    -2440.60962224  energy(sigma->0) =    -2440.60962224
```

It has 2 electrons more than the nominal charges would give. It started from PET-MAD's structure, with the bonds round one or two ions bent to hold the extra charge, slightly shaken. In 14 steps F fell by 2.43 eV, E0 ended at −2440.6096 eV, and the largest force ended at 0.051 eV/Å. The cell's moment is 0.00 μB. The relaxation and the second sampling of k took 69 min of wall time on 16 CPU cores.

Its atoms are O 1 to 71, K 72 to 79, Rb 80 to 87, Ta 88 to 111 and Au 112 to 119. These are the relaxed atoms nearest to the defect, and any others that moved far or hold much spin, with the moments that VASP found in their spheres.

| Atom | From the defect (Å) | Offset x, y, z (Å) | Moved (Å) | Moment (μB) |
|---|---|---|---|---|
| Au112 | 0.99 | −0.35 0.79 −0.48 | 1.08 | 0.00 |
| Ta89 | 2.09 | −1.03 −1.42 1.14 | 0.04 | 0.00 |
| Ta99 | 2.25 | 1.58 −1.11 −1.15 | 0.18 | 0.00 |
| O11 | 2.43 | 0.30 −2.41 −0.14 | 0.14 | 0.00 |
| O32 | 2.71 | 2.60 −0.67 0.41 | 0.08 | 0.00 |
| O14 | 2.83 | 0.24 −1.31 2.50 | 0.11 | 0.00 |
| O9 | 2.88 | −2.17 −0.14 1.89 | 0.06 | 0.00 |
| O17 | 2.89 | −0.01 −1.52 −2.46 | 0.07 | 0.00 |
| O24 | 3.00 | −2.23 −1.92 −0.55 | 0.01 | 0.00 |
| K72 | 3.06 | 0.30 1.37 2.71 | 0.14 | 0.00 |
| O34 | 3.14 | 2.18 0.28 −2.24 | 0.26 | 0.00 |
| Au114 | 3.36 | −3.08 −0.25 −1.31 | 0.06 | 0.00 |
| Au113 | 3.49 | −0.98 0.09 −3.34 | 0.03 | 0.00 |
| Au115 | 3.70 | 1.25 1.93 −2.90 | 0.09 | 0.00 |

These pairs are much closer than any of their kind in the perfect crystal: Ta–Au at 2.79 Å and Ta–Au at 2.83 Å.

VASP's levels round the last filled one were these, in eV. The second spin's were the same.

```
 spin component 1
 k-point     1 :       0.2300    0.2700    0.2920
  band No.  band energies     occupation
    440       0.0474      1.00000
    441       0.0890      1.00000
    442       0.6060      1.00000
    443       0.7409      1.00000
    444       0.9203      1.00000
    445       0.9485      1.00000
    446       3.4253      0.00000
    447       3.4741      0.00000
    448       3.5704      0.00000
    449       3.6022      0.00000
    450       3.6997      0.00000
    451       3.7273      0.00000
```

The mean potential at the atoms differs from the perfect cell's so that +0.032 eV is added to each, and the perfect cell's highest filled level, 0.980 eV, is taken away. The shares are from VASP's projections on the atoms.

| Band | Level (eV) | Filling | Atoms spanned | Largest shares |
|---|---|---|---|---|
| 445 | 0.00 | 1.00 | 7.5 | Au114 22%, Au115 19%, Au112 15% |
| 446 | 2.48 | 0.00 | 12.6 | Ta111 17%, Ta109 14%, Ta88 11% |

E_defect − E_perfect = −2440.6096 − (−2449.9307) = 9.321 eV.

With the second sampling of k the same atoms gave this.

```
   1 F= -.24406104E+04 E0= -.24406104E+04  d E =-.257922E-17  mag=     0.0000
```

There the difference is −2440.6104 − (−2449.9197) = 9.309 eV. The error bar is √(0.012² + 0.001²), which is rounded to 0.01 eV.

Against the pure elements, with E_F = 0, E_f = 9.321 + (−5.676) = 3.65 ± 0.01 eV. It becomes 3.65 + (−0.29) = 3.35 eV when K-rich and 3.65 + (−0.29) = 3.35 eV when K-poor.

##### Its transition levels

Its lowest states cross where E_F = (3.19 − (2.90))/1 = 0.29 eV, from +2 to +1 and E_F = (3.65 − (3.19))/1 = 0.45 eV, from +1 to 0.

#### The O interstitial, from void 7

##### Charge 0

VASP printed this energy after each step of the relaxation, in eV, and then these last iterations.

```
   1 F= -.24551556E+04 E0= -.24551556E+04  d E =-.176550E-28  mag=    -0.0000
   1 F= -.24551631E+04 E0= -.24551631E+04  d E =-.245516E+04  mag=     0.0000
   2 F= -.24552936E+04 E0= -.24552936E+04  d E =-.245529E+04  mag=     0.0000
   3 F= -.24552862E+04 E0= -.24552862E+04  d E =-.245529E+04  mag=    -0.0000
   4 F= -.24553186E+04 E0= -.24553186E+04  d E =-.245532E+04  mag=    -0.0000
   5 F= -.24553142E+04 E0= -.24553142E+04  d E =-.245531E+04  mag=     0.0000
   6 F= -.24553231E+04 E0= -.24553231E+04  d E =-.245532E+04  mag=     0.0000
   7 F= -.24553227E+04 E0= -.24553227E+04  d E =-.245532E+04  mag=    -0.0000
   8 F= -.24553252E+04 E0= -.24553252E+04  d E =-.245533E+04  mag=     0.0000
   1 F= -.24553239E+04 E0= -.24553239E+04  d E =-.501023E-28  mag=    -0.0000
   1 F= -.24553254E+04 E0= -.24553254E+04  d E =-.693616E-29  mag=    -0.0000

       N       E                     dE             d eps       ncg     rms          rms(c)
...
DAV:   4    -0.245532780933E+04    0.63373E-02   -0.54038E-02  2432   0.604E-01    0.295E-01
DAV:   5    -0.245532695137E+04    0.85796E-03   -0.12481E-02  2048   0.209E-01    0.199E-01
DAV:   6    -0.245532604011E+04    0.91126E-03   -0.42725E-03  1792   0.124E-01    0.977E-02
DAV:   7    -0.245532561169E+04    0.42843E-03   -0.77693E-04  1312   0.921E-02    0.563E-02
DAV:   8    -0.245532532612E+04    0.28557E-03   -0.14232E-03  1552   0.130E-01    0.382E-02
DAV:   9    -0.245532542388E+04   -0.97765E-04   -0.17939E-03  1600   0.810E-02
   1 F= -.24553254E+04 E0= -.24553254E+04  d E =-.693616E-29  mag=    -0.0000

  free  energy   TOTEN  =     -2455.32542388 eV
  energy  without entropy=    -2455.32542388  energy(sigma->0) =    -2455.32542388
```

It has 2 holes more than the nominal charges would give. It started from PET-MAD's structure, slightly shaken. In 11 steps F fell by 0.17 eV, E0 ended at −2455.3254 eV, and the largest force ended at 0.027 eV/Å. The cell's moment is 0.00 μB. The relaxation and the second sampling of k took 52 min of wall time on 16 CPU cores.

Its atoms are O 1 to 73, K 74 to 81, Rb 82 to 89, Ta 90 to 113 and Au 114 to 121. These are the relaxed atoms nearest to the defect, and any others that moved far or hold much spin, with the moments that VASP found in their spheres.

| Atom | From the defect (Å) | Offset x, y, z (Å) | Moved (Å) | Moment (μB) |
|---|---|---|---|---|
| O73 (the defect's) | 0.00 | 0.00 0.00 0.00 |  | 0.00 |
| O2 | 1.49 | −0.97 0.83 0.77 | 0.62 | 0.00 |
| Ta102 | 1.99 | 0.02 1.89 −0.62 | 0.09 | 0.00 |
| O67 | 2.54 | 1.50 1.09 −1.74 | 0.12 | 0.00 |
| K74 | 2.65 | −1.13 −1.85 1.52 | 0.03 | 0.00 |
| Rb89 | 2.89 | 2.01 0.11 2.07 | 0.10 | 0.00 |
| O56 | 2.93 | 1.42 2.47 0.67 | 0.07 | 0.00 |
| K81 | 2.95 | 2.16 −1.39 −1.45 | 0.08 | 0.00 |
| O3 | 2.99 | −1.20 1.72 −2.13 | 0.02 | 0.00 |
| Au114 | 3.38 | −2.31 −1.52 −1.94 | 0.01 | 0.00 |
| O4 | 3.58 | −1.13 3.39 0.00 | 0.12 | 0.00 |
| O5 | 3.65 | −1.42 −3.18 −1.08 | 0.02 | 0.00 |
| Rb83 | 4.05 | −3.86 1.17 −0.35 | 0.04 | 0.00 |
| O61 | 4.05 | 1.06 3.55 −1.64 | 0.06 | 0.00 |
| Rb86 | 4.13 | −2.31 1.12 3.24 | 0.43 | 0.00 |

These pairs are much closer than any of their kind in the perfect crystal: O–O at 1.49 Å.

VASP's levels round the last filled one were these, in eV. The second spin's were the same.

```
 spin component 1
 k-point     1 :       0.2300    0.2700    0.2920
  band No.  band energies     occupation
    446       0.1383      1.00000
    447       0.1952      1.00000
    448       0.6690      1.00000
    449       0.7179      1.00000
    450       0.9627      1.00000
    451       1.0225      1.00000
    452       3.4802      0.00000
    453       3.5409      0.00000
    454       3.6408      0.00000
    455       3.6953      0.00000
    456       3.7719      0.00000
    457       3.8126      0.00000
```

The mean potential at the atoms differs from the perfect cell's so that −0.015 eV is added to each, and the perfect cell's highest filled level, 0.980 eV, is taken away. The shares are from VASP's projections on the atoms.

| Band | Level (eV) | Filling | Atoms spanned | Largest shares |
|---|---|---|---|---|
| 451 | 0.03 | 1.00 | 6.6 | Au117 22%, Au116 21%, Au114 18% |
| 452 | 2.49 | 0.00 | 19.7 | Ta110 10%, Ta113 9%, Ta108 8% |

E_defect − E_perfect = −2455.3254 − (−2449.9307) = −5.395 eV.

With the second sampling of k the same atoms gave this.

```
   1 F= -.24553201E+04 E0= -.24553201E+04  d E =-.349881E-11  mag=     0.0000
```

There the difference is −2455.3201 − (−2449.9197) = −5.400 eV. The error bar is √(0.006² + 0.001²), which is rounded to 0.01 eV.

Against the pure elements, with E_F = 0, E_f = −5.395 − (−5.676) = 0.28 ± 0.01 eV. It becomes 0.28 − (−0.29) = 0.58 eV when K-rich and 0.28 − (−0.29) = 0.58 eV when K-poor.

##### Charge −1

VASP printed this energy after each step of the relaxation, in eV, and then these last iterations.

```
   1 F= -.24517609E+04 E0= -.24517571E+04  d E =-.743280E-02  mag=     0.4027
   1 F= -.24526786E+04 E0= -.24526786E+04  d E =-.245268E+04  mag=     1.0000
   2 F= -.24532465E+04 E0= -.24532465E+04  d E =-.245325E+04  mag=     1.0000
   3 F= -.24532603E+04 E0= -.24532603E+04  d E =-.245326E+04  mag=     1.0000
   4 F= -.24534417E+04 E0= -.24534417E+04  d E =-.245344E+04  mag=     1.0000
   5 F= -.24534238E+04 E0= -.24534238E+04  d E =-.245342E+04  mag=     1.0000
   6 F= -.24534666E+04 E0= -.24534666E+04  d E =-.245347E+04  mag=     1.0000
   7 F= -.24534524E+04 E0= -.24534524E+04  d E =-.245345E+04  mag=     1.0000
   8 F= -.24534589E+04 E0= -.24534589E+04  d E =-.245346E+04  mag=     1.0000
   9 F= -.24534604E+04 E0= -.24534604E+04  d E =-.245346E+04  mag=     1.0000
  10 F= -.24534362E+04 E0= -.24534362E+04  d E =-.245344E+04  mag=     1.0000
  11 F= -.24534436E+04 E0= -.24534436E+04  d E =-.245344E+04  mag=     1.0000
  12 F= -.24534420E+04 E0= -.24534420E+04  d E =-.245344E+04  mag=     1.0000
  13 F= -.24534190E+04 E0= -.24534190E+04  d E =-.245342E+04  mag=     1.0000
   1 F= -.24534425E+04 E0= -.24534425E+04  d E =-.460498E-32  mag=     1.0000
   1 F= -.24534680E+04 E0= -.24534680E+04  d E =-.792483E-31  mag=     1.0000

       N       E                     dE             d eps       ncg     rms          rms(c)
DAV:   1    -0.245346800747E+04   -0.24535E+04   -0.30667E-04  1024   0.272E-02    0.171E-02
DAV:   2    -0.245346801325E+04   -0.57836E-05   -0.58032E-05  1024   0.121E-02    0.153E-02
DAV:   3    -0.245346801566E+04   -0.24058E-05   -0.20632E-05   976   0.590E-03
   1 F= -.24534680E+04 E0= -.24534680E+04  d E =-.792483E-31  mag=     1.0000

  free  energy   TOTEN  =     -2453.46801566 eV
  energy  without entropy=    -2453.46801566  energy(sigma->0) =    -2453.46801566
```

It has 1 hole more than the nominal charges would give. It started from PET-MAD's structure, with the bonds round one or two ions bent to hold the extra charge, slightly shaken. In 16 steps F fell by 1.71 eV, E0 ended at −2453.4680 eV, and the largest force ended at 0.168 eV/Å. The cell's moment is 1.00 μB. The relaxation and the second sampling of k took 100 min of wall time on 16 CPU cores.

Its atoms are O 1 to 73, K 74 to 81, Rb 82 to 89, Ta 90 to 113 and Au 114 to 121. These are the relaxed atoms nearest to the defect, and any others that moved far or hold much spin, with the moments that VASP found in their spheres.

| Atom | From the defect (Å) | Offset x, y, z (Å) | Moved (Å) | Moment (μB) |
|---|---|---|---|---|
| O73 (the defect's) | 0.00 | 0.00 0.00 0.00 |  | 0.47 |
| Ta102 | 1.92 | −0.24 1.87 −0.35 | 0.19 | −0.07 |
| O2 | 2.11 | −1.35 1.23 1.07 | 0.92 | 0.44 |
| O67 | 2.44 | 1.30 1.28 −1.63 | 0.15 | 0.01 |
| K74 | 2.62 | −1.35 −1.57 1.60 | 0.13 | −0.01 |
| K81 | 2.65 | 1.95 −1.21 −1.32 | 0.06 | 0.01 |
| Rb89 | 2.84 | 1.74 0.24 2.24 | 0.16 | 0.00 |
| O56 | 3.00 | 1.22 2.62 0.81 | 0.10 | 0.00 |
| O3 | 3.05 | −1.42 1.87 −1.95 | 0.02 | 0.00 |
| Au114 | 3.39 | −2.53 −1.36 −1.80 | 0.01 | 0.00 |
| O5 | 3.56 | −1.64 −3.01 −0.95 | 0.02 | 0.00 |
| O4 | 3.83 | −1.33 3.59 0.11 | 0.16 | 0.01 |
| O33 | 3.90 | 1.01 −3.74 −0.46 | 0.03 | 0.00 |
| O66 | 3.91 | 3.11 −2.23 0.81 | 0.02 | 0.00 |
| Rb86 | 4.52 | −2.62 1.28 3.46 | 0.55 | 0.00 |

VASP's levels round the last filled one were these, in eV.

```
 spin component 1
 k-point     1 :       0.2300    0.2700    0.2920
  band No.  band energies     occupation
    447       0.1453      1.00000
    448       0.3339      1.00000
    449       0.6278      1.00000
    450       0.6919      1.00000
    451       0.9475      1.00000
    452       0.9881      1.00000
    453       3.4690      0.00000
    454       3.5515      0.00000
    455       3.6220      0.00000
    456       3.7421      0.00000
    457       3.7534      0.00000
    458       3.8125      0.00000
 spin component 2
 k-point     1 :       0.2300    0.2700    0.2920
  band No.  band energies     occupation
    446       0.1305      1.00000
    447       0.1596      1.00000
    448       0.6293      1.00000
    449       0.7005      1.00000
    450       0.9478      1.00000
    451       0.9915      1.00000
    452       2.7882      0.00000
    453       3.4696      0.00000
    454       3.5522      0.00000
    455       3.6225      0.00000
    456       3.7439      0.00000
    457       3.7553      0.00000
```

The mean potential at the atoms differs from the perfect cell's so that −0.027 eV is added to each, and the perfect cell's highest filled level, 0.980 eV, is taken away. The shares are from VASP's projections on the atoms.

| Spin | Band | Level (eV) | Filling | Atoms spanned | Largest shares |
|---|---|---|---|---|---|
| up | 452 | −0.02 | 1.00 | 8 | Au117 19%, Au116 18%, Au114 18% |
| up | 453 | 2.46 | 0.00 | 14.4 | Ta113 14%, Ta111 12%, Ta110 10% |
| down | 451 | −0.02 | 1.00 | 8.1 | Au117 19%, Au116 18%, Au114 18% |
| down | 452 | 1.78 | 0.00 | 2.5 | O73 46%, O2 42%, K81 4% |

VASP's potentials at the atoms were these, in eV.

```
       1 -76.7490       2 -76.6185       3 -77.5333       4 -76.9670       5 -77.6564
       6 -77.2257       7 -76.9289       8 -77.5848       9 -77.4409      10 -77.4681
      11 -76.6694      12 -77.4975      13 -77.4707      14 -76.6874      15 -77.5137
      16 -77.4258      17 -76.9236      18 -77.5957      19 -77.6581      20 -77.2578
      21 -77.5861      22 -77.3286      23 -76.8483      24 -76.8860      25 -77.7844
      26 -77.8144      27 -77.4274      28 -77.8245      29 -77.3567      30 -77.0709
      31 -77.3831      32 -77.0359      33 -77.4445      34 -77.7620      35 -77.7999
      36 -77.7733      37 -76.8946      38 -76.9087      39 -77.5959      40 -77.4074
      41 -77.6516      42 -77.2860      43 -77.0133      44 -77.6586      45 -77.5225
      46 -77.4147      47 -76.5952      48 -77.4728      49 -77.4882      50 -76.6085
      51 -77.4113      52 -77.4341      53 -76.9806      54 -77.5397      55 -77.7080
      56 -77.2465      57 -77.5063      58 -77.3853      59 -76.8799      60 -76.8986
      61 -77.6385      62 -77.8119      63 -77.5706      64 -77.7390      65 -77.3831
      66 -76.9300      67 -77.0520      68 -77.0280      69 -77.5665      70 -77.8363
      71 -77.8276      72 -77.7987      73 -76.5663      74 -14.3554      75 -14.5346
      76 -14.6464      77 -14.6369      78 -14.5913      79 -14.6844      80 -14.6434
      81 -14.1443      82 -15.2873      83 -14.7504      84 -14.9884      85 -15.3580
      86 -15.0632      87 -15.0288      88 -15.0847      89 -15.0321      90 -47.7004
      91 -48.0116      92 -47.9684      93 -47.4272      94 -47.4383      95 -47.8661
      96 -48.2013      97 -47.6575      98 -48.1990      99 -48.1888     100 -47.6435
     101 -48.1781     102 -47.5118     103 -47.9985     104 -47.9984     105 -47.3374
     106 -47.4379     107 -47.9439     108 -47.9589     109 -47.6344     110 -48.2354
     111 -48.2273     112 -47.9483     113 -48.2509     114 -76.1949     115 -76.2470
     116 -76.3226     117 -76.2676     118 -76.2853     119 -76.2894     120 -76.2500
     121 -76.3183
```

The point-charge model gives +0.119 eV for the images. Beyond 4.97 Å the 88 far atoms' potentials differ from the model's by −0.031 V, with a scatter of 0.038 V. So E_corr = 0.119 − (−1)(−0.031) = +0.089 eV.

E_defect − E_perfect = −2453.4680 − (−2449.9307) = −3.537 eV.

With the second sampling of k the same atoms gave this.

```
   1 F= -.24534599E+04 E0= -.24534599E+04  d E =-.403473E-28  mag=     1.0000
```

There the difference is −2453.4599 − (−2449.9197) = −3.540 eV. The error bar is √(0.003² + 0.038² + 0.006²), which is rounded to 0.04 eV.

Against the pure elements, with E_F = 0, E_f = −3.537 + (0.089) − (−5.676) + (−1)(0.577) = 1.65 ± 0.04 eV. It becomes 1.65 − (−0.29) = 1.94 eV when K-rich and 1.65 − (−0.29) = 1.95 eV when K-poor.

##### Charge −1, another start, from the atoms of charge −2

VASP printed this energy after each step of the relaxation, in eV, and then these last iterations.

```
   1 F= -.24528563E+04 E0= -.24528518E+04  d E =-.904942E-02  mag=     0.9055
   1 F= -.24527445E+04 E0= -.24527390E+04  d E =-.245274E+04  mag=     0.9971
   2 F= -.24529291E+04 E0= -.24529240E+04  d E =-.245293E+04  mag=     0.9976
   3 F= -.24529273E+04 E0= -.24529216E+04  d E =-.245293E+04  mag=     0.9985
   4 F= -.24529496E+04 E0= -.24529437E+04  d E =-.245295E+04  mag=     1.0001
   5 F= -.24531087E+04 E0= -.24531087E+04  d E =-.245311E+04  mag=     0.9988
   6 F= -.24512780E+04 E0= -.24512780E+04  d E =-.245128E+04  mag=     1.0020
   7 F= -.24531828E+04 E0= -.24531828E+04  d E =-.245318E+04  mag=     1.0005
   8 F= -.24532340E+04 E0= -.24532340E+04  d E =-.245323E+04  mag=     1.0011
   9 F= -.24532690E+04 E0= -.24532690E+04  d E =-.245327E+04  mag=     0.9996
  10 F= -.24532996E+04 E0= -.24532996E+04  d E =-.245330E+04  mag=     0.9996
  11 F= -.24533049E+04 E0= -.24533049E+04  d E =-.245330E+04  mag=     1.0004
  12 F= -.24533136E+04 E0= -.24533136E+04  d E =-.245331E+04  mag=     1.0005
  13 F= -.24533152E+04 E0= -.24533152E+04  d E =-.245332E+04  mag=     0.9997
  14 F= -.24533175E+04 E0= -.24533175E+04  d E =-.245332E+04  mag=     1.0003
  15 F= -.24533184E+04 E0= -.24533184E+04  d E =-.245332E+04  mag=     1.0003
  16 F= -.24533193E+04 E0= -.24533193E+04  d E =-.245332E+04  mag=     1.0000
  17 F= -.24533199E+04 E0= -.24533199E+04  d E =-.245332E+04  mag=     1.0000
   1 F= -.24533201E+04 E0= -.24533201E+04  d E =-.145862E-27  mag=     1.0000

       N       E                     dE             d eps       ncg     rms          rms(c)
...
DAV:   5    -0.245332444350E+04    0.10304E-02   -0.31801E-02  1920   0.325E-01    0.311E-01
DAV:   6    -0.245332218533E+04    0.22582E-02   -0.94147E-03  1920   0.173E-01    0.153E-01
DAV:   7    -0.245332112139E+04    0.10639E-02   -0.30555E-03  2096   0.144E-01    0.891E-02
DAV:   8    -0.245332028626E+04    0.83513E-03   -0.37683E-03  2144   0.212E-01    0.590E-02
DAV:   9    -0.245332025826E+04    0.27996E-04   -0.24403E-03  1864   0.115E-01    0.848E-02
DAV:  10    -0.245332014958E+04    0.10868E-03   -0.35953E-04  1024   0.390E-02
   1 F= -.24533201E+04 E0= -.24533201E+04  d E =-.145862E-27  mag=     1.0000

  free  energy   TOTEN  =     -2453.32014958 eV
  energy  without entropy=    -2453.32014958  energy(sigma->0) =    -2453.32014958
```

It has 1 hole more than the nominal charges would give. It started from an earlier relaxed structure of charge −2, whose atoms had ended in other places. In 19 steps F fell by 0.46 eV, E0 ended at −2453.3202 eV, and the largest force ended at 0.035 eV/Å. The cell's moment is 1.00 μB. The relaxation and the second sampling of k took 113 min of wall time on 16 CPU cores.

Its atoms are O 1 to 73, K 74 to 81, Rb 82 to 89, Ta 90 to 113 and Au 114 to 121. These are the relaxed atoms nearest to the defect, and any others that moved far or hold much spin, with the moments that VASP found in their spheres.

| Atom | From the defect (Å) | Offset x, y, z (Å) | Moved (Å) | Moment (μB) |
|---|---|---|---|---|
| O73 (the defect's) | 0.00 | 0.00 0.00 0.00 |  | 0.54 |
| Ta93 | 1.92 | 0.67 −1.45 1.07 | 0.30 | −0.07 |
| O11 | 2.22 | 1.88 −0.02 1.19 | 0.53 | 0.34 |
| O30 | 2.40 | −0.76 −2.27 −0.15 | 0.47 | 0.03 |
| Rb83 | 2.65 | 1.63 1.81 −1.03 | 0.21 | 0.00 |
| Rb85 | 2.74 | −2.18 0.77 1.47 | 0.20 | 0.00 |
| K77 | 2.84 | −1.84 −0.82 −2.00 | 0.21 | 0.01 |
| O53 | 2.87 | −0.65 −1.25 2.50 | 0.21 | 0.00 |
| O10 | 3.27 | 1.85 −2.70 0.06 | 0.09 | 0.00 |
| O50 | 3.71 | −0.18 2.55 2.69 | 0.11 | 0.00 |
| O31 | 3.90 | −2.65 1.63 −2.36 | 0.08 | 0.00 |
| O45 | 3.93 | 1.81 −2.18 2.73 | 0.09 | 0.01 |
| O12 | 4.07 | −0.53 3.56 −1.90 | 0.01 | 0.00 |
| O26 | 4.11 | 0.01 −1.28 −3.90 | 0.02 | 0.00 |
| O38 | 4.58 | −4.49 0.87 −0.28 | 0.30 | 0.00 |
| O40 | 5.25 | −0.71 −5.18 −0.47 | 0.40 | 0.00 |

VASP's levels round the last filled one were these, in eV.

```
 spin component 1
 k-point     1 :       0.2300    0.2700    0.2920
  band No.  band energies     occupation
    447       0.1097      1.00000
    448       0.1183      1.00000
    449       0.6371      1.00000
    450       0.6637      1.00000
    451       0.9265      1.00000
    452       0.9589      1.00000
    453       3.4346      0.00000
    454       3.4911      0.00000
    455       3.6094      0.00000
    456       3.6655      0.00000
    457       3.7305      0.00000
    458       3.7785      0.00000
 spin component 2
 k-point     1 :       0.2300    0.2700    0.2920
  band No.  band energies     occupation
    446       0.1163      1.00000
    447       0.1290      1.00000
    448       0.6371      1.00000
    449       0.6643      1.00000
    450       0.9272      1.00000
    451       0.9593      1.00000
    452       2.2637      0.00000
    453       3.4348      0.00000
    454       3.4911      0.00000
    455       3.6095      0.00000
    456       3.6658      0.00000
    457       3.7310      0.00000
```

The mean potential at the atoms differs from the perfect cell's so that −0.023 eV is added to each, and the perfect cell's highest filled level, 0.980 eV, is taken away. The shares are from VASP's projections on the atoms.

| Spin | Band | Level (eV) | Filling | Atoms spanned | Largest shares |
|---|---|---|---|---|---|
| up | 452 | −0.04 | 1.00 | 10.6 | Au121 17%, Au120 13%, Au118 12% |
| up | 453 | 2.43 | 0.00 | 19.4 | Ta101 10%, Ta98 9%, Ta99 9% |
| down | 451 | −0.04 | 1.00 | 10.7 | Au121 16%, Au120 13%, Au118 12% |
| down | 452 | 1.26 | 0.00 | 2.5 | O73 54%, O11 33%, O30 3% |

VASP's potentials at the atoms were these, in eV.

```
       1 -76.9069       2 -76.8641       3 -77.5772       4 -77.3670       5 -77.6879
       6 -77.2992       7 -76.9769       8 -77.6208       9 -77.5043      10 -77.4308
      11 -76.5225      12 -77.5177      13 -77.5354      14 -76.5622      15 -77.4518
      16 -77.3779      17 -76.9958      18 -77.6250      19 -77.7050      20 -77.3016
      21 -77.5619      22 -77.3946      23 -76.8519      24 -76.9455      25 -77.7586
      26 -77.8569      27 -77.5438      28 -77.8214      29 -77.3459      30 -76.7720
      31 -77.3594      32 -77.0051      33 -77.5775      34 -77.8399      35 -77.8714
      36 -77.8006      37 -76.8858      38 -76.8920      39 -77.5653      40 -77.2855
      41 -77.6689      42 -77.2417      43 -76.7574      44 -77.6230      45 -77.1633
      46 -77.4420      47 -76.6968      48 -77.5164      49 -77.5476      50 -76.6495
      51 -77.4652      52 -77.3399      53 -76.9854      54 -77.5915      55 -77.6433
      56 -77.2822      57 -77.6064      58 -77.2480      59 -76.8883      60 -76.7618
      61 -77.7890      62 -77.9096      63 -77.5686      64 -77.8111      65 -77.3590
      66 -77.0842      67 -77.3849      68 -77.0662      69 -77.4283      70 -77.7264
      71 -77.7862      72 -77.6180      73 -76.7965      74 -14.3547      75 -14.6005
      76 -14.6339      77 -14.3664      78 -14.5970      79 -14.5546      80 -14.6378
      81 -14.6750      82 -15.2954      83 -14.4761      84 -14.9084      85 -14.9739
      86 -15.1360      87 -14.9535      88 -15.0415      89 -15.3040      90 -47.6495
      91 -48.0204      92 -47.9539      93 -47.3238      94 -47.2688      95 -47.9495
      96 -48.1800      97 -47.6659      98 -48.2660      99 -48.1867     100 -47.9624
     101 -48.2782     102 -47.6522     103 -47.9895     104 -47.8018     105 -47.4377
     106 -47.3922     107 -47.9731     108 -48.2126     109 -47.6495     110 -48.2955
     111 -48.1885     112 -47.6430     113 -48.1681     114 -76.2414     115 -76.2644
     116 -76.2754     117 -76.3089     118 -76.2648     119 -76.2364     120 -76.3524
     121 -76.2357
```

The point-charge model gives +0.119 eV for the images. Beyond 4.97 Å the 87 far atoms' potentials differ from the model's by −0.039 V, with a scatter of 0.053 V. So E_corr = 0.119 − (−1)(−0.039) = +0.081 eV.

E_defect − E_perfect = −2453.3202 − (−2449.9307) = −3.389 eV.

With the second sampling of k the same atoms gave this.

```
   1 F= -.24533101E+04 E0= -.24533101E+04  d E =-.279322E-36  mag=     1.0000
```

There the difference is −2453.3101 − (−2449.9197) = −3.390 eV. The error bar is √(0.001² + 0.053² + 0.001²), which is rounded to 0.06 eV.

Against the pure elements, with E_F = 0, E_f = −3.389 + (0.081) − (−5.676) + (−1)(0.577) = 1.79 ± 0.06 eV. It becomes 1.79 − (−0.29) = 2.08 eV when K-rich and 1.79 − (−0.29) = 2.08 eV when K-poor. The first start shown for this charge has a formation energy lower by 0.140 eV, and that one counts.

##### Charge −2, started in void 1, away from the host's anions

VASP printed this energy after each step of the relaxation, in eV, and then these last iterations.

```
   1 F= -.24470715E+04 E0= -.24470650E+04  d E =-.131714E-01
   1 F= -.24487584E+04 E0= -.24487584E+04  d E =-.244876E+04
   2 F= -.24492679E+04 E0= -.24492679E+04  d E =-.244927E+04
   3 F= -.24500143E+04 E0= -.24500143E+04  d E =-.245001E+04
   4 F= -.24503971E+04 E0= -.24503971E+04  d E =-.245040E+04
   5 F= -.24505623E+04 E0= -.24505623E+04  d E =-.245056E+04
   6 F= -.24508020E+04 E0= -.24508020E+04  d E =-.245080E+04
   7 F= -.24507928E+04 E0= -.24507928E+04  d E =-.245079E+04
   8 F= -.24509339E+04 E0= -.24509339E+04  d E =-.245093E+04
   9 F= -.24509574E+04 E0= -.24509574E+04  d E =-.245096E+04
  10 F= -.24511179E+04 E0= -.24511179E+04  d E =-.245112E+04
  11 F= -.24511177E+04 E0= -.24511177E+04  d E =-.245112E+04
  12 F= -.24511945E+04 E0= -.24511945E+04  d E =-.245119E+04
  13 F= -.24511813E+04 E0= -.24511813E+04  d E =-.245118E+04
  14 F= -.24512153E+04 E0= -.24512153E+04  d E =-.245122E+04
  15 F= -.24512037E+04 E0= -.24512037E+04  d E =-.245120E+04
  16 F= -.24512339E+04 E0= -.24512339E+04  d E =-.245123E+04
  17 F= -.24512186E+04 E0= -.24512186E+04  d E =-.245122E+04
  18 F= -.24512623E+04 E0= -.24512623E+04  d E =-.245126E+04
  19 F= -.24511961E+04 E0= -.24511961E+04  d E =-.245120E+04
  20 F= -.24512943E+04 E0= -.24512943E+04  d E =-.245129E+04
  21 F= -.24512971E+04 E0= -.24512971E+04  d E =-.245130E+04
  22 F= -.24513267E+04 E0= -.24513267E+04  d E =-.245133E+04
  23 F= -.24513327E+04 E0= -.24513327E+04  d E =-.245133E+04
  24 F= -.24513775E+04 E0= -.24513775E+04  d E =-.245138E+04
  25 F= -.24513560E+04 E0= -.24513560E+04  d E =-.245136E+04
  26 F= -.24514228E+04 E0= -.24514228E+04  d E =-.245142E+04
  27 F= -.24514880E+04 E0= -.24514880E+04  d E =-.245149E+04
  28 F= -.24515597E+04 E0= -.24515597E+04  d E =-.245156E+04
  29 F= -.24516526E+04 E0= -.24516526E+04  d E =-.245165E+04
  30 F= -.24517307E+04 E0= -.24517307E+04  d E =-.245173E+04
  31 F= -.24518530E+04 E0= -.24518530E+04  d E =-.245185E+04
  32 F= -.24519123E+04 E0= -.24519123E+04  d E =-.245191E+04
  33 F= -.24519574E+04 E0= -.24519574E+04  d E =-.245196E+04
  34 F= -.24519144E+04 E0= -.24519144E+04  d E =-.245191E+04
  35 F= -.24519911E+04 E0= -.24519911E+04  d E =-.245199E+04
  36 F= -.24519643E+04 E0= -.24519643E+04  d E =-.245196E+04
  37 F= -.24520157E+04 E0= -.24520157E+04  d E =-.245202E+04
  38 F= -.24519867E+04 E0= -.24519867E+04  d E =-.245199E+04
  39 F= -.24520221E+04 E0= -.24520221E+04  d E =-.245202E+04
  40 F= -.24520136E+04 E0= -.24520136E+04  d E =-.245201E+04
  41 F= -.24520263E+04 E0= -.24520263E+04  d E =-.245203E+04
  42 F= -.24519631E+04 E0= -.24519631E+04  d E =-.245196E+04
  43 F= -.24520257E+04 E0= -.24520257E+04  d E =-.245203E+04
  44 F= -.24520094E+04 E0= -.24520094E+04  d E =-.245201E+04
  45 F= -.24520245E+04 E0= -.24520245E+04  d E =-.245202E+04
  46 F= -.24520208E+04 E0= -.24520208E+04  d E =-.245202E+04
   1 F= -.24520213E+04 E0= -.24520213E+04  d E =-.184477E-25

       N       E                     dE             d eps       ncg     rms          rms(c)
DAV:   1    -0.245202130365E+04   -0.24520E+04   -0.46085E-05   488   0.684E-03    0.732E-03
DAV:   2    -0.245202130469E+04   -0.10411E-05   -0.91340E-06   488   0.357E-03    0.711E-03
DAV:   3    -0.245202130485E+04   -0.16498E-06   -0.25287E-06   488   0.166E-03
   1 F= -.24520213E+04 E0= -.24520213E+04  d E =-.184477E-25

  free  energy   TOTEN  =     -2452.02130485 eV
  energy  without entropy=    -2452.02130485  energy(sigma->0) =    -2452.02130485
```

At this charge every ion could keep its nominal one. It started from the perfect crystal's positions, slightly shaken. In 48 steps F fell by 4.95 eV, E0 ended at −2452.0213 eV, and the largest force ended at 0.206 eV/Å. Its electrons are even in number, and this run had no unpaired spins. The relaxation and the second sampling of k took 185 min of wall time on 16 CPU cores.

Its atoms are O 1 to 73, K 74 to 81, Rb 82 to 89, Ta 90 to 113 and Au 114 to 121. These are the relaxed atoms nearest to the defect, and any others that moved far.

| Atom | From the defect (Å) | Offset x, y, z (Å) | Moved (Å) |
|---|---|---|---|
| O73 (the defect's) | 0.00 | 0.00 0.00 0.00 |  |
| Ta93 | 1.83 | 0.92 −1.19 1.04 | 0.60 |
| O30 | 2.54 | −0.38 −2.51 −0.11 | 0.77 |
| K77 | 2.59 | −1.69 −0.85 −1.76 | 0.29 |
| O11 | 2.63 | 2.25 0.00 1.35 | 0.68 |
| Rb83 | 2.65 | 1.78 1.78 −0.84 | 0.13 |
| Rb85 | 2.68 | −1.93 0.85 1.65 | 0.24 |
| O53 | 2.85 | −0.39 −1.24 2.54 | 0.31 |
| O10 | 3.33 | 2.16 −2.53 0.12 | 0.27 |
| O31 | 3.66 | −2.40 1.66 −2.21 | 0.08 |
| O50 | 3.83 | 0.06 2.57 2.84 | 0.12 |
| O26 | 3.94 | 0.21 −1.24 −3.74 | 0.05 |
| O12 | 4.03 | −0.30 3.61 −1.76 | 0.04 |
| O20 | 4.13 | −2.60 3.21 0.19 | 0.12 |
| O38 | 4.23 | −4.15 0.83 −0.14 | 0.42 |
| O60 | 4.55 | −0.50 −3.95 2.21 | 0.42 |
| O40 | 5.38 | −0.58 −5.34 −0.28 | 0.60 |
| O43 | 6.10 | −2.80 −5.29 1.18 | 0.32 |

VASP's levels round the last filled one were these, in eV.

```
 k-point     1 :       0.2300    0.2700    0.2920
  band No.  band energies     occupation
    447       0.1381      2.00000
    448       0.5740      2.00000
    449       0.6568      2.00000
    450       0.8761      2.00000
    451       0.8926      2.00000
    452       0.9404      2.00000
    453       3.4103      0.00000
    454       3.4734      0.00000
    455       3.5804      0.00000
    456       3.6715      0.00000
    457       3.6954      0.00000
    458       3.7678      0.00000
```

The mean potential at the atoms differs from the perfect cell's so that −0.038 eV is added to each, and the perfect cell's highest filled level, 0.980 eV, is taken away. The shares are from VASP's projections on the atoms.

| Band | Level (eV) | Filling | Atoms spanned | Largest shares |
|---|---|---|---|---|
| 452 | −0.08 | 1.00 | 7 | Au116 22%, Au117 21%, Au115 16% |
| 453 | 2.39 | 0.00 | 16.3 | Ta101 13%, Ta98 11%, Ta99 10% |

VASP's potentials at the atoms were these, in eV.

```
       1 -76.9258       2 -76.8980       3 -77.6075       4 -77.4217       5 -77.7068
       6 -77.3297       7 -76.9999       8 -77.6805       9 -77.5330      10 -77.2860
      11 -75.5598      12 -77.4947      13 -77.5634      14 -76.5154      15 -77.4260
      16 -77.3469      17 -77.0332      18 -77.6274      19 -77.7457      20 -77.3133
      21 -77.5520      22 -77.4122      23 -76.8455      24 -76.9710      25 -77.7658
      26 -77.8801      27 -77.5877      28 -77.8607      29 -77.3425      30 -76.4750
      31 -77.3328      32 -76.8433      33 -77.6205      34 -77.8988      35 -77.8894
      36 -77.8244      37 -76.8958      38 -76.9019      39 -77.5847      40 -77.2362
      41 -77.6999      42 -77.1696      43 -76.6121      44 -77.6590      45 -76.7803
      46 -77.4996      47 -76.7717      48 -77.5902      49 -77.5628      50 -76.6917
      51 -77.4808      52 -77.2624      53 -76.9268      54 -77.6319      55 -77.6458
      56 -77.3233      57 -77.6617      58 -77.2124      59 -76.9151      60 -76.7241
      61 -77.8234      62 -77.9622      63 -77.5951      64 -77.8384      65 -77.3573
      66 -77.1235      67 -77.4381      68 -77.0708      69 -77.4251      70 -77.7175
      71 -77.7728      72 -77.5513      73 -75.5364      74 -14.1191      75 -14.6804
      76 -14.7298      77 -14.0906      78 -14.6848      79 -14.5097      80 -14.7196
      81 -14.7712      82 -15.3068      83 -14.3801      84 -14.9675      85 -14.8419
      86 -15.0494      87 -14.9898      88 -15.1677      89 -15.3985      90 -47.6593
      91 -47.9781      92 -47.9499      93 -46.6244      94 -47.1667      95 -47.9859
      96 -48.1838      97 -47.6869      98 -48.3153      99 -48.2003     100 -47.9970
     101 -48.2933     102 -47.6838     103 -48.0286     104 -47.5293     105 -47.4912
     106 -47.4206     107 -47.9692     108 -48.2556     109 -47.6568     110 -48.3312
     111 -48.2043     112 -47.4443     113 -48.1594     114 -76.2834     115 -76.3112
     116 -76.2705     117 -76.3534     118 -76.3426     119 -76.2922     120 -76.4283
     121 -76.2759
```

The point-charge model gives +0.478 eV for the images. Beyond 4.97 Å the 87 far atoms' potentials differ from the model's by −0.058 V, with a scatter of 0.101 V. So E_corr = 0.478 − (−2)(−0.058) = +0.361 eV.

E_defect − E_perfect = −2452.0213 − (−2449.9307) = −2.091 eV.

With the second sampling of k the same atoms gave this.

```
   1 F= -.24520116E+04 E0= -.24520116E+04  d E =-.252776E-13
```

There the difference is −2452.0116 − (−2449.9197) = −2.092 eV. The error bar is √(0.001² + 0.203² + 0.011²), which is rounded to 0.20 eV.

Against the pure elements, with E_F = 0, E_f = −2.091 + (0.361) − (−5.676) + (−2)(0.577) = 2.79 ± 0.20 eV. It becomes 2.79 − (−0.29) = 3.09 eV when K-rich and 2.79 − (−0.29) = 3.09 eV when K-poor.

##### Charge −2, another start, from the atoms of charge −1

VASP printed this energy after each step of the relaxation, in eV, and then these last iterations.

```
   1 F= -.24502102E+04 E0= -.24502081E+04  d E =-.427140E-02
   1 F= -.24513924E+04 E0= -.24513924E+04  d E =-.245139E+04
   2 F= -.24516159E+04 E0= -.24516159E+04  d E =-.245162E+04
   3 F= -.24517511E+04 E0= -.24517511E+04  d E =-.245175E+04
   4 F= -.24517716E+04 E0= -.24517716E+04  d E =-.245177E+04
   5 F= -.24518232E+04 E0= -.24518232E+04  d E =-.245182E+04
   6 F= -.24518260E+04 E0= -.24518260E+04  d E =-.245183E+04
   7 F= -.24518446E+04 E0= -.24518446E+04  d E =-.245184E+04
   8 F= -.24518449E+04 E0= -.24518449E+04  d E =-.245184E+04
   9 F= -.24518531E+04 E0= -.24518531E+04  d E =-.245185E+04
  10 F= -.24518533E+04 E0= -.24518533E+04  d E =-.245185E+04
  11 F= -.24518552E+04 E0= -.24518552E+04  d E =-.245186E+04
  12 F= -.24518576E+04 E0= -.24518576E+04  d E =-.245186E+04
  13 F= -.24518589E+04 E0= -.24518589E+04  d E =-.245186E+04
  14 F= -.24518595E+04 E0= -.24518595E+04  d E =-.245186E+04
  15 F= -.24518602E+04 E0= -.24518602E+04  d E =-.245186E+04
  16 F= -.24518598E+04 E0= -.24518598E+04  d E =-.245186E+04
  17 F= -.24518603E+04 E0= -.24518603E+04  d E =-.245186E+04
   1 F= -.24518601E+04 E0= -.24518601E+04  d E =-.650799E-38

       N       E                     dE             d eps       ncg     rms          rms(c)
...
DAV:   4    -0.245186274470E+04    0.20019E-02   -0.11598E-01  1128   0.677E-01    0.423E-01
DAV:   5    -0.245186062226E+04    0.21224E-02   -0.22453E-02  1192   0.291E-01    0.185E-01
DAV:   6    -0.245186044842E+04    0.17384E-03   -0.38467E-03   872   0.106E-01    0.122E-01
DAV:   7    -0.245186017259E+04    0.27583E-03   -0.34932E-04   528   0.678E-02    0.679E-02
DAV:   8    -0.245186005972E+04    0.11286E-03   -0.25060E-03   960   0.131E-01    0.475E-02
DAV:   9    -0.245186008163E+04   -0.21907E-04   -0.59845E-04   592   0.414E-02
   1 F= -.24518601E+04 E0= -.24518601E+04  d E =-.650799E-38

  free  energy   TOTEN  =     -2451.86008163 eV
  energy  without entropy=    -2451.86008163  energy(sigma->0) =    -2451.86008163
```

At this charge every ion could keep its nominal one. It started from an earlier relaxed structure of charge −1, whose atoms had ended in other places. In 19 steps F fell by 1.65 eV, E0 ended at −2451.8601 eV, and the largest force ended at 0.043 eV/Å. Its electrons are even in number, and this run had no unpaired spins. The relaxation and the second sampling of k took 57 min of wall time on 16 CPU cores.

Its atoms are O 1 to 73, K 74 to 81, Rb 82 to 89, Ta 90 to 113 and Au 114 to 121. These are the relaxed atoms nearest to the defect, and any others that moved far.

| Atom | From the defect (Å) | Offset x, y, z (Å) | Moved (Å) |
|---|---|---|---|
| O73 (the defect's) | 0.00 | 0.00 0.00 0.00 |  |
| Ta102 | 1.82 | −0.62 1.70 −0.25 | 0.58 |
| K81 | 2.50 | 1.75 −1.04 −1.46 | 0.04 |
| O67 | 2.55 | 0.92 1.45 −1.88 | 0.33 |
| O2 | 2.55 | −1.88 1.39 1.03 | 1.13 |
| K74 | 2.57 | −1.60 −1.34 1.50 | 0.20 |
| Rb89 | 2.74 | 1.50 0.41 2.25 | 0.22 |
| O56 | 2.91 | 0.87 2.70 0.68 | 0.20 |
| O3 | 3.20 | −1.75 1.86 −1.92 | 0.24 |
| O5 | 3.57 | −1.88 −2.85 −1.04 | 0.03 |
| Au114 | 3.57 | −2.79 −1.21 −1.87 | 0.03 |
| O66 | 3.62 | 2.90 −2.05 0.71 | 0.07 |
| O33 | 3.69 | 0.77 −3.57 −0.57 | 0.01 |
| O1 | 3.79 | 0.70 −2.78 2.48 | 0.11 |
| Rb86 | 4.76 | −2.99 1.42 3.41 | 0.66 |

VASP's levels round the last filled one were these, in eV.

```
 k-point     1 :       0.2300    0.2700    0.2920
  band No.  band energies     occupation
    447       0.2169      2.00000
    448       0.6001      2.00000
    449       0.6567      2.00000
    450       0.9054      2.00000
    451       0.9344      2.00000
    452       0.9819      2.00000
    453       3.4848      0.00000
    454       3.5705      0.00000
    455       3.6468      0.00000
    456       3.7309      0.00000
    457       3.7463      0.00000
    458       3.8303      0.00000
```

The mean potential at the atoms differs from the perfect cell's so that −0.048 eV is added to each, and the perfect cell's highest filled level, 0.980 eV, is taken away. The shares are from VASP's projections on the atoms.

| Band | Level (eV) | Filling | Atoms spanned | Largest shares |
|---|---|---|---|---|
| 452 | −0.05 | 1.00 | 9.4 | Au120 21%, Au121 14%, Au119 13% |
| 453 | 2.46 | 0.00 | 14.3 | Ta113 15%, Ta111 13%, Ta90 9% |

VASP's potentials at the atoms were these, in eV.

```
       1 -76.6642       2 -75.7439       3 -77.4642       4 -76.5797       5 -77.6921
       6 -77.2334       7 -76.8916       8 -77.5885       9 -77.4491      10 -77.5074
      11 -76.6971      12 -77.5095      13 -77.4660      14 -76.7115      15 -77.5374
      16 -77.4577      17 -76.9457      18 -77.6169      19 -77.6896      20 -77.2848
      21 -77.6020      22 -77.3125      23 -76.8760      24 -76.8711      25 -77.8260
      26 -77.8228      27 -77.3914      28 -77.8533      29 -77.3548      30 -77.1068
      31 -77.4289      32 -77.0398      33 -77.4438      34 -77.7554      35 -77.8040
      36 -77.7920      37 -76.9863      38 -76.9583      39 -77.6198      40 -77.4282
      41 -77.5400      42 -77.3298      43 -77.0320      44 -77.6456      45 -77.5488
      46 -77.4079      47 -76.6225      48 -77.4134      49 -77.5367      50 -76.6150
      51 -77.2746      52 -77.4595      53 -76.9955      54 -77.3994      55 -77.6928
      56 -77.2659      57 -77.4266      58 -77.3986      59 -76.8941      60 -76.8997
      61 -77.5022      62 -77.8268      63 -77.5907      64 -77.6257      65 -77.3865
      66 -76.9038      67 -76.7302      68 -77.0226      69 -77.4910      70 -77.7712
      71 -77.7755      72 -77.7888      73 -75.6107      74 -14.2048      75 -14.6135
      76 -14.7571      77 -14.6672      78 -14.6280      79 -14.8064      80 -14.7002
      81 -13.8603      82 -15.2794      83 -14.6687      84 -15.0602      85 -15.4219
      86 -15.0363      87 -15.1109      88 -15.1570      89 -14.9492      90 -47.7416
      91 -48.0518      92 -47.9933      93 -47.4647      94 -47.4675      95 -47.8319
      96 -48.2124      97 -47.6805      98 -48.1862      99 -48.1946     100 -47.3770
     101 -48.1777     102 -46.8411     103 -47.9955     104 -48.0221     105 -47.3453
     106 -47.4506     107 -47.9698     108 -47.6907     109 -47.6462     110 -48.2021
     111 -48.2206     112 -47.9405     113 -48.2228     114 -76.2760     115 -76.2818
     116 -76.3752     117 -76.2754     118 -76.3142     119 -76.3233     120 -76.3027
     121 -76.3719
```

The point-charge model gives +0.478 eV for the images. Beyond 4.97 Å the 88 far atoms' potentials differ from the model's by −0.051 V, with a scatter of 0.079 V. So E_corr = 0.478 − (−2)(−0.051) = +0.375 eV.

E_defect − E_perfect = −2451.8601 − (−2449.9307) = −1.929 eV.

With the second sampling of k the same atoms gave this.

```
   1 F= -.24518457E+04 E0= -.24518457E+04  d E =-.905945E-47
```

There the difference is −2451.8457 − (−2449.9197) = −1.926 eV. The error bar is √(0.003² + 0.157² + 0.001²), which is rounded to 0.16 eV.

Against the pure elements, with E_F = 0, E_f = −1.929 + (0.375) − (−5.676) + (−2)(0.577) = 2.97 ± 0.16 eV. It becomes 2.97 − (−0.29) = 3.26 eV when K-rich and 2.97 − (−0.29) = 3.26 eV when K-poor. The first start shown for this charge has a formation energy lower by 0.175 eV, and that one counts.

##### Charge −2, another start

VASP printed this energy after each step of the relaxation, in eV, and then these last iterations.

```
   1 F= -.24480292E+04 E0= -.24480248E+04  d E =-.881712E-02
   1 F= -.24480013E+04 E0= -.24480004E+04  d E =-.244800E+04
   2 F= -.24481373E+04 E0= -.24481338E+04  d E =-.244814E+04
   3 F= -.24481946E+04 E0= -.24481937E+04  d E =-.244819E+04
   4 F= -.24482713E+04 E0= -.24482703E+04  d E =-.244827E+04
   5 F= -.24481514E+04 E0= -.24481500E+04  d E =-.244815E+04
   6 F= -.24482971E+04 E0= -.24482959E+04  d E =-.244830E+04
   7 F= -.24482641E+04 E0= -.24482628E+04  d E =-.244826E+04
   8 F= -.24483110E+04 E0= -.24483098E+04  d E =-.244831E+04
   9 F= -.24482945E+04 E0= -.24482935E+04  d E =-.244829E+04
  10 F= -.24482531E+04 E0= -.24482520E+04  d E =-.244825E+04
  11 F= -.24483045E+04 E0= -.24483034E+04  d E =-.244830E+04
  12 F= -.24482844E+04 E0= -.24482831E+04  d E =-.244828E+04
  13 F= -.24483097E+04 E0= -.24483085E+04  d E =-.244831E+04
  14 F= -.24482899E+04 E0= -.24482888E+04  d E =-.244829E+04
  15 F= -.24483056E+04 E0= -.24483046E+04  d E =-.244831E+04
   1 F= -.24483082E+04 E0= -.24483072E+04  d E =-.209870E-02

       N       E                     dE             d eps       ncg     rms          rms(c)
DAV:   1    -0.244830822031E+04   -0.24483E+04   -0.13109E-03   512   0.676E-02    0.568E-02
DAV:   2    -0.244830823173E+04   -0.11413E-04   -0.24209E-04   488   0.243E-02    0.510E-02
DAV:   3    -0.244830823140E+04    0.32330E-06   -0.57530E-05   488   0.109E-02
   1 F= -.24483082E+04 E0= -.24483072E+04  d E =-.209870E-02

  free  energy   TOTEN  =     -2448.30823140 eV
  energy  without entropy=    -2448.30613271  energy(sigma->0) =    -2448.30718205
```

It started from PET-MAD's structure, slightly shaken. In 17 steps F fell by 0.28 eV, E0 ended at −2448.3072 eV, and the largest force ended at 0.139 eV/Å. Its electrons are even in number, and this run had no unpaired spins. The relaxation and the second sampling of k took 109 min of wall time on 16 CPU cores.

Its atoms are O 1 to 73, K 74 to 81, Rb 82 to 89, Ta 90 to 113 and Au 114 to 121. These are the relaxed atoms nearest to the defect, and any others that moved far.

| Atom | From the defect (Å) | Offset x, y, z (Å) | Moved (Å) |
|---|---|---|---|
| O73 (the defect's) | 0.00 | 0.00 0.00 0.00 |  |
| O2 | 1.49 | −0.95 0.82 0.80 | 0.61 |
| Ta102 | 2.00 | 0.01 1.90 −0.61 | 0.09 |
| O67 | 2.54 | 1.50 1.10 −1.73 | 0.11 |
| K74 | 2.65 | −1.13 −1.85 1.53 | 0.03 |
| Rb89 | 2.89 | 1.99 0.11 2.09 | 0.13 |
| O56 | 2.94 | 1.43 2.47 0.69 | 0.07 |
| K81 | 2.95 | 2.17 −1.36 −1.45 | 0.07 |
| O3 | 2.98 | −1.20 1.73 −2.10 | 0.01 |
| Au114 | 3.34 | −2.28 −1.50 −1.92 | 0.02 |
| O4 | 3.58 | −1.14 3.40 0.03 | 0.10 |
| O5 | 3.62 | −1.40 −3.17 −1.06 | 0.01 |
| Rb83 | 4.01 | −3.81 1.21 −0.36 | 0.08 |
| O61 | 4.05 | 1.05 3.56 −1.62 | 0.07 |
| Rb86 | 4.15 | −2.31 1.12 3.25 | 0.44 |

These pairs are much closer than any of their kind in the perfect crystal: O–O at 1.49 Å.

VASP's levels round the last filled one were these, in eV.

```
 k-point     1 :       0.2300    0.2700    0.2920
  band No.  band energies     occupation
    447       0.1942      2.00000
    448       0.6861      2.00000
    449       0.7152      2.00000
    450       0.9752      2.00000
    451       1.0198      2.00000
    452       3.5204      1.97071
    453       3.5821      0.02929
    454       3.7415      0.00000
    455       3.7649      0.00000
    456       3.8251      0.00000
    457       3.8577      0.00000
    458       3.8732      0.00000
```

The mean potential at the atoms differs from the perfect cell's so that −0.065 eV is added to each, and the perfect cell's highest filled level, 0.980 eV, is taken away. The shares are from VASP's projections on the atoms.

| Band | Level (eV) | Filling | Atoms spanned | Largest shares |
|---|---|---|---|---|
| 452 | 2.48 | 0.99 | 24.2 | Ta113 7%, Ta99 6%, Ta110 6% |
| 453 | 2.54 | 0.01 | 22.9 | Ta98 9%, Ta113 8%, Ta101 7% |

The defect, or an ion beside it, has given up one or more of the electrons that its nominal charge would keep. The orbital that holds the electron, or part of it, spans 24.2 atoms and lies near the conduction band's edge, so the electron has gone to the band. Another start for this charge left no carrier in a band, and that one counts as the defect's own state. Its cell's energy is 3.71 eV lower than this.

##### Its transition levels

Its lowest states cross where E_F = (2.79 − (0.28))/2 = 1.26 eV, from 0 to −2.

### Self-trapping

A carrier can trap itself in the perfect crystal, if the ions' relaxation pays for its confinement. To test that, it's added to the perfect supercell and started on one ion of the kind that makes up its band's edge, which needn't be the best site.

#### An added hole

VASP printed this energy after each step of the relaxation, in eV, and then these last iterations.

```
   1 F= -.24505978E+04 E0= -.24505924E+04  d E =-.109726E-01  mag=     0.1419
   1 F= -.24505153E+04 E0= -.24505097E+04  d E =-.245052E+04  mag=     0.0441
   2 F= -.24508270E+04 E0= -.24508214E+04  d E =-.245083E+04  mag=     0.0512
   3 F= -.24508203E+04 E0= -.24508147E+04  d E =-.245082E+04  mag=    -0.0049
   4 F= -.24508691E+04 E0= -.24508634E+04  d E =-.245087E+04  mag=     0.0203
   5 F= -.24508630E+04 E0= -.24508574E+04  d E =-.245086E+04  mag=     0.0318
   6 F= -.24508755E+04 E0= -.24508698E+04  d E =-.245088E+04  mag=     0.0140
   7 F= -.24508738E+04 E0= -.24508682E+04  d E =-.245087E+04  mag=     0.0017
   8 F= -.24508768E+04 E0= -.24508712E+04  d E =-.245088E+04  mag=    -0.0067
   1 F= -.24508765E+04 E0= -.24508709E+04  d E =-.112695E-01  mag=    -0.0078
   1 F= -.24508771E+04 E0= -.24508715E+04  d E =-.112761E-01  mag=    -0.0060

       N       E                     dE             d eps       ncg     rms          rms(c)
...
DAV:   5    -0.245088154387E+04   -0.10840E-01   -0.23225E-02  2000   0.344E-01    0.235E+00
DAV:   6    -0.245087259334E+04    0.89505E-02   -0.75533E-03  1744   0.173E-01    0.387E-01
DAV:   7    -0.245087820824E+04   -0.56149E-02   -0.19519E-03  1520   0.836E-02    0.123E+00
DAV:   8    -0.245087604659E+04    0.21616E-02   -0.99156E-04  1488   0.699E-02    0.557E-01
DAV:   9    -0.245087688639E+04   -0.83980E-03   -0.35433E-04  1040   0.531E-02    0.221E-01
DAV:  10    -0.245087710574E+04   -0.21935E-03   -0.29492E-04  1024   0.308E-02
   1 F= -.24508771E+04 E0= -.24508715E+04  d E =-.112761E-01  mag=    -0.0060

  free  energy   TOTEN  =     -2450.87710574 eV
  energy  without entropy=    -2450.86582967  energy(sigma->0) =    -2450.87146771
```

It started from the perfect crystal's positions, with the bonds round one or two ions bent to hold the extra charge, slightly shaken. In 11 steps F fell by 0.28 eV, E0 ended at −2450.8715 eV, and the largest force ended at 0.018 eV/Å. The cell's moment is 0.03 μB. The relaxation and the second sampling of k took 51 min of wall time on 16 CPU cores.

Its atoms are O 1 to 72, K 73 to 80, Rb 81 to 88, Ta 89 to 112 and Au 113 to 120. None ended more than 0.06 Å from its place in the perfect crystal.

VASP's levels round the last filled one were these, in eV.

```
 spin component 1
 k-point     1 :       0.2300    0.2700    0.2920
  band No.  band energies     occupation
    443      -0.0984      1.00000
    444       0.0028      1.00000
    445       0.4344      1.00000
    446       0.5328      1.00000
    447       0.6979      1.00000
    448       0.8978      0.51476
    449       3.4575      0.00000
    450       3.5101      0.00000
    451       3.6229      0.00000
    452       3.6562      0.00000
    453       3.7112      0.00000
    454       3.7489      0.00000
 spin component 2
 k-point     1 :       0.2300    0.2700    0.2920
  band No.  band energies     occupation
    442      -0.1114      1.00000
    443      -0.0973      1.00000
    444       0.0025      1.00000
    445       0.4288      1.00000
    446       0.5358      1.00000
    447       0.6922      1.00000
    448       0.8988      0.48524
    449       3.4574      0.00000
    450       3.5098      0.00000
    451       3.6229      0.00000
    452       3.6561      0.00000
    453       3.7110      0.00000
```

The mean potential at the atoms differs from the perfect cell's so that +0.010 eV is added to each, and the perfect cell's highest filled level, 0.980 eV, is taken away. The shares are from VASP's projections on the atoms.

| Spin | Band | Level (eV) | Filling | Atoms spanned | Largest shares |
|---|---|---|---|---|---|
| up | 448 | −0.07 | 0.51 | 5.9 | Au120 23%, Au119 23%, Au118 18% |
| up | 449 | 2.49 | 0.00 | 23.3 | Ta100 8%, Ta97 7%, Ta98 7% |
| down | 447 | −0.28 | 1.00 | 6 | Au120 23%, Au119 23%, Au118 17% |
| down | 448 | −0.07 | 0.49 | 5.9 | Au115 23%, Au116 23%, Au114 18% |

The orbital that holds the hole, or part of it, spans 5.9 atoms and lies near the valence band's edge, so the hole has gone to the band. It didn't trap itself from this one start, though another start might find a trapped state.

#### An added electron

VASP printed this energy after each step of the relaxation, in eV, and then these last iterations.

```
   1 F= -.24452034E+04 E0= -.24452034E+04  d E =-.463728E-04  mag=     1.0004
   1 F= -.24450395E+04 E0= -.24450395E+04  d E =-.244504E+04  mag=    -0.9986
   2 F= -.24460952E+04 E0= -.24460948E+04  d E =-.244610E+04  mag=    -0.9983
   3 F= -.24459783E+04 E0= -.24459781E+04  d E =-.244598E+04  mag=    -0.9997
   4 F= -.24463874E+04 E0= -.24463870E+04  d E =-.244639E+04  mag=    -0.9944
   5 F= -.24463774E+04 E0= -.24463761E+04  d E =-.244638E+04  mag=    -1.0008
   6 F= -.24464789E+04 E0= -.24464781E+04  d E =-.244648E+04  mag=    -0.9976
   7 F= -.24464684E+04 E0= -.24464673E+04  d E =-.244647E+04  mag=    -0.9977
   8 F= -.24464967E+04 E0= -.24464956E+04  d E =-.244650E+04  mag=    -0.9994
   9 F= -.24464941E+04 E0= -.24464929E+04  d E =-.244649E+04  mag=    -1.0004
  10 F= -.24464992E+04 E0= -.24464980E+04  d E =-.244650E+04  mag=    -1.0004
  11 F= -.24464988E+04 E0= -.24464975E+04  d E =-.244650E+04  mag=    -1.0007
  12 F= -.24464995E+04 E0= -.24464983E+04  d E =-.244650E+04  mag=    -1.0002
   1 F= -.24464993E+04 E0= -.24464980E+04  d E =-.251433E-02  mag=    -1.0000

       N       E                     dE             d eps       ncg     rms          rms(c)
...
DAV:   2    -0.244653152044E+04    0.45315E-01   -0.29867E-01  1920   0.110E+00    0.898E-01
DAV:   3    -0.244650504968E+04    0.26471E-01   -0.64854E-02  2232   0.657E-01    0.476E-01
DAV:   4    -0.244650159430E+04    0.34554E-02   -0.64768E-02  2288   0.499E-01    0.453E-01
DAV:   5    -0.244650015089E+04    0.14434E-02   -0.20736E-02  1984   0.232E-01    0.262E-01
DAV:   6    -0.244649935839E+04    0.79250E-03   -0.78475E-03  1696   0.162E-01    0.108E-01
DAV:   7    -0.244649925380E+04    0.10459E-03   -0.11017E-03  1528   0.735E-02
   1 F= -.24464993E+04 E0= -.24464980E+04  d E =-.251433E-02  mag=    -1.0000

  free  energy   TOTEN  =     -2446.49925380 eV
  energy  without entropy=    -2446.49673946  energy(sigma->0) =    -2446.49799663
```

It started from the perfect crystal's positions, with the bonds round one or two ions bent to hold the extra charge, slightly shaken. In 14 steps F fell by 1.30 eV, E0 ended at −2446.4980 eV, and the largest force ended at 0.043 eV/Å. The cell's moment is −1.00 μB. The relaxation and the second sampling of k took 73 min of wall time on 16 CPU cores.

Its atoms are O 1 to 72, K 73 to 80, Rb 81 to 88, Ta 89 to 112 and Au 113 to 120. None ended more than 0.03 Å from its place in the perfect crystal.

VASP's levels round the last filled one were these, in eV.

```
 spin component 1
 k-point     1 :       0.2300    0.2700    0.2920
  band No.  band energies     occupation
    443       0.1116      1.00000
    444       0.1346      1.00000
    445       0.6378      1.00000
    446       0.6665      1.00000
    447       0.9422      1.00000
    448       0.9792      1.00000
    449       3.5283      0.00000
    450       3.5947      0.00000
    451       3.6958      0.00000
    452       3.7451      0.00000
    453       3.7885      0.00000
    454       3.8383      0.00000
 spin component 2
 k-point     1 :       0.2300    0.2700    0.2920
  band No.  band energies     occupation
    444       0.1292      1.00000
    445       0.6321      1.00000
    446       0.6594      1.00000
    447       0.9352      1.00000
    448       0.9709      1.00000
    449       3.4099      0.95844
    450       3.4589      0.04156
    451       3.6005      0.00000
    452       3.6178      0.00000
    453       3.7573      0.00000
    454       3.7949      0.00000
    455       3.8078      0.00000
```

The mean potential at the atoms differs from the perfect cell's so that −0.026 eV is added to each, and the perfect cell's highest filled level, 0.980 eV, is taken away. The shares are from VASP's projections on the atoms.

| Spin | Band | Level (eV) | Filling | Atoms spanned | Largest shares |
|---|---|---|---|---|---|
| up | 448 | −0.03 | 1.00 | 8.8 | Au120 18%, Au119 18%, Au118 14% |
| up | 449 | 2.52 | 0.00 | 17.4 | Ta100 11%, Ta97 11%, Ta98 9% |
| down | 449 | 2.40 | 0.96 | 21.7 | Ta112 9%, Ta109 8%, Ta110 8% |
| down | 450 | 2.45 | 0.04 | 20 | Ta97 10%, Ta100 10%, Ta95 7% |

The orbital that holds the electron, or part of it, spans 21.7 atoms and lies near the conduction band's edge, so the electron has gone to the band. It didn't trap itself from this one start, though another start might find a trapped state.

### All the formation energies

| Defect | Charge | K-rich (eV) | K-poor (eV) | Error bar (eV) |
|---|---|---|---|---|
| K vacancy | −1 | 0.99 | 0.82 | 0.03 |
| K interstitial | +1 | 0.82 | 0.99 | 0.04 |
| K-on-Rb antisite | 0 | 0.39 | 0.47 | 0.01 |
| K-on-Ta antisite | −3 | 5.14 | 5.40 | 0.50 |
| K-on-Ta antisite | −4 | 6.55 | 6.81 | 0.66 |
| K-on-Au antisite | 0 | 0.25 | 0.42 | 0.01 |
| Rb vacancy | −1 | 1.28 | 1.20 | 0.03 |
| Rb interstitial | +1 | 0.61 | 0.69 | 0.05 |
| Rb-on-K antisite | 0 | −0.30 | −0.39 | 0.01 |
| Rb-on-Ta antisite | −3 | 4.97 | 5.14 | 0.50 |
| Rb-on-Ta antisite | −4 | 6.45 | 6.62 | 0.72 |
| Rb-on-Au antisite | 0 | 0.07 | 0.15 | 0.01 |
| Ta vacancy | −3 | 8.15 | 8.23 | 0.64 |
| Ta vacancy | −4 | 8.96 | 9.04 | 0.79 |
| Ta vacancy | −5 | 12.57 | 12.65 | 0.96 |
| Ta interstitial | +5 | 5.66 | 5.57 | 0.94 |
| Ta interstitial | +4 | 5.99 | 5.91 | 0.64 |
| Ta interstitial | +3 | 6.28 | 6.19 | 0.46 |
| Ta-on-K antisite | +4 | 3.73 | 3.47 | 0.74 |
| Ta-on-K antisite | +3 | 5.05 | 4.80 | 0.49 |
| Ta-on-K antisite | +2 | 7.18 | 6.93 | 0.20 |
| Ta-on-K antisite | +1 | 10.37 | 10.12 | 0.11 |
| Ta-on-Rb antisite | +3 | 5.28 | 5.11 | 0.35 |
| Ta-on-Rb antisite | +2 | 7.47 | 7.30 | 0.17 |
| Ta-on-Rb antisite | +1 | 10.32 | 10.16 | 0.11 |
| Ta-on-Au antisite | +3 | 4.25 | 4.16 | 0.39 |
| Ta-on-Au antisite | +1 | 7.72 | 7.63 | 0.14 |
| Ta-on-Au antisite | 0 | 10.13 | 10.04 | 0.01 |
| Au vacancy | 0 | 0.27 | 0.27 | 0.02 |
| Au vacancy | −1 | 0.67 | 0.67 | 0.06 |
| Au interstitial | +1 | 1.08 | 1.08 | 0.06 |
| Au interstitial | 0 | 2.94 | 2.93 | 0.01 |
| Au interstitial | −1 | 4.77 | 4.77 | 0.10 |
| Au-on-K antisite | 0 | 0.89 | 0.73 | 0.01 |
| Au-on-K antisite | −1 | 3.45 | 3.28 | 0.09 |
| Au-on-K antisite | −2 | 5.18 | 5.01 | 0.17 |
| Au-on-Rb antisite | 0 | 1.27 | 1.19 | 0.01 |
| Au-on-Rb antisite | −1 | 3.84 | 3.75 | 0.05 |
| Au-on-Rb antisite | −2 | 5.48 | 5.39 | 0.17 |
| Au-on-Ta antisite | 0 | 1.32 | 1.40 | 0.03 |
| Au-on-Ta antisite | −1 | 1.98 | 2.06 | 0.05 |
| Au-on-Ta antisite | −2 | 3.52 | 3.60 | 0.14 |
| Au-on-Ta antisite | −3 | 5.14 | 5.23 | 0.42 |
| Au-on-Ta antisite | −4 | 7.37 | 7.45 | 0.68 |
| O vacancy | +2 | 2.61 | 2.61 | 0.15 |
| O vacancy | +1 | 2.90 | 2.90 | 0.06 |
| O vacancy | 0 | 3.35 | 3.35 | 0.01 |
| O interstitial | 0 | 0.58 | 0.58 | 0.01 |
| O interstitial | −1 | 1.94 | 1.95 | 0.04 |
| O interstitial | −2 | 3.09 | 3.09 | 0.20 |

These are for a Fermi level at the valence band's top, and each grows by its charge times the Fermi level.

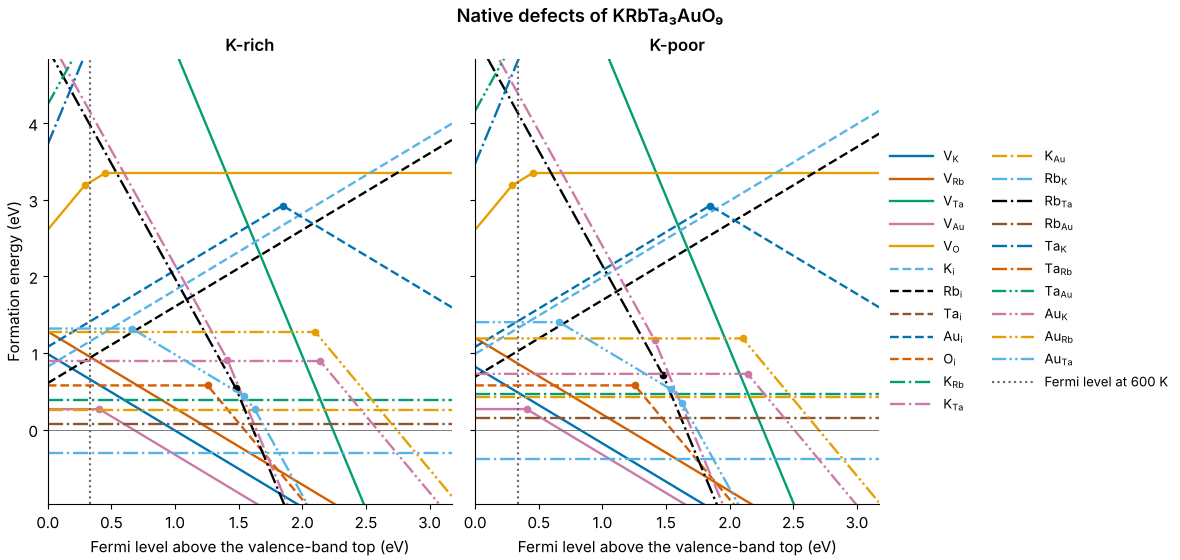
Each defect's formation energy against the Fermi level, in the lowest of the charge states that gave an energy, under K-rich and K-poor conditions. A line's slope is the charge, and a dot is a transition level. Vacancies (V) are solid, interstitials (i) dashed and antisites dash-dotted. The dotted line is the Fermi level at which the undoped crystal is neutral at 600 K. Lines above 4.8 eV or below −1.0 eV are cut off.

| Defect | Transition levels (eV above the valence band's top) |
|---|---|
| K vacancy | −1 throughout, of the charges tried |
| K interstitial | +1 throughout, of the charges tried |
| K-on-Rb antisite | 0 throughout, of the charges tried |
| K-on-Ta antisite | (−3/−4) at 1.41 ± 0.83 (at −3 the hole is on a host Au 3.9 Å away) |
| K-on-Au antisite | 0 throughout, of the charges tried |
| Rb vacancy | −1 throughout, of the charges tried |
| Rb interstitial | +1 throughout, of the charges tried |
| Rb-on-K antisite | 0 throughout, of the charges tried |
| Rb-on-Ta antisite | (−3/−4) at 1.48 ± 0.87 (at −3 the hole is on a host Au 4.0 Å away) |
| Rb-on-Au antisite | 0 throughout, of the charges tried |
| Ta vacancy | (−3/−4) at 0.81 ± 1.01 (doubtful: partly filled orbitals at −3) (no energy for charge −2) |
| Ta interstitial | (+5/+3) at 0.31 ± 0.52 |
| Ta-on-K antisite | (+4/+3) at 1.32 ± 0.88; (+3/+2) at 2.13 ± 0.52 (at +3 the electron is on a host Au 3.6 Å away) |
| Ta-on-Rb antisite | (+3/+2) at 2.19 ± 0.39; (+2/+1) at 2.86 ± 0.20 (no energy for charge +4) |
| Ta-on-Au antisite | (+3/+1) at 1.74 ± 0.21; (+1/0) at 2.41 ± 0.14 (no energy for charge +4 and +2) |
| Au vacancy | (0/−1) at 0.40 ± 0.06 |
| Au interstitial | (+1/−1) at 1.85 ± 0.06 |
| Au-on-K antisite | (0/−2) at 2.14 ± 0.09 |
| Au-on-Rb antisite | (0/−2) at 2.10 ± 0.08 |
| Au-on-Ta antisite | (0/−1) at 0.66 ± 0.06; (−1/−2) at 1.54 ± 0.14; (−2/−3) at 1.62 ± 0.43; (−3/−4) at 2.23 ± 0.79 |
| O vacancy | (+2/+1) at 0.29 ± 0.16; (+1/0) at 0.45 ± 0.06 |
| O interstitial | (0/−2) at 1.26 ± 0.10 |

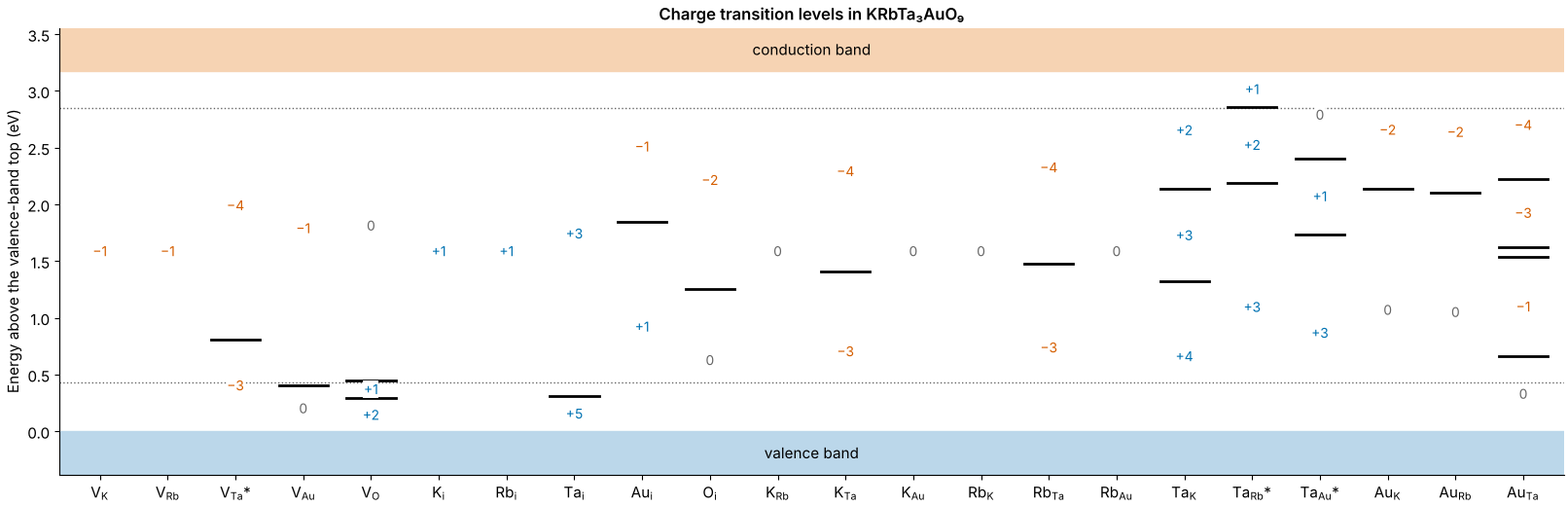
Each defect's transition levels in the gap, as black bars, with the charge that it takes for a Fermi level between them. Only some charges were tried, so a level can be missing, most of all for a dear defect. A defect without a bar keeps one of those charges across the gap, and a range too narrow for a label has none. A star marks one for which some charge gave no energy, so that its levels may be incomplete or misplaced. No error bars are drawn, though for 1 of these levels they exceed 1 eV. The band edges are HSE06's, and the dotted lines are those of r²SCAN+rVV10.

### Disorder that keeps the composition

A set of defects that changes neither the composition nor the charge has an energy that depends on no chemical potential or band edge. Its members are far apart, and take the cheapest of their calculated charges that cancel, one for each kind. Where a charge gave no energy, that can force unlikely ones, and the sum is only an upper bound. In its error bar their changes with k add with their signs.

| Set | Defects | Their E_f against the pure elements (eV) | Sum (eV) | For each defect (eV) |
|---|---|---|---|---|
| K–Rb exchange | K-on-Rb antisite at 0, Rb-on-K antisite at 0 | (−0.07) + (0.16) | 0.08 ± 0.01 | 0.04 |
| K–Au exchange | K-on-Au antisite at 0, Au-on-K antisite at 0 | (−3.24) + (4.38) | 1.15 ± 0.01 | 0.57 |
| Rb–Au exchange | Rb-on-Au antisite at 0, Au-on-Rb antisite at 0 | (−2.96) + (4.30) | 1.34 ± 0.02 | 0.67 |
| Au Frenkel pair | Au vacancy at −1, Au interstitial at +1 | (0.61) + (1.14) | 1.75 ± 0.09 | 0.88 |
| K Frenkel pair | K vacancy at −1, K interstitial at +1 | (4.42) + (−2.61) | 1.81 ± 0.06 | 0.90 |
| Rb Frenkel pair | Rb vacancy at −1, Rb interstitial at +1 | (4.25) + (−2.37) | 1.89 ± 0.06 | 0.94 |
| O Frenkel pair | O vacancy at 0, O interstitial at 0 | (3.65) + (0.28) | 3.93 ± 0.02 | 1.96 |
| Schottky set | Au vacancy at −1, K vacancy at −1, 9 × O vacancy at +2, Rb vacancy at −1, 3 × Ta vacancy at −5 | (0.61) + (4.42) + 9 × (2.90) + (4.25) + 3 × (22.96), with 15 atoms returned to the crystal at −2.679 each | 64.13 ± 3.16 | 4.28 |
| Ta–Au exchange | Ta-on-Au antisite at +3, Au-on-Ta antisite at −3 | (−6.20) + (15.59) | 9.39 ± 0.58 | 4.69 |
| K–Ta exchange | K-on-Ta antisite at −3, Ta-on-K antisite at +3 | (12.10) + (−1.91) | 10.19 ± 0.70 | 5.10 |
| Rb–Ta exchange | Rb-on-Ta antisite at −3, Ta-on-Rb antisite at +3 | (12.39) + (−2.14) | 10.25 ± 0.62 | 5.12 |
| Ta Frenkel pair | Ta vacancy at −3, Ta interstitial at +3 | (18.54) + (−4.11) | 14.43 ± 0.79 | 7.21 |

### A larger supercell

The error bars leave out the supercell's size, so the leading defects were relaxed again in 180 atoms, a cell with edges of 13.63, 15.03 and 16.65 Å. Only the directions in which it grew are tested. Each started from the smaller cell's displacements, with the k-point (0.230, 0.270, 0.250).

The perfect supercell's runs took 10 min of wall time on 16 CPU cores. VASP's last iterations for it, and its energy in eV, were these.

```
       N       E                     dE             d eps       ncg     rms          rms(c)
...
DAV:   3    -0.367490056347E+04   -0.72342E-01   -0.15247E+00  1624   0.162E+00    0.348E+00
DAV:   4    -0.367488378106E+04    0.16782E-01   -0.49063E-01  1760   0.100E+00    0.208E+00
DAV:   5    -0.367489067712E+04   -0.68961E-02   -0.16323E-01  1400   0.518E-01    0.613E-01
DAV:   6    -0.367488490309E+04    0.57740E-02   -0.26285E-02  1568   0.281E-01    0.363E-01
DAV:   7    -0.367488372077E+04    0.11823E-02   -0.29808E-02  1264   0.232E-01    0.132E-01
DAV:   8    -0.367488393387E+04   -0.21310E-03   -0.28915E-03  1240   0.731E-02
   1 F= -.36748839E+04 E0= -.36748839E+04  d E =-.487560E-33

  free  energy   TOTEN  =     -3674.88393387 eV
  energy  without entropy=    -3674.88393387  energy(sigma->0) =    -3674.88393387
```

It printed this electrostatic potential at each atom, as an electron's energy in eV. Its atoms are O 1 to 108, K 109 to 120, Rb 121 to 132, Ta 133 to 168 and Au 169 to 180.

```
       1 -76.9110       2 -76.8714       3 -77.5731       4 -77.3648       5 -77.6739
       6 -77.2596       7 -76.9778       8 -77.6138       9 -77.4789      10 -77.4244
      11 -76.6442      12 -77.5030      13 -77.5031      14 -76.6443      15 -77.4790
      16 -77.4244      17 -76.9780      18 -77.6138      19 -77.6737      20 -77.2596
      21 -77.5727      22 -77.3649      23 -76.8715      24 -76.9108      25 -77.7906
      26 -77.8290      27 -77.5420      28 -77.8086      29 -77.3634      30 -77.0505
      31 -77.3637      32 -77.0506      33 -77.5417      34 -77.8085      35 -77.8293
      36 -77.7903      37 -76.9109      38 -76.8712      39 -77.5727      40 -77.3646
      41 -77.6732      42 -77.2593      43 -76.9775      44 -77.6141      45 -77.4789
      46 -77.4246      47 -76.6444      48 -77.5033      49 -77.5032      50 -76.6443
      51 -77.4789      52 -77.4243      53 -76.9781      54 -77.6144      55 -77.6732
      56 -77.2593      57 -77.5729      58 -77.3647      59 -76.8713      60 -76.9108
      61 -77.7902      62 -77.8294      63 -77.5420      64 -77.8087      65 -77.3636
      66 -77.0509      67 -77.3634      68 -77.0509      69 -77.5419      70 -77.8085
      71 -77.8290      72 -77.7904      73 -76.9107      74 -76.8715      75 -77.5728
      76 -77.3650      77 -77.6733      78 -77.2594      79 -76.9780      80 -77.6140
      81 -77.4787      82 -77.4241      83 -76.6445      84 -77.5032      85 -77.5031
      86 -76.6443      87 -77.4788      88 -77.4243      89 -76.9779      90 -77.6142
      91 -77.6736      92 -77.2593      93 -77.5727      94 -77.3647      95 -76.8711
      96 -76.9110      97 -77.7901      98 -77.8289      99 -77.5422     100 -77.8088
     101 -77.3635     102 -77.0507     103 -77.3631     104 -77.0511     105 -77.5422
     106 -77.8086     107 -77.8290     108 -77.7907     109 -14.5773     110 -14.5774
     111 -14.5815     112 -14.5816     113 -14.5772     114 -14.5772     115 -14.5816
     116 -14.5818     117 -14.5773     118 -14.5773     119 -14.5818     120 -14.5816
     121 -15.2777     122 -14.9428     123 -14.9429     124 -15.2778     125 -15.2778
     126 -14.9428     127 -14.9429     128 -15.2779     129 -15.2778     130 -14.9429
     131 -14.9428     132 -15.2777     133 -47.6522     134 -47.9804     135 -47.9804
     136 -47.4036     137 -47.4036     138 -47.9361     139 -48.1944     140 -47.6522
     141 -48.2445     142 -48.1944     143 -47.9361     144 -48.2446     145 -47.6521
     146 -47.9803     147 -47.9803     148 -47.4038     149 -47.4038     150 -47.9362
     151 -48.1944     152 -47.6519     153 -48.2445     154 -48.1942     155 -47.9359
     156 -48.2445     157 -47.6519     158 -47.9802     159 -47.9803     160 -47.4037
     161 -47.4038     162 -47.9359     163 -48.1942     164 -47.6521     165 -48.2445
     166 -48.1944     167 -47.9362     168 -48.2445     169 -76.2448     170 -76.2449
     171 -76.2914     172 -76.2913     173 -76.2448     174 -76.2448     175 -76.2913
     176 -76.2912     177 -76.2448     178 -76.2448     179 -76.2911     180 -76.2913
```

#### The Rb-on-K antisite at 0

VASP's energies, step by step, were these.

```
   1 F= -.36825877E+04 E0= -.36825877E+04  d E =-.103713E-38
   1 F= -.36825076E+04 E0= -.36825076E+04  d E =-.368251E+04
   2 F= -.36826397E+04 E0= -.36826397E+04  d E =-.368264E+04
   3 F= -.36826417E+04 E0= -.36826417E+04  d E =-.368264E+04
   4 F= -.36826568E+04 E0= -.36826568E+04  d E =-.368266E+04
   5 F= -.36826551E+04 E0= -.36826551E+04  d E =-.368266E+04
   6 F= -.36826599E+04 E0= -.36826599E+04  d E =-.368266E+04
   7 F= -.36826591E+04 E0= -.36826591E+04  d E =-.368266E+04
   8 F= -.36826609E+04 E0= -.36826609E+04  d E =-.368266E+04
   9 F= -.36826592E+04 E0= -.36826592E+04  d E =-.368266E+04
  10 F= -.36826610E+04 E0= -.36826610E+04  d E =-.368266E+04
   1 F= -.36826607E+04 E0= -.36826607E+04  d E =-.146049E-28
   1 F= -.36826605E+04 E0= -.36826605E+04  d E =-.174874E-28

  free  energy   TOTEN  =     -3682.66053643 eV
  energy  without entropy=    -3682.66053643  energy(sigma->0) =    -3682.66053643
```

The difference from the perfect cell is −3682.6605 − (−3674.8839) = −7.777 eV. So the formation energy changes by (−7.777) − (−7.772) = 0.00 eV. The relaxation took 59 min of wall time on 16 CPU cores.

#### The Rb-on-Au antisite at 0

VASP's energies, step by step, were these.

```
   1 F= -.36404793E+04 E0= -.36404793E+04  d E =-.139848E-27
   1 F= -.36400587E+04 E0= -.36400587E+04  d E =-.364006E+04
   2 F= -.36409574E+04 E0= -.36409574E+04  d E =-.364096E+04
   3 F= -.36409869E+04 E0= -.36409869E+04  d E =-.364099E+04
   4 F= -.36411440E+04 E0= -.36411440E+04  d E =-.364114E+04
   5 F= -.36411401E+04 E0= -.36411401E+04  d E =-.364114E+04
   6 F= -.36411728E+04 E0= -.36411728E+04  d E =-.364117E+04
   7 F= -.36411704E+04 E0= -.36411704E+04  d E =-.364117E+04
   8 F= -.36411807E+04 E0= -.36411807E+04  d E =-.364118E+04
   9 F= -.36411810E+04 E0= -.36411810E+04  d E =-.364118E+04
  10 F= -.36411842E+04 E0= -.36411842E+04  d E =-.364118E+04
  11 F= -.36411822E+04 E0= -.36411822E+04  d E =-.364118E+04
  12 F= -.36411856E+04 E0= -.36411856E+04  d E =-.364119E+04
  13 F= -.36411843E+04 E0= -.36411843E+04  d E =-.364118E+04
  14 F= -.36411865E+04 E0= -.36411865E+04  d E =-.364119E+04
  15 F= -.36411858E+04 E0= -.36411858E+04  d E =-.364119E+04
   1 F= -.36411874E+04 E0= -.36411874E+04  d E =-.278412E-27

  free  energy   TOTEN  =     -3641.18735930 eV
  energy  without entropy=    -3641.18735930  energy(sigma->0) =    -3641.18735930
```

The difference from the perfect cell is −3641.1874 − (−3674.8839) = 33.697 eV. So the formation energy changes by (33.697) − (33.781) = −0.08 eV. The relaxation took 98 min of wall time on 16 CPU cores.

The tables and diagrams keep the smaller cell's energies, so that all the defects are treated alike.

### Equilibrium

A charge state's concentration is its sites per cm³ times exp(−E_f/kT), held below the number of sites, which a defect's charges share, and the Fermi level is where all charges cancel. Different defects don't compete for a site. Only the chosen site and its equivalents are counted. The entropy of vibrations and of spins is left out, as are clusters of defects. Free carriers follow Boltzmann's statistics in one parabolic valley, whose mass comes from the curvatures along x, y and z at the band's very edge. Those are taken from the calculation that relaxed the crystal. In a band this undercounts the states, and so the carriers, if there are several valleys, other bands near the edge, or a heavy direction between the axes. For holes the inverse masses along x, y and z are 0.178, 0.346 and 0.010, of which any under 0.02 in size counts as that, so the mass is (1² × 5.62 × 2.89 × 50.00)^(1/3) = 9.33, where the first factor is the edge's degeneracy. For electrons the inverse masses along x, y and z are 0.278, 0.205 and 0.131, so the mass is (1² × 3.60 × 4.88 × 7.63)^(1/3) = 5.12, where the first factor is the edge's degeneracy. A band then offers 2(2πmkT/h²)^(3/2) states, which at 600 K is 2.0×10²¹ cm⁻³ for holes and 8.2×10²⁰ cm⁻³ for electrons. The temperatures are chosen to show the trend, and aren't a recipe for growth. The crystal may not survive the higher ones.

#### K-rich

|  | 450 K | 600 K | 750 K | 900 K | E_f at 600 K (eV) |
|---|---|---|---|---|---|
| Fermi level (eV) | 0.33 | 0.33 | 0.34 | 0.36 |  |
| Rb-on-K antisite at 0 (cm⁻³) | 2.1×10²¹ | 2.1×10²¹ | 2.1×10²¹ | 2.1×10²¹ | −0.30 |
| Rb-on-Au antisite at 0 (cm⁻³) | 3.2×10²⁰ | 4.6×10²⁰ | 5.6×10²⁰ | 6.4×10²⁰ | 0.07 |
| K-on-Au antisite at 0 (cm⁻³) | 3.1×10¹⁸ | 1.6×10¹⁹ | 4.2×10¹⁹ | 7.9×10¹⁹ | 0.25 |
| Au vacancy at 0 (cm⁻³) | 2.2×10¹⁸ | 1.2×10¹⁹ | 3.4×10¹⁹ | 6.6×10¹⁹ | 0.27 |
| Au vacancy at −1 (cm⁻³) | 2.9×10¹⁷ | 3.2×10¹⁸ | 1.4×10¹⁹ | 3.6×10¹⁹ | 0.34 |
| K-on-Rb antisite at 0 (cm⁻³) | 1.0×10¹⁷ | 1.2×10¹⁸ | 5.5×10¹⁸ | 1.5×10¹⁹ | 0.39 |
| O interstitial at 0 (cm⁻³) | 7.6×10¹⁴ | 3.1×10¹⁶ | 2.9×10¹⁷ | 1.3×10¹⁸ | 0.58 |
| K vacancy at −1 (cm⁻³) | 8.6×10¹³ | 7.1×10¹⁵ | 1.0×10¹⁷ | 6.5×10¹⁷ | 0.65 |
| Au-on-K antisite at 0 (cm⁻³) | 2.0×10¹¹ | 6.5×10¹³ | 2.1×10¹⁵ | 2.1×10¹⁶ | 0.89 |
| Rb interstitial at +1 (cm⁻³) | 7.7×10¹⁰ | 2.7×10¹³ | 8.7×10¹⁴ | 8.5×10¹⁵ | 0.94 |
| Rb vacancy at −1 (cm⁻³) | 4.5×10¹⁰ | 2.4×10¹³ | 1.1×10¹⁵ | 1.5×10¹⁶ | 0.95 |
| K interstitial at +1 (cm⁻³) | 3.1×10⁸ | 4.3×10¹¹ | 3.1×10¹³ | 5.4×10¹⁴ | 1.15 |
| Au-on-Rb antisite at 0 (cm⁻³) | 1.2×10⁷ | 4.3×10¹⁰ | 5.9×10¹² | 1.6×10¹⁴ | 1.27 |
| Au-on-Ta antisite at 0 (cm⁻³) | 3.7×10⁶ | 1.8×10¹⁰ | 3.0×10¹² | 8.9×10¹³ | 1.32 |
| Free holes (cm⁻³) | 2.9×10¹⁷ | 3.2×10¹⁸ | 1.4×10¹⁹ | 3.7×10¹⁹ |  |
| Free electrons (cm⁻³) | under 1 | under 1 | 1.1×10² | 2.5×10⁵ |  |
| Fermi level after cooling to 300 K (eV) | 0.28 | 0.25 | 0.22 | 0.18 |  |
| Free holes after cooling (cm⁻³) | 1.7×10¹⁶ | 4.6×10¹⁶ | 1.4×10¹⁷ | 6.7×10¹⁷ |  |
| Free electrons after cooling (cm⁻³) | under 1 | under 1 | under 1 | under 1 |  |

The neutrality was solved again 300 times, with each formation energy drawn independently from its error bar. The middle 68% of those put the Fermi level at 600 K at 0.31 to 0.37 eV and the Rb-on-K antisite at 0 at 2.1×10²¹ cm⁻³, and after cooling gave 2.2×10¹⁶ to 1.4×10¹⁷ free holes and under 1 free electrons per cm³.

When K-rich, the Rb-on-K antisite at 0 fills 100% of the sites equivalent to its own at 600 K, which is beyond the dilute limit, so the figures only show that such disorder is easy.

#### K-poor

|  | 450 K | 600 K | 750 K | 900 K | E_f at 600 K (eV) |
|---|---|---|---|---|---|
| Fermi level (eV) | 0.33 | 0.33 | 0.34 | 0.35 |  |
| Rb-on-K antisite at 0 (cm⁻³) | 2.1×10²¹ | 2.1×10²¹ | 2.1×10²¹ | 2.1×10²¹ | −0.39 |
| Rb-on-Au antisite at 0 (cm⁻³) | 4.3×10¹⁹ | 1.1×10²⁰ | 1.9×10²⁰ | 2.7×10²⁰ | 0.15 |
| Au vacancy at 0 (cm⁻³) | 2.2×10¹⁸ | 1.2×10¹⁹ | 3.4×10¹⁹ | 6.5×10¹⁹ | 0.27 |
| Au vacancy at −1 (cm⁻³) | 2.9×10¹⁷ | 3.1×10¹⁸ | 1.3×10¹⁹ | 3.4×10¹⁹ | 0.34 |
| K-on-Au antisite at 0 (cm⁻³) | 4.1×10¹⁶ | 6.2×10¹⁷ | 3.2×10¹⁸ | 9.4×10¹⁸ | 0.42 |
| K-on-Rb antisite at 0 (cm⁻³) | 1.2×10¹⁶ | 2.4×10¹⁷ | 1.5×10¹⁸ | 5.0×10¹⁸ | 0.47 |
| K vacancy at −1 (cm⁻³) | 6.4×10¹⁵ | 1.8×10¹⁷ | 1.3×10¹⁸ | 5.3×10¹⁸ | 0.49 |
| O interstitial at 0 (cm⁻³) | 7.5×10¹⁴ | 3.1×10¹⁶ | 2.9×10¹⁷ | 1.3×10¹⁸ | 0.58 |
| Au-on-K antisite at 0 (cm⁻³) | 1.5×10¹³ | 1.7×10¹⁵ | 2.8×10¹⁶ | 1.8×10¹⁷ | 0.73 |
| Rb vacancy at −1 (cm⁻³) | 3.8×10¹¹ | 1.2×10¹⁴ | 3.9×10¹⁵ | 4.1×10¹⁶ | 0.86 |
| Rb interstitial at +1 (cm⁻³) | 9.0×10⁹ | 5.5×10¹² | 2.5×10¹⁴ | 3.1×10¹⁵ | 1.02 |
| Au-on-Rb antisite at 0 (cm⁻³) | 1.0×10⁸ | 2.2×10¹¹ | 2.2×10¹³ | 4.7×10¹⁴ | 1.19 |
| K interstitial at +1 (cm⁻³) | 4.1×10⁶ | 1.7×10¹⁰ | 2.5×10¹² | 6.6×10¹³ | 1.32 |
| Au-on-Ta antisite at 0 (cm⁻³) | 4.2×10⁵ | 3.6×10⁹ | 8.1×10¹¹ | 3.0×10¹³ | 1.40 |
| Free holes (cm⁻³) | 3.0×10¹⁷ | 3.2×10¹⁸ | 1.4×10¹⁹ | 3.9×10¹⁹ |  |
| Free electrons (cm⁻³) | under 1 | under 1 | 1.1×10² | 2.4×10⁵ |  |
| Fermi level after cooling to 300 K (eV) | 0.27 | 0.21 | 0.16 | 0.13 |  |
| Free holes after cooling (cm⁻³) | 2.0×10¹⁶ | 1.9×10¹⁷ | 1.3×10¹⁸ | 5.3×10¹⁸ |  |
| Free electrons after cooling (cm⁻³) | under 1 | under 1 | under 1 | under 1 |  |

The neutrality was solved again 300 times, with each formation energy drawn independently from its error bar. The middle 68% of those put the Fermi level at 600 K at 0.31 to 0.36 eV and the Rb-on-K antisite at 0 at 2.1×10²¹ cm⁻³, and after cooling gave 1.4×10¹⁷ to 4.2×10¹⁷ free holes and under 1 free electrons per cm³.

When K-poor, the Rb-on-K antisite at 0 fills 100% of the sites equivalent to its own at 600 K, which is beyond the dilute limit, so the figures only show that such disorder is easy.

In cooling, each kind of defect keeps the number that it had when hot, and only its charge changes.

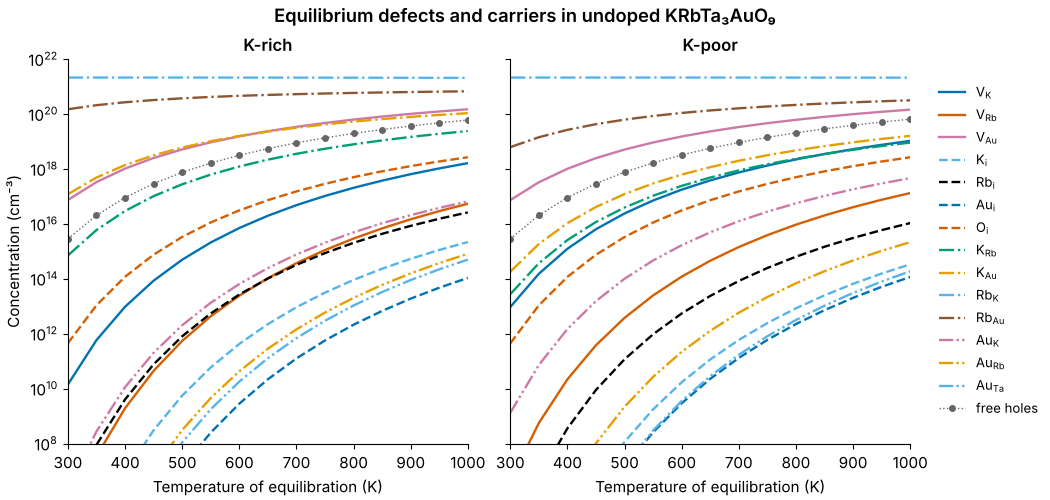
The concentrations of defects, summed over their charge states, and of carriers, if the crystal reaches equilibrium at each temperature. The formation energies and chemical potentials are those at 0 K. Two defects that compensate each other have nearly the same curve, so one can hide the other. What stays below the axis is left out.



### Limits on doping

Doping moves the Fermi level towards a band, which makes the defects of opposite sign cheaper, and it stops where one of them costs nothing. Each limit is taken at the point of the chemical potentials' region that favours it most, which a linear programme finds, and which can lie between corners. For p-type doping that is Δμ = −3.60 eV for K, −3.06 eV for Rb, −10.31 eV for Ta, 0.06 eV for Au and −0.29 eV for O. For n-type doping that is Δμ = −3.60 eV for K, −3.06 eV for Rb, −10.31 eV for Ta, 0.06 eV for Au and −0.29 eV for O. No native donor forbids p-type doping under the best conditions: the first, the Rb interstitial at +1, would cost nothing only with the Fermi level 0.69 eV inside the band. Even under the best conditions for n-type doping, the Au vacancy at −1 costs nothing once the Fermi level rises to 0.67 eV, which is 2.50 eV short of the conduction band. This says nothing of whether a suitable dopant exists.

### Limits

The supercell has 120 atoms. In 180 atoms the energy changed by 0.00 eV for the Rb-on-K antisite at 0 and −0.08 eV for the Rb-on-Au antisite at 0. Each kind was calculated on one site, from one start for each charge, except for the few that were started again, where the lowest corrected formation energy counts. Clusters and impurities are left out, so the commonest defect is only that among defects of single atoms. The diagrams, the sets and the equilibrium lack the Ta vacancy at −2, Ta-on-Rb antisite at +4, Ta-on-Au antisite at +4 and Ta-on-Au antisite at +2, for which no run reached a usable energy. Of the 50 states that count, 1 hadn't finished relaxing. In 11 of the others the energy had nearly stopped falling, but a force of over 0.1 eV/Å was left. The error bars cover the k-points, the charge correction and the unfinished relaxation, and leave out the cell's size, the functional and any lower minimum that no start found. The two functionals put the valence and conduction edges 0.43 and 0.33 eV apart. A level's distance from an edge depends on the functional by at least that much, and by more for any that gives a wider gap than HSE06. A level outside the semilocal gap is in the gap only by that shift, and may really be shallow. Charges beyond those listed weren't tried. Semilocal DFT tends to bind holes too weakly. Only one of the polymorph's orderings was used, and it stands for orderings with 68% of the weight at 300 K.

Further known sources of error: the form of the fit or interpolation; the cell's limited size.

